# Simulated properties of Cs5K5Rb6Tl5Au6Cl18F9, polymorph F1 (part 3 of 4)

The nominal charges in Cs5K5Rb6Tl5Au6Cl18F9 are Cs +1, K +1, Rb +1, Tl +1, Au +1, Cl -1 and F -1. A structure search gave the polymorphs and their orderings their names. “The learned potential” is the interatomic potential of that search. PET-MAD and PET-OMat are open learned potentials, and are named wherever they're used. Our DFT code, like VASP, is a plane-wave DFT code. These logs supplement a report on the compound, whose other calculations supply the inputs that aren't derived here.

## Molecular dynamics of Cs5K5Rb6Tl5Au6Cl18F9, polymorph F1

Classical molecular dynamics in a learned interatomic potential, by velocity Verlet with stochastic rescaling of the velocities and of the cell, which sample the constant-temperature, constant-pressure ensemble. It asks whether the structure survives heat, where it melts, and how its atoms move. The nuclei are classical, which overstates the heat capacity and the expansion of light or stiffly bound atoms near room temperature, and understates their motion. The potential has no explicit electrons. The runs last tens of picoseconds in small boxes, so surviving them shows that nothing happens quickly, and says nothing of slow decomposition.

Polymorph F1 has several orderings. Only F1-176 was run, and it stands for orderings that have 93% of the weight at 300 K. No run is long enough for the orderings to come to equilibrium, so each keeps the one that it began with unless atoms are seen to move.

### The box

Relaxed again in the learned potential, the cell has 54 atoms, with a = 11.615, b = 12.625 and c = 12.938 Å, α = 63.7°, β = 69.5° and γ = 89.3°. Its volume is 29.066 Å³ per atom, 1.1% more than in r²SCAN+rVV10. This is the smallest cell with its shortest edges, and all directions below refer to it.

| Atom | Element | x | y | z |
| --- | --- | --- | --- | --- |
| 1 | Rb | 0.1828 | 0.2617 | 0.4363 |
| 2 | Cs | 0.5067 | 0.0184 | 0.6006 |
| 3 | Cl | 0.3546 | 0.2505 | 0.5876 |
| 4 | Cl | 0.2044 | 0.8817 | 0.8388 |
| 5 | Cl | 0.7683 | 0.9309 | 0.4699 |
| 6 | Cs | 0.2427 | 0.6971 | 0.1165 |
| 7 | Au | 0.1384 | 0.9359 | 0.6783 |
| 8 | Au | 0.5389 | 0.5471 | 0.9796 |
| 9 | Cl | 0.6355 | 0.6113 | 0.7704 |
| 10 | F | 0.9822 | 0.7503 | 0.1930 |
| 11 | Cl | 0.7628 | 0.3037 | 0.9649 |
| 12 | Tl | 0.3466 | 0.5795 | 0.8019 |
| 13 | Rb | 0.8484 | 0.1071 | 0.1814 |
| 14 | Tl | 0.4507 | 0.3117 | 0.9576 |
| 15 | F | 0.4483 | 0.5407 | 0.6424 |
| 16 | Cl | 0.1602 | 0.3947 | 0.1544 |
| 17 | F | 0.4338 | 0.1069 | 0.0302 |
| 18 | Au | 0.1483 | 0.2150 | 0.1550 |
| 19 | Tl | 0.8645 | 0.5516 | 0.2981 |
| 20 | Cs | 0.9942 | 0.7624 | 0.4071 |
| 21 | Cl | 0.1246 | 0.0349 | 0.1573 |
| 22 | F | 0.7814 | 0.5808 | 0.4761 |
| 23 | F | 0.3308 | 0.7431 | 0.2704 |
| 24 | Rb | 0.8283 | 0.4281 | 0.6735 |
| 25 | Tl | 0.8684 | 0.2092 | 0.4163 |
| 26 | Au | 0.0451 | 0.2384 | 0.7894 |
| 27 | Cl | 0.0597 | 0.4899 | 0.4180 |
| 28 | F | 0.5965 | 0.2909 | 0.7905 |
| 29 | Cl | 0.4360 | 0.4891 | 0.1865 |
| 30 | K | 0.6552 | 0.0907 | 0.9186 |
| 31 | Rb | 0.7976 | 0.8421 | 0.7379 |
| 32 | Tl | 0.9423 | 0.9064 | 0.0201 |
| 33 | Cl | 0.9340 | 0.1562 | 0.7203 |
| 34 | Cl | 0.5304 | 0.8969 | 0.8901 |
| 35 | Cl | 0.0784 | 0.9871 | 0.5142 |
| 36 | K | 0.5587 | 0.7204 | 0.1611 |
| 37 | Au | 0.5883 | 0.2381 | 0.1420 |
| 38 | Cs | 0.9506 | 0.4774 | 0.0104 |
| 39 | Cl | 0.8291 | 0.7223 | 0.0016 |
| 40 | F | 0.8024 | 0.2837 | 0.2459 |
| 41 | Cl | 0.1511 | 0.3256 | 0.8580 |
| 42 | K | 0.6000 | 0.3637 | 0.3330 |
| 43 | Rb | 0.3572 | 0.9503 | 0.2690 |
| 44 | K | 0.6222 | 0.7148 | 0.4464 |
| 45 | Cl | 0.4289 | 0.1584 | 0.3311 |
| 46 | Cl | 0.3806 | 0.8114 | 0.5452 |
| 47 | Cl | 0.6660 | 0.9258 | 0.1791 |
| 48 | Au | 0.1764 | 0.7218 | 0.6344 |
| 49 | Cs | 0.3057 | 0.5354 | 0.4950 |
| 50 | K | 0.5770 | 0.3989 | 0.5816 |
| 51 | F | 0.5874 | 0.5599 | 0.3609 |
| 52 | Cl | 0.9769 | 0.6280 | 0.7108 |
| 53 | F | 0.6722 | 0.2426 | 0.5122 |
| 54 | Rb | 0.3306 | 0.0988 | 0.8757 |

It was repeated 2×2×2 times, which gives 432 atoms and a box 21.4 Å wide at its narrowest. The time step was 2 fs, set by the lightest atom.

### Heating until it flows

Three independent runs began at 100 K and were heated at 20 K/ps at zero pressure, with the cell free to change size and shape. The first run's table has every element. Each row is a mean over 2 ps. An element's order is the projection of its 20 strongest Bragg amplitudes on those of the crystal at rest, Re Σ F(hkl) F₀(hkl)* / Σ |F₀(hkl)|². Vibration lowers it gently, and melting takes it to 0. Its move is the mean squared shift, in Å², of its atoms' mean positions since two rows before. The order counts as lost from where its mean over the atoms stays under 0.25, which sliding layers or turning groups can bring about too. The box flows from where every element's move stays over 1.5 Å².

| T (K) | Enthalpy (meV/atom) | V (Å³/atom) | Rb order | Cs order | Cl order | Au order | F order | Tl order | K order | Mean order | Rb move | Cs move | Cl move | Au move | F move | Tl move | K move |
| --- | --- | --- | --- | --- | --- | --- | --- | --- | --- | --- | --- | --- | --- | --- | --- | --- | --- |
| 120 | 0.0 | 29.490 | 0.97 | 0.97 | 0.95 | 0.96 | 0.97 | 0.97 | 0.98 | 0.96 | 0.00 | 0.00 | 0.00 | 0.00 | 0.00 | 0.00 | 0.00 |
| 160 | 9.7 | 29.719 | 0.96 | 0.96 | 0.93 | 0.95 | 0.96 | 0.97 | 0.97 | 0.95 | 0.01 | 0.00 | 0.01 | 0.01 | 0.01 | 0.01 | 0.00 |
| 200 | 21.4 | 29.569 | 0.94 | 0.95 | 0.92 | 0.94 | 0.95 | 0.96 | 0.96 | 0.94 | 0.01 | 0.01 | 0.01 | 0.01 | 0.01 | 0.01 | 0.00 |
| 240 | 31.7 | 29.822 | 0.94 | 0.94 | 0.90 | 0.93 | 0.94 | 0.95 | 0.95 | 0.93 | 0.01 | 0.01 | 0.02 | 0.02 | 0.01 | 0.02 | 0.01 |
| 280 | 43.7 | 30.018 | 0.91 | 0.92 | 0.89 | 0.91 | 0.93 | 0.94 | 0.94 | 0.91 | 0.01 | 0.02 | 0.02 | 0.02 | 0.02 | 0.02 | 0.01 |
| 320 | 51.4 | 29.931 | 0.90 | 0.91 | 0.87 | 0.91 | 0.91 | 0.93 | 0.93 | 0.90 | 0.02 | 0.02 | 0.04 | 0.03 | 0.05 | 0.04 | 0.02 |
| 360 | 63.1 | 30.212 | 0.90 | 0.90 | 0.85 | 0.89 | 0.90 | 0.92 | 0.93 | 0.89 | 0.03 | 0.02 | 0.03 | 0.03 | 0.04 | 0.03 | 0.02 |
| 400 | 77.0 | 30.532 | 0.85 | 0.87 | 0.78 | 0.83 | 0.84 | 0.89 | 0.89 | 0.83 | 0.05 | 0.05 | 0.09 | 0.06 | 0.12 | 0.06 | 0.06 |
| 440 | 85.5 | 30.979 | 0.86 | 0.88 | 0.80 | 0.85 | 0.84 | 0.90 | 0.89 | 0.84 | 0.05 | 0.05 | 0.07 | 0.05 | 0.16 | 0.06 | 0.05 |
| 480 | 101.1 | 31.349 | 0.84 | 0.86 | 0.77 | 0.81 | 0.83 | 0.90 | 0.87 | 0.82 | 0.07 | 0.08 | 0.15 | 0.12 | 0.21 | 0.08 | 0.07 |
| 520 | 114.5 | 31.611 | 0.78 | 0.82 | 0.70 | 0.78 | 0.73 | 0.81 | 0.84 | 0.76 | 0.16 | 0.12 | 0.21 | 0.18 | 0.43 | 0.25 | 0.14 |
| 560 | 131.2 | 31.954 | 0.75 | 0.77 | 0.65 | 0.75 | 0.66 | 0.79 | 0.79 | 0.71 | 0.19 | 0.23 | 0.48 | 0.38 | 0.83 | 0.54 | 0.23 |
| 600 | 140.9 | 32.529 | 0.69 | 0.75 | 0.63 | 0.70 | 0.55 | 0.73 | 0.72 | 0.66 | 0.33 | 0.19 | 0.47 | 0.36 | 0.94 | 0.35 | 0.32 |
| 640 | 154.7 | 32.850 | 0.68 | 0.73 | 0.55 | 0.62 | 0.53 | 0.69 | 0.70 | 0.61 | 0.28 | 0.31 | 0.45 | 0.35 | 0.82 | 0.29 | 0.28 |
| 680 | 167.7 | 32.952 | 0.65 | 0.67 | 0.51 | 0.61 | 0.51 | 0.69 | 0.69 | 0.58 | 0.39 | 0.29 | 0.59 | 0.43 | 0.84 | 0.35 | 0.27 |
| 720 | 179.6 | 32.989 | 0.66 | 0.64 | 0.50 | 0.61 | 0.52 | 0.66 | 0.70 | 0.58 | 0.42 | 0.45 | 0.93 | 0.76 | 0.80 | 0.68 | 0.34 |
| 760 | 198.2 | 33.214 | 0.60 | 0.63 | 0.47 | 0.52 | 0.51 | 0.67 | 0.67 | 0.55 | 0.61 | 0.38 | 1.15 | 0.87 | 1.25 | 0.71 | 0.38 |
| 800 | 213.0 | 33.648 | 0.52 | 0.58 | 0.39 | 0.45 | 0.43 | 0.60 | 0.59 | 0.47 | 0.90 | 0.61 | 1.46 | 1.13 | 1.37 | 0.67 | 0.61 |
| 840 | 221.9 | 34.189 | 0.46 | 0.45 | 0.28 | 0.38 | 0.33 | 0.52 | 0.52 | 0.38 | 1.34 | 1.30 | 2.08 | 1.34 | 1.40 | 1.05 | 0.87 |
| 880 | 244.1 | 34.894 | 0.34 | 0.36 | 0.21 | 0.31 | 0.25 | 0.47 | 0.38 | 0.29 | 1.94 | 1.94 | 3.02 | 2.10 | 2.27 | 1.61 | 2.03 |
| 920 | 264.5 | 35.442 | 0.21 | 0.17 | 0.07 | 0.16 | 0.13 | 0.28 | 0.23 | 0.15 | 4.06 | 4.22 | 4.19 | 2.49 | 3.98 | 3.68 | 4.08 |
| 960 | 280.3 | 35.944 | 0.07 | 0.06 | 0.03 | 0.06 | 0.07 | 0.19 | 0.14 | 0.07 | 4.75 | 5.77 | 6.66 | 4.64 | 5.22 | 5.29 | 4.66 |
| 1000 | 306.4 | 36.645 | 0.05 | -0.02 | -0.02 | 0.07 | -0.01 | 0.09 | 0.03 | 0.01 | 7.37 | 5.71 | 9.31 | 7.33 | 9.39 | 7.23 | 9.14 |
| 1040 | 322.9 | 38.056 | 0.02 | -0.05 | 0.00 | 0.05 | -0.01 | 0.08 | 0.00 | 0.01 | 9.28 | 8.11 | 11.18 | 8.98 | 14.38 | 11.54 | 12.42 |
| 1080 | 336.7 | 38.369 | 0.00 | -0.03 | 0.00 | 0.03 | 0.01 | 0.04 | -0.01 | 0.01 | 11.87 | 8.27 | 11.65 | 9.13 | 12.98 | 11.09 | 10.29 |
| 1120 | 355.2 | 39.260 | -0.02 | 0.04 | -0.02 | 0.04 | 0.01 | -0.01 | 0.01 | 0.00 | 11.45 | 10.52 | 14.35 | 10.99 | 11.51 | 11.76 | 8.98 |

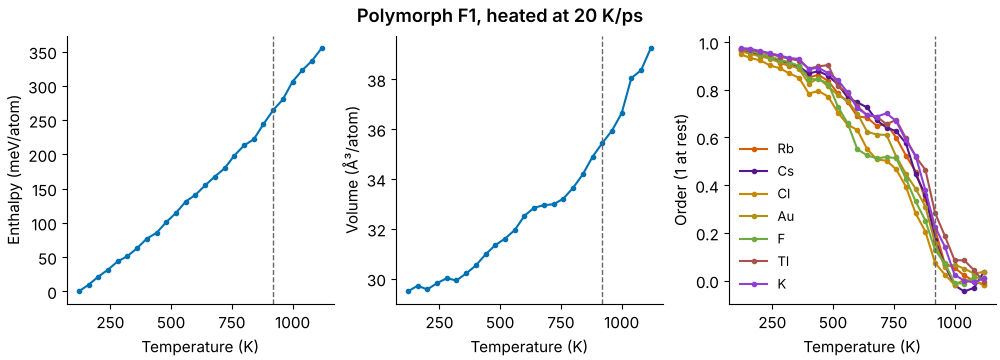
The enthalpy (from the first point), volume and each element's order as polymorph F1 is heated at 20 K/ps in the learned potential. The dashed line, at 920 K, is where the order's mean over the atoms falls under 0.25 for good.

Heated at 20 K/ps, the crystal lost its order at about 920 K, and all its atoms flowed from about 880 K. A perfect crystal with no surface superheats at this rate, so it would melt below where it flowed.

Another run, with the order's mean over the atoms, and the least move among the elements:

| T (K) | Enthalpy (meV/atom) | V (Å³/atom) | Mean order | Move |
| --- | --- | --- | --- | --- |
| 120 | 0.0 | 29.343 | 0.96 | 0.00 |
| 160 | 9.9 | 29.518 | 0.95 | 0.00 |
| 200 | 21.3 | 29.622 | 0.94 | 0.01 |
| 240 | 32.0 | 29.880 | 0.93 | 0.01 |
| 280 | 40.8 | 29.876 | 0.92 | 0.01 |
| 320 | 52.3 | 30.133 | 0.90 | 0.01 |
| 360 | 66.1 | 30.484 | 0.89 | 0.01 |
| 400 | 72.9 | 30.498 | 0.88 | 0.02 |
| 440 | 88.1 | 30.908 | 0.84 | 0.04 |
| 480 | 97.6 | 30.897 | 0.82 | 0.06 |
| 520 | 111.1 | 31.309 | 0.79 | 0.10 |
| 560 | 122.7 | 31.596 | 0.77 | 0.08 |
| 600 | 132.9 | 31.903 | 0.73 | 0.14 |
| 640 | 153.4 | 32.278 | 0.74 | 0.11 |
| 680 | 162.6 | 32.568 | 0.71 | 0.14 |
| 720 | 179.3 | 33.355 | 0.64 | 0.23 |
| 760 | 197.5 | 34.086 | 0.57 | 0.34 |
| 800 | 211.3 | 34.125 | 0.52 | 0.64 |
| 840 | 238.6 | 34.299 | 0.39 | 1.38 |
| 880 | 247.8 | 34.481 | 0.24 | 2.38 |
| 920 | 265.4 | 35.140 | 0.15 | 3.51 |
| 960 | 289.4 | 36.092 | 0.07 | 4.70 |
| 1000 | 302.6 | 36.959 | 0.01 | 6.66 |
| 1040 | 313.5 | 37.829 | 0.01 | 7.43 |
| 1080 | 331.3 | 38.312 | 0.02 | 6.94 |
| 1120 | 351.8 | 38.700 | 0.01 | 9.46 |

Another run, with the order's mean over the atoms, and the least move among the elements:

| T (K) | Enthalpy (meV/atom) | V (Å³/atom) | Mean order | Move |
| --- | --- | --- | --- | --- |
| 120 | 0.0 | 29.295 | 0.96 | 0.00 |
| 160 | 10.1 | 29.430 | 0.96 | 0.00 |
| 200 | 20.4 | 29.608 | 0.94 | 0.01 |
| 240 | 30.7 | 29.908 | 0.93 | 0.01 |
| 280 | 43.6 | 30.043 | 0.92 | 0.01 |
| 320 | 53.6 | 30.303 | 0.90 | 0.01 |
| 360 | 67.2 | 30.652 | 0.88 | 0.02 |
| 400 | 78.4 | 30.668 | 0.87 | 0.03 |
| 440 | 86.4 | 30.709 | 0.85 | 0.03 |
| 480 | 100.2 | 31.019 | 0.82 | 0.04 |
| 520 | 112.4 | 31.413 | 0.78 | 0.09 |
| 560 | 125.2 | 31.721 | 0.77 | 0.07 |
| 600 | 140.7 | 31.761 | 0.74 | 0.15 |
| 640 | 145.1 | 32.077 | 0.72 | 0.22 |
| 680 | 160.2 | 32.339 | 0.67 | 0.18 |
| 720 | 170.6 | 32.491 | 0.68 | 0.21 |
| 760 | 183.3 | 32.409 | 0.63 | 0.25 |
| 800 | 197.1 | 32.721 | 0.54 | 0.40 |
| 840 | 217.7 | 33.742 | 0.42 | 0.68 |
| 880 | 243.4 | 34.370 | 0.29 | 1.27 |
| 920 | 272.9 | 35.637 | 0.18 | 2.76 |
| 960 | 288.8 | 36.949 | 0.11 | 4.86 |
| 1000 | 304.8 | 37.459 | 0.05 | 5.17 |
| 1040 | 322.9 | 37.503 | 0.03 | 8.67 |
| 1080 | 334.9 | 38.150 | 0.01 | 9.00 |
| 1120 | 343.2 | 39.155 | 0.02 | 8.19 |

Read in the same way, the runs give:

| Run | Order lost (K) | Flows (K) |
| --- | --- | --- |
| 1 | 920 | 880 |
| 2 | 880 | 880 |
| 3 | 920 | 920 |

Over 3 independent heating runs the order was lost at 907 ± 20 K. That error is the runs' scatter, and leaves out the potential's own. It is the standard error of the mean, or half the step between rows if that is larger.

### The crystal beside its own melt

A second copy of the box was melted, and cooled to 680 K. That melt and the crystal were each followed there for 8 ps at zero pressure. The enthalpy is from the crystal at rest. Errors are from five blocks, and are doubled, since blocks so short are correlated.

|  | Enthalpy (meV/atom) | V (Å³/atom) |
| --- | --- | --- |
| Crystal | 198.8 ± 3.0 | 32.803 ± 0.225 |
| Melt | 237.5 ± 3.2 | 35.346 ± 0.237 |

So the heat of melting at that temperature is 237.5 − 198.8 = 39 ± 4 meV per atom, and the volume changes by 35.346/32.803 − 1 = 8%. A melt that is thick at that temperature may not have had time to settle, which those errors leave out.

A surface takes away the barrier to melting, so such a melt was stacked on a slab of the crystal 46.5 Å thick, cut across the b axis where that leaves the least dipole. That gave 1296 atoms, 72.8 Å long, with two interfaces of 612 Å². Copies settled for 4 ps at each temperature and then ran for 40 ps at zero pressure. Melting takes up heat and freezing gives it out, so the enthalpy shows which side grows. The table has it in meV per atom, from the mean of each run's first three values.

| Time (ps) | 540 K | 600 K | 670 K | 740 K | 810 K | 870 K |
| --- | --- | --- | --- | --- | --- | --- |
| 1 | 0.3 | 1.7 | -0.1 | 0.7 | -0.5 | -0.9 |
| 3 | -0.5 | -0.3 | 2.1 | -0.8 | -1.1 | -3.0 |
| 5 | 0.2 | -1.4 | -2.0 | 0.1 | 1.6 | 3.9 |
| 7 | -2.0 | -1.4 | -2.6 | 1.8 | 3.1 | 5.5 |
| 9 | -1.2 | -1.1 | -2.1 | 4.3 | 6.1 | 3.4 |
| 11 | -2.2 | -1.1 | 2.7 | 3.9 | 8.5 | 3.6 |
| 13 | -0.5 | -2.5 | 3.9 | 3.4 | 13.6 | 5.5 |
| 15 | -2.2 | -1.6 | 3.6 | 3.0 | 8.1 | 8.4 |
| 17 | -1.3 | -0.7 | 8.2 | 3.3 | 5.0 | 2.9 |
| 19 | -1.6 | -2.1 | 4.9 | 4.2 | 7.3 | 3.7 |
| 21 | -0.6 | -2.0 | 6.2 | 5.8 | 7.4 | 6.9 |
| 23 | -2.5 | -1.1 | 5.6 | 5.0 | 9.2 | 5.3 |
| 25 | -0.8 | -2.1 | 8.7 | 5.0 | 7.9 | 7.3 |
| 27 | -1.3 | 1.1 | 7.2 | 4.2 | 4.4 | 9.4 |
| 29 | -3.4 | 0.9 | 9.9 | 5.0 | 8.4 | 9.1 |
| 31 | -7.2 | 2.2 | 13.6 | 5.7 | 8.4 | 8.4 |
| 33 | -3.0 | 2.0 | 10.9 | 9.0 | 5.9 | 6.3 |
| 35 | -4.8 | 1.6 | 11.5 | 10.1 | 10.0 | 3.3 |
| 37 | -3.8 | 1.0 | 12.4 | 8.7 | 12.6 | 4.4 |
| 39 | -3.8 | 0.7 | 8.3 | 7.2 | 10.5 | 9.8 |

The mean of the last three values, over the heat of melting of 39 meV per atom, is the run's rise, which is about the share of the box that melted between those times. It misses what melted sooner, so it can be small in a hot run whose slab has gone. Its error is from the scatter between successive values, taken 1.6 times since they are correlated. The table also gives the share of each element's atoms in the slab that ended within 1.5 Å of where they began, and the share of the melt's atoms within 0.7 Å of the crystal's lattice, carried on beyond its faces, at the start and at the end. A run melts if its rise is over 6% and over twice its error. If instead no element kept 30% of its places, its slab counts as gone, by melting while it settled, provided that a colder run melted. Otherwise it has only left its places, as sliding would do too. It grows if half the melt ends on the lattice, or if the enthalpy fell by 6% and the share on the lattice rose by 10 points, since a cold melt also gives out heat by relaxing.

| T (K) | Rise (%) | Rb kept (%) | Cs kept (%) | Cl kept (%) | Au kept (%) | F kept (%) | Tl kept (%) | K kept (%) | Melt on the lattice (%) | Verdict |
| --- | --- | --- | --- | --- | --- | --- | --- | --- | --- | --- |
| 540 | -11 ± 4 | 79 | 78 | 72 | 75 | 65 | 72 | 71 | 1 to 2 | steady |
| 600 | 3 ± 3 | 39 | 48 | 32 | 34 | 36 | 44 | 50 | 0 to 1 | steady |
| 670 | 28 ± 6 | 12 | 14 | 10 | 9 | 11 | 11 | 12 | 1 to 1 | melts |
| 740 | 22 ± 3 | 2 | 4 | 1 | 2 | 3 | 0 | 2 | 1 to 2 | melts |
| 810 | 28 ± 7 | 0 | 0 | 1 | 3 | 2 | 4 | 2 | 0 to 1 | melts |
| 870 | 15 ± 7 | 0 | 2 | 1 | 0 | 0 | 0 | 1 | 1 to 1 | melts |

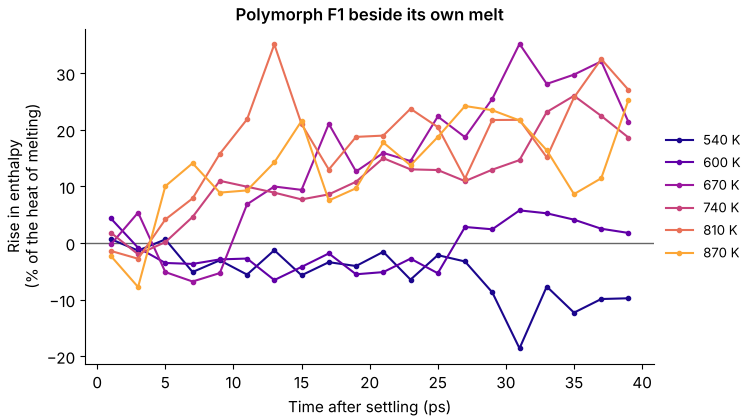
The enthalpy of a box of polymorph F1 and its melt against time, at 6 temperatures, from each run's start and as a share of the heat of melting. A rising line is melting, and a falling one is growth or a relaxing melt. A level line is a slab that neither melts nor grows, or one that has already gone.

Beside its own melt it melted from 670 K, and at 600 K did not clearly melt in 40 ps. It was never seen to grow, so the melting point may be well below 670 K, and below runs in which the slab stood. A complex crystal grows far more slowly than it melts, and a slab this thin can melt a little below the bulk. This is melting to a liquid of the same composition, and a real sample may first split into other compounds, which takes longer than any of these runs.

### Runs at fixed temperatures

Independent runs began from the crystal at rest. Each settled for 10 ps and was measured for 20 ps at zero pressure, and then ran for 20 ps in its mean cell with a weak thermostat, so that the vibrations are undisturbed. The temperatures were chosen from the runs above. The enthalpy is measured from the crystal at rest, and errors are from five blocks.

| T set (K) | T found (K) | Enthalpy (meV/atom) | V (Å³/atom) | a (Å) | b (Å) | c (Å) | α (°) | β (°) | γ (°) |
| --- | --- | --- | --- | --- | --- | --- | --- | --- | --- |
| 300 | 301 | 81.1 ± 0.8 | 30.403 ± 0.055 | 11.838 ± 0.005 | 12.842 ± 0.029 | 13.088 ± 0.035 | 63.13 ± 0.11 | 69.62 ± 0.23 | 88.74 ± 0.15 |
| 375 | 376 | 102.3 ± 0.8 | 30.671 ± 0.073 | 11.897 ± 0.007 | 12.886 ± 0.025 | 13.127 ± 0.021 | 62.95 ± 0.17 | 69.77 ± 0.14 | 89.27 ± 0.12 |
| 450 | 455 | 124.6 ± 0.7 | 30.977 ± 0.081 | 11.911 ± 0.032 | 13.020 ± 0.025 | 13.116 ± 0.030 | 62.75 ± 0.26 | 69.93 ± 0.22 | 89.27 ± 0.20 |
| 550 | 555 | 159.7 ± 1.3 | 32.020 ± 0.073 | 11.864 ± 0.011 | 13.302 ± 0.029 | 13.367 ± 0.026 | 62.47 ± 0.28 | 69.91 ± 0.09 | 89.28 ± 0.22 |
| 625 | 625 | 182.5 ± 1.2 | 32.780 ± 0.090 | 12.167 ± 0.009 | 13.356 ± 0.068 | 13.438 ± 0.026 | 62.07 ± 0.28 | 68.38 ± 0.17 | 87.67 ± 0.20 |

A run that is still changing shows a drift. These are successive tenths of each measured stretch, as the enthalpy in meV per atom and V in Å³ per atom.

| Tenth | 300 K | 375 K | 450 K | 550 K | 625 K |
| --- | --- | --- | --- | --- | --- |
| 1 | 79.9, 30.294 | 104.2, 30.737 | 126.4, 30.985 | 153.9, 31.758 | 184.0, 33.491 |
| 2 | 79.4, 30.228 | 98.9, 30.783 | 121.6, 30.820 | 157.3, 31.858 | 181.0, 32.646 |
| 3 | 81.7, 30.372 | 96.8, 30.565 | 125.6, 30.951 | 158.7, 31.936 | 182.8, 32.594 |
| 4 | 80.1, 30.567 | 102.7, 30.404 | 129.0, 30.768 | 158.6, 32.177 | 174.8, 32.534 |
| 5 | 81.3, 30.566 | 103.7, 30.651 | 122.0, 30.773 | 160.7, 31.911 | 181.8, 32.546 |
| 6 | 83.1, 30.449 | 102.0, 30.673 | 123.7, 30.794 | 160.6, 32.181 | 182.5, 32.751 |
| 7 | 85.2, 30.526 | 102.1, 30.512 | 123.9, 31.081 | 162.1, 32.108 | 185.5, 32.614 |
| 8 | 81.4, 30.477 | 103.5, 30.601 | 124.5, 31.214 | 165.6, 32.392 | 179.7, 32.841 |
| 9 | 78.0, 30.434 | 104.5, 30.807 | 124.9, 31.186 | 162.6, 32.130 | 189.1, 33.040 |
| 10 | 80.5, 30.118 | 104.7, 30.982 | 124.2, 31.198 | 157.3, 31.752 | 184.1, 32.739 |

Straight lines were put through the runs at 300, 375, 450 and 550 K. They take the two coldest runs, and further ones for as long as the framework stands, no element diffuses and the relaxed frame stays within 3 meV per atom of the coldest's (below). A line's slope is Σ (T − T̄) y / Σ (T − T̄)², where T is the temperature found and Σ (T − T̄)² = 35535 K². With y = ln V, the volume's expansion is 7.125/35535 = 201 ± 40 × 10⁻⁶/K. The same for a, b and c gives 7 ± 17, 141 ± 27 and 77 ± 32 × 10⁻⁶/K. With y the enthalpy in meV, the heat capacity is 10959/35535 = 0.3084 meV/K per atom, or 3.58 ± 0.15 k. The errors are from the blocks' errors, or from the points' scatter about the line where that is larger. These are means over that range with classical nuclei, and a classical harmonic crystal has exactly 3 k.

### Whether it survives

The last frame of each run was relaxed at 0 K, cell and all. A crystal that only vibrated returns to its starting energy, one that gathered defects ends above it, and an end below it is a lower structure or distortion that this box can hold. The framework counts as standing if the order's mean over the atoms is over 0.2 and some element's is over 0.3.

| T (K) | Rb order | Cs order | Cl order | Au order | F order | Tl order | K order | Mean order | Relaxed energy (meV/atom) | Relaxed V (Å³/atom) | Atoms off their sites |
| --- | --- | --- | --- | --- | --- | --- | --- | --- | --- | --- | --- |
| 300 | 0.92 | 0.92 | 0.87 | 0.90 | 0.92 | 0.94 | 0.94 | 0.90 | 0.0 | 29.065 | 0 |
| 375 | 0.89 | 0.88 | 0.83 | 0.87 | 0.88 | 0.92 | 0.92 | 0.87 | 0.4 | 29.108 | 1 Rb, 1 Cl, 2 F |
| 450 | 0.85 | 0.84 | 0.77 | 0.83 | 0.82 | 0.89 | 0.88 | 0.82 | 1.1 | 29.215 | 3 Rb, 10 Cl, 2 Au, 6 F, 2 Tl |
| 550 | 0.75 | 0.76 | 0.66 | 0.74 | 0.69 | 0.79 | 0.80 | 0.72 | 2.3 | 29.286 | 3 Rb, 10 Cl, 2 Au, 6 F, 1 Tl, 1 K |
| 625 | 0.73 | 0.75 | 0.62 | 0.68 | 0.66 | 0.80 | 0.79 | 0.69 | 3.5 | 29.291 | 4 Rb, 1 Cs, 8 Cl, 2 Au, 9 F |

The framework stood for 50 ps at 300, 375, 450, 550 and 625 K. Relaxed at 0 K, the last frame from 300 K returned to the starting structure. That from 625 K ended 3.5 meV per atom above the starting structure, with 24 atoms more than 0.7 Å from any starting site of their element, and 450 and 550 K gave a higher state too. That from 375 K ended level with the starting structure, with 4 atoms more than 0.7 Å from any starting site of their element. Most Cs atoms were at some time over 1 Å from their first site at 625 K, though no D was resolved. Wide swings, groups that turn or tilt, and a few hops can each do that. Most Cl atoms were at some time over 1 Å from their first site at 550 and 625 K, though no D was resolved. Wide swings, groups that turn or tilt, and a few hops can each do that. Most Au atoms were at some time over 1 Å from their first site at 550 and 625 K, though no D was resolved. Wide swings, groups that turn or tilt, and a few hops can each do that. F changed place at 550 K without travelling far, whether by hops, by groups that turn or by a part that slid. Most F atoms were at some time over 1 Å from their first site at 625 K, though no D was resolved. Wide swings, groups that turn or tilt, and a few hops can each do that. Most Tl atoms were at some time over 1 Å from their first site at 550 and 625 K, though no D was resolved. Wide swings, groups that turn or tilt, and a few hops can each do that. Most K atoms were at some time over 1 Å from their first site at 625 K, though no D was resolved. Wide swings, groups that turn or tilt, and a few hops can each do that.

### Thermal motion

The atoms' paths were followed over the last 40 ps of each run.

The mean squared displacement of Rb, in Å²:

| Time (ps) | 300 K | 375 K | 450 K | 550 K | 625 K |
| --- | --- | --- | --- | --- | --- |
| 0.05 | 0.021 | 0.026 | 0.032 | 0.039 | 0.044 |
| 0.10 | 0.074 | 0.090 | 0.111 | 0.138 | 0.156 |
| 0.15 | 0.138 | 0.169 | 0.209 | 0.262 | 0.298 |
| 0.25 | 0.241 | 0.299 | 0.371 | 0.482 | 0.559 |
| 0.45 | 0.297 | 0.380 | 0.475 | 0.657 | 0.790 |
| 0.75 | 0.312 | 0.405 | 0.511 | 0.740 | 0.897 |
| 1.35 | 0.306 | 0.415 | 0.536 | 0.836 | 0.970 |
| 2.30 | 0.277 | 0.367 | 0.494 | 0.831 | 0.954 |
| 4.00 | 0.296 | 0.398 | 0.529 | 0.875 | 0.984 |
| 6.00 | 0.295 | 0.386 | 0.517 | 0.903 | 1.011 |
| 8.00 | 0.295 | 0.384 | 0.534 | 0.873 | 0.993 |
| 10.00 | 0.301 | 0.382 | 0.531 | 0.902 | 1.055 |
| 12.00 | 0.296 | 0.391 | 0.534 | 0.955 | 1.048 |
| 14.00 | 0.294 | 0.396 | 0.541 | 0.952 | 1.095 |
| 16.00 | 0.298 | 0.374 | 0.517 | 1.007 | 1.061 |

The mean squared displacement of Cs, in Å²:

| Time (ps) | 300 K | 375 K | 450 K | 550 K | 625 K |
| --- | --- | --- | --- | --- | --- |
| 0.05 | 0.014 | 0.017 | 0.022 | 0.026 | 0.029 |
| 0.10 | 0.050 | 0.063 | 0.078 | 0.095 | 0.106 |
| 0.15 | 0.099 | 0.125 | 0.155 | 0.189 | 0.214 |
| 0.25 | 0.197 | 0.253 | 0.317 | 0.394 | 0.449 |
| 0.45 | 0.289 | 0.388 | 0.494 | 0.648 | 0.757 |
| 0.75 | 0.302 | 0.416 | 0.541 | 0.751 | 0.900 |
| 1.35 | 0.282 | 0.406 | 0.534 | 0.817 | 0.971 |
| 2.30 | 0.249 | 0.351 | 0.485 | 0.804 | 0.968 |
| 4.00 | 0.274 | 0.381 | 0.515 | 0.856 | 1.011 |
| 6.00 | 0.259 | 0.380 | 0.508 | 0.867 | 1.003 |
| 8.00 | 0.263 | 0.363 | 0.512 | 0.890 | 1.049 |
| 10.00 | 0.271 | 0.375 | 0.498 | 0.891 | 1.042 |
| 12.00 | 0.276 | 0.377 | 0.525 | 0.864 | 1.052 |
| 14.00 | 0.266 | 0.395 | 0.526 | 0.922 | 1.051 |
| 16.00 | 0.277 | 0.374 | 0.476 | 0.962 | 1.121 |

The mean squared displacement of Cl, in Å²:

| Time (ps) | 300 K | 375 K | 450 K | 550 K | 625 K |
| --- | --- | --- | --- | --- | --- |
| 0.05 | 0.044 | 0.054 | 0.066 | 0.080 | 0.090 |
| 0.10 | 0.122 | 0.149 | 0.183 | 0.227 | 0.258 |
| 0.15 | 0.190 | 0.234 | 0.291 | 0.368 | 0.423 |
| 0.25 | 0.238 | 0.300 | 0.379 | 0.506 | 0.598 |
| 0.45 | 0.350 | 0.441 | 0.559 | 0.764 | 0.919 |
| 0.75 | 0.440 | 0.557 | 0.717 | 1.010 | 1.224 |
| 1.35 | 0.424 | 0.548 | 0.728 | 1.166 | 1.352 |
| 2.30 | 0.349 | 0.477 | 0.664 | 1.222 | 1.374 |
| 4.00 | 0.395 | 0.511 | 0.713 | 1.329 | 1.427 |
| 6.00 | 0.387 | 0.513 | 0.703 | 1.431 | 1.463 |
| 8.00 | 0.392 | 0.489 | 0.715 | 1.481 | 1.504 |
| 10.00 | 0.398 | 0.522 | 0.724 | 1.511 | 1.584 |
| 12.00 | 0.385 | 0.528 | 0.724 | 1.559 | 1.607 |
| 14.00 | 0.383 | 0.532 | 0.701 | 1.575 | 1.670 |
| 16.00 | 0.393 | 0.479 | 0.694 | 1.701 | 1.612 |

The mean squared displacement of Au, in Å²:

| Time (ps) | 300 K | 375 K | 450 K | 550 K | 625 K |
| --- | --- | --- | --- | --- | --- |
| 0.05 | 0.009 | 0.011 | 0.014 | 0.017 | 0.020 |
| 0.10 | 0.033 | 0.041 | 0.050 | 0.061 | 0.069 |
| 0.15 | 0.068 | 0.084 | 0.104 | 0.127 | 0.144 |
| 0.25 | 0.151 | 0.189 | 0.233 | 0.286 | 0.328 |
| 0.45 | 0.300 | 0.374 | 0.463 | 0.587 | 0.688 |
| 0.75 | 0.385 | 0.475 | 0.603 | 0.812 | 0.974 |
| 1.35 | 0.356 | 0.451 | 0.589 | 0.913 | 1.049 |
| 2.30 | 0.275 | 0.378 | 0.520 | 0.936 | 1.050 |
| 4.00 | 0.322 | 0.406 | 0.563 | 1.005 | 1.101 |
| 6.00 | 0.317 | 0.411 | 0.561 | 1.093 | 1.138 |
| 8.00 | 0.325 | 0.384 | 0.565 | 1.123 | 1.147 |
| 10.00 | 0.320 | 0.424 | 0.557 | 1.139 | 1.207 |
| 12.00 | 0.314 | 0.414 | 0.588 | 1.162 | 1.284 |
| 14.00 | 0.296 | 0.418 | 0.563 | 1.166 | 1.325 |
| 16.00 | 0.313 | 0.361 | 0.556 | 1.314 | 1.278 |

The mean squared displacement of F, in Å²:

| Time (ps) | 300 K | 375 K | 450 K | 550 K | 625 K |
| --- | --- | --- | --- | --- | --- |
| 0.05 | 0.074 | 0.092 | 0.110 | 0.137 | 0.151 |
| 0.10 | 0.146 | 0.185 | 0.227 | 0.291 | 0.326 |
| 0.15 | 0.167 | 0.217 | 0.271 | 0.358 | 0.410 |
| 0.25 | 0.210 | 0.277 | 0.351 | 0.477 | 0.551 |
| 0.45 | 0.292 | 0.392 | 0.493 | 0.683 | 0.807 |
| 0.75 | 0.333 | 0.469 | 0.590 | 0.864 | 1.038 |
| 1.35 | 0.339 | 0.487 | 0.639 | 1.044 | 1.218 |
| 2.30 | 0.304 | 0.450 | 0.635 | 1.152 | 1.314 |
| 4.00 | 0.338 | 0.483 | 0.696 | 1.362 | 1.406 |
| 6.00 | 0.343 | 0.492 | 0.708 | 1.588 | 1.517 |
| 8.00 | 0.348 | 0.508 | 0.710 | 1.812 | 1.539 |
| 10.00 | 0.366 | 0.466 | 0.719 | 1.974 | 1.584 |
| 12.00 | 0.345 | 0.491 | 0.732 | 2.232 | 1.677 |
| 14.00 | 0.370 | 0.480 | 0.705 | 2.391 | 1.610 |
| 16.00 | 0.374 | 0.480 | 0.663 | 2.454 | 1.610 |

The mean squared displacement of Tl, in Å²:

| Time (ps) | 300 K | 375 K | 450 K | 550 K | 625 K |
| --- | --- | --- | --- | --- | --- |
| 0.05 | 0.009 | 0.011 | 0.014 | 0.018 | 0.020 |
| 0.10 | 0.033 | 0.041 | 0.052 | 0.064 | 0.072 |
| 0.15 | 0.069 | 0.085 | 0.107 | 0.133 | 0.148 |
| 0.25 | 0.156 | 0.193 | 0.243 | 0.305 | 0.342 |
| 0.45 | 0.301 | 0.380 | 0.481 | 0.620 | 0.712 |
| 0.75 | 0.354 | 0.461 | 0.601 | 0.823 | 0.967 |
| 1.35 | 0.310 | 0.424 | 0.577 | 0.910 | 1.038 |
| 2.30 | 0.269 | 0.377 | 0.527 | 0.927 | 1.046 |
| 4.00 | 0.300 | 0.387 | 0.560 | 0.977 | 1.058 |
| 6.00 | 0.284 | 0.388 | 0.550 | 1.015 | 1.150 |
| 8.00 | 0.286 | 0.389 | 0.584 | 1.065 | 1.137 |
| 10.00 | 0.315 | 0.389 | 0.526 | 1.047 | 1.210 |
| 12.00 | 0.286 | 0.394 | 0.589 | 1.142 | 1.202 |
| 14.00 | 0.289 | 0.404 | 0.561 | 1.096 | 1.217 |
| 16.00 | 0.309 | 0.371 | 0.537 | 1.163 | 1.218 |

The mean squared displacement of K, in Å²:

| Time (ps) | 300 K | 375 K | 450 K | 550 K | 625 K |
| --- | --- | --- | --- | --- | --- |
| 0.05 | 0.042 | 0.052 | 0.063 | 0.077 | 0.087 |
| 0.10 | 0.118 | 0.148 | 0.179 | 0.221 | 0.251 |
| 0.15 | 0.167 | 0.211 | 0.259 | 0.328 | 0.376 |
| 0.25 | 0.192 | 0.247 | 0.309 | 0.416 | 0.484 |
| 0.45 | 0.225 | 0.300 | 0.374 | 0.531 | 0.624 |
| 0.75 | 0.261 | 0.355 | 0.436 | 0.646 | 0.761 |
| 1.35 | 0.264 | 0.365 | 0.464 | 0.748 | 0.854 |
| 2.30 | 0.227 | 0.312 | 0.418 | 0.726 | 0.857 |
| 4.00 | 0.247 | 0.336 | 0.457 | 0.731 | 0.857 |
| 6.00 | 0.234 | 0.335 | 0.437 | 0.767 | 0.915 |
| 8.00 | 0.247 | 0.333 | 0.466 | 0.746 | 0.918 |
| 10.00 | 0.243 | 0.342 | 0.444 | 0.754 | 0.976 |
| 12.00 | 0.234 | 0.326 | 0.455 | 0.827 | 0.965 |
| 14.00 | 0.237 | 0.333 | 0.438 | 0.790 | 0.894 |
| 16.00 | 0.249 | 0.332 | 0.451 | 0.836 | 0.978 |

U is the variance of an atom's position along one direction, for the atoms that kept to one site, with their mean position over each picosecond within 1 Å of it, and B = 8π²U is the thermal factor that diffraction would measure. Their errors are from the scatter among copies of one site, and from how far the run was off its temperature, and are doubled, since the copies don't move independently. The counts and the furthest move compare an atom's mean position in the last picosecond with that in the first, so they leave out vibration and fast turning. D is a sixth of the slope of the mean squared displacement, between a tenth and four tenths of the run. It is resolved if it's over three times its error, from resampling the atoms, and ten atoms went beyond 2 Å, or if it's over twice its error and five went beyond 6 Å. The element then diffuses if two went beyond 6 Å, and otherwise D is an upper limit. Short of that, it changes place if any atom went beyond 2 Å, and strays if over a quarter of its atoms didn't keep to one site. Otherwise it vibrates, off its site if half its atoms ended over 0.5 Å from any.

| T (K) | Element | Atoms | Kept one site | Median from a site (Å) | U (Å²) | B (Å²) | Over 2 Å | Over 6 Å | Furthest (Å) | D (cm²/s) | Verdict |
| --- | --- | --- | --- | --- | --- | --- | --- | --- | --- | --- | --- |
| 300 | Rb | 48 | 48 | 0.18 | 0.0481 ± 0.0017 | 3.80 ± 0.13 | 0 | 0 | 0.4 | not resolved | vibrates |
| 300 | Cs | 40 | 40 | 0.16 | 0.0436 ± 0.0012 | 3.44 ± 0.09 | 0 | 0 | 0.4 | not resolved | vibrates |
| 300 | Cl | 144 | 138 | 0.20 | 0.0616 ± 0.0012 | 4.86 ± 0.09 | 0 | 0 | 1.0 | not resolved | vibrates |
| 300 | Au | 48 | 47 | 0.22 | 0.0506 ± 0.0020 | 4.00 ± 0.16 | 0 | 0 | 0.8 | not resolved | vibrates |
| 300 | F | 72 | 62 | 0.17 | 0.0472 ± 0.0009 | 3.73 ± 0.07 | 0 | 0 | 1.0 | not resolved | vibrates |
| 300 | Tl | 40 | 40 | 0.15 | 0.0476 ± 0.0017 | 3.75 ± 0.14 | 0 | 0 | 0.6 | not resolved | vibrates |
| 300 | K | 40 | 40 | 0.18 | 0.0398 ± 0.0011 | 3.14 ± 0.09 | 0 | 0 | 0.5 | not resolved | vibrates |
| 375 | Rb | 48 | 47 | 0.22 | 0.0640 ± 0.0019 | 5.05 ± 0.15 | 0 | 0 | 0.9 | not resolved | vibrates |
| 375 | Cs | 40 | 40 | 0.21 | 0.0622 ± 0.0019 | 4.91 ± 0.15 | 0 | 0 | 1.0 | not resolved | vibrates |
| 375 | Cl | 144 | 123 | 0.23 | 0.0761 ± 0.0014 | 6.01 ± 0.11 | 0 | 0 | 1.9 | not resolved | vibrates |
| 375 | Au | 48 | 45 | 0.22 | 0.0654 ± 0.0022 | 5.17 ± 0.17 | 0 | 0 | 1.6 | not resolved | vibrates |
| 375 | F | 72 | 52 | 0.22 | 0.0632 ± 0.0016 | 4.99 ± 0.12 | 0 | 0 | 1.6 | not resolved | strays |
| 375 | Tl | 40 | 34 | 0.19 | 0.0587 ± 0.0017 | 4.63 ± 0.14 | 0 | 0 | 0.7 | not resolved | vibrates |
| 375 | K | 40 | 39 | 0.22 | 0.0548 ± 0.0013 | 4.33 ± 0.10 | 0 | 0 | 0.7 | not resolved | vibrates |
| 450 | Rb | 48 | 40 | 0.31 | 0.0807 ± 0.0033 | 6.37 ± 0.26 | 0 | 0 | 1.1 | not resolved | vibrates |
| 450 | Cs | 40 | 40 | 0.34 | 0.0844 ± 0.0028 | 6.66 ± 0.22 | 0 | 0 | 1.1 | not resolved | vibrates |
| 450 | Cl | 144 | 95 | 0.40 | 0.0965 ± 0.0027 | 7.62 ± 0.21 | 2 | 0 | 2.2 | not resolved | changes place |
| 450 | Au | 48 | 38 | 0.39 | 0.0853 ± 0.0030 | 6.74 ± 0.24 | 0 | 0 | 1.8 | not resolved | vibrates |
| 450 | F | 72 | 48 | 0.33 | 0.0782 ± 0.0024 | 6.17 ± 0.19 | 0 | 0 | 1.9 | not resolved | strays |
| 450 | Tl | 40 | 32 | 0.38 | 0.0783 ± 0.0035 | 6.18 ± 0.27 | 0 | 0 | 1.4 | not resolved | vibrates |
| 450 | K | 40 | 40 | 0.27 | 0.0730 ± 0.0023 | 5.77 ± 0.18 | 0 | 0 | 0.6 | not resolved | vibrates |
| 550 | Rb | 48 | 28 | 0.35 | 0.1212 ± 0.0051 | 9.57 ± 0.41 | 0 | 0 | 1.2 | not resolved | strays |
| 550 | Cs | 40 | 21 | 0.37 | 0.1253 ± 0.0063 | 9.89 ± 0.50 | 1 | 0 | 2.2 | not resolved | changes place |
| 550 | Cl | 144 | 41 | 0.41 | 0.1297 ± 0.0055 | 10.24 ± 0.44 | 6 | 0 | 3.2 | not resolved | changes place |
| 550 | Au | 48 | 14 | 0.39 | 0.1114 ± 0.0066 | 8.80 ± 0.52 | 2 | 0 | 3.0 | not resolved | changes place |
| 550 | F | 72 | 24 | 0.36 | 0.1197 ± 0.0055 | 9.45 ± 0.44 | 14 | 0 | 5.2 | at most 1.58e-6 ± 3.72e-7 | changes place |
| 550 | Tl | 40 | 14 | 0.38 | 0.1184 ± 0.0070 | 9.35 ± 0.55 | 1 | 0 | 2.7 | not resolved | changes place |
| 550 | K | 40 | 21 | 0.33 | 0.1135 ± 0.0046 | 8.96 ± 0.36 | 0 | 0 | 1.1 | not resolved | strays |
| 625 | Rb | 48 | 27 | 0.39 | 0.1475 ± 0.0055 | 11.65 ± 0.43 | 0 | 0 | 1.7 | not resolved | strays |
| 625 | Cs | 40 | 16 | 0.36 | 0.1365 ± 0.0072 | 10.78 ± 0.57 | 0 | 0 | 1.2 | not resolved | strays |
| 625 | Cl | 144 | 24 | 0.46 | 0.1580 ± 0.0068 | 12.47 ± 0.54 | 2 | 0 | 3.2 | not resolved | changes place |
| 625 | Au | 48 | 13 | 0.42 | 0.1419 ± 0.0073 | 11.20 ± 0.58 | 1 | 0 | 2.3 | not resolved | changes place |
| 625 | F | 72 | 21 | 0.39 | 0.1462 ± 0.0065 | 11.54 ± 0.51 | 0 | 0 | 1.9 | not resolved | strays |
| 625 | Tl | 40 | 17 | 0.41 | 0.1400 ± 0.0087 | 11.05 ± 0.68 | 0 | 0 | 1.6 | not resolved | strays |
| 625 | K | 40 | 17 | 0.31 | 0.1337 ± 0.0055 | 10.56 ± 0.43 | 0 | 0 | 1.1 | not resolved | strays |

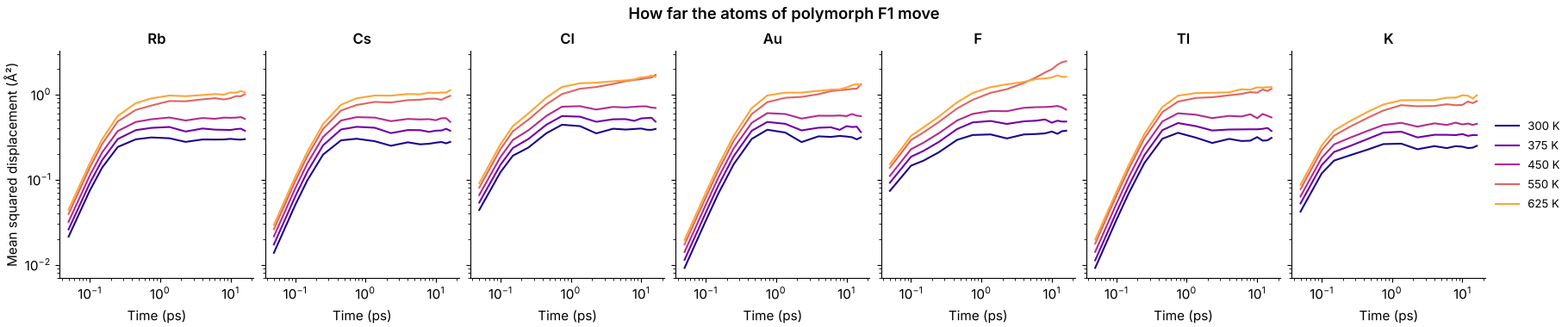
Each element's mean squared displacement against time in polymorph F1, with no defects put in. A level line is bounded motion, such as vibration or a group's turning, and one that keeps rising is hopping, diffusion or the sliding of layers or chains.

### Radial distributions

g(r) is the density of one element's atoms at a distance r from another's, over their mean density. It was gathered in the mean cell in steps of 0.05 Å, and is printed in steps of 0.1 Å from the first that isn't empty.

At 300 K:

| r (Å) | Rb–Rb | Rb–Cs | Rb–Cl | Rb–Au | Rb–F | Rb–Tl | Rb–K | Cs–Cs | Cs–Cl | Cs–Au | Cs–F | Cs–Tl | Cs–K | Cl–Cl | Cl–Au | Cl–F | Cl–Tl | Cl–K | Au–Au | Au–F | Au–Tl | Au–K | F–F | F–Tl | F–K | Tl–Tl | Tl–K | K–K |
| --- | --- | --- | --- | --- | --- | --- | --- | --- | --- | --- | --- | --- | --- | --- | --- | --- | --- | --- | --- | --- | --- | --- | --- | --- | --- | --- | --- | --- |
| 2.05 | 0 | 0 | 0 | 0 | 0 | 0 | 0 | 0 | 0 | 0 | 0 | 0 | 0 | 0 | 0 | 0 | 0 | 0 | 0 | 0 | 0 | 0 | 0 | 0.02 | 0 | 0 | 0 | 0 |
| 2.15 | 0 | 0 | 0 | 0 | 0 | 0 | 0 | 0 | 0 | 0 | 0 | 0 | 0 | 0 | 1.04 | 0 | 0 | 0 | 0 | 0 | 0 | 0 | 0 | 1.35 | 0 | 0 | 0 | 0 |
| 2.25 | 0 | 0 | 0 | 0 | 0 | 0 | 0 | 0 | 0 | 0 | 0 | 0 | 0 | 0 | 17.50 | 0 | 0 | 0 | 0 | 0 | 0 | 0 | 0 | 10.60 | 0.21 | 0 | 0 | 0 |
| 2.35 | 0 | 0 | 0 | 0 | 0.02 | 0 | 0 | 0 | 0 | 0 | 0 | 0 | 0 | 0 | 9.01 | 0 | 0 | 0 | 0 | 0 | 0 | 0 | 0 | 15.29 | 2.75 | 0 | 0 | 0 |
| 2.45 | 0 | 0 | 0 | 0 | 0.93 | 0 | 0 | 0 | 0 | 0 | 0.01 | 0 | 0 | 0 | 0.32 | 0 | 0 | 0 | 0 | 0 | 0 | 0 | 0 | 9.73 | 9.63 | 0 | 0 | 0 |
| 2.55 | 0 | 0 | 0 | 0 | 3.50 | 0 | 0 | 0 | 0 | 0 | 0.29 | 0 | 0 | 0 | 0 | 0 | 0.01 | 0 | 0 | 0 | 0 | 0 | 0 | 3.60 | 17.86 | 0 | 0 | 0 |
| 2.65 | 0 | 0 | 0 | 0 | 5.96 | 0 | 0 | 0 | 0 | 0 | 1.49 | 0 | 0 | 0 | 0 | 0 | 0.10 | 0.01 | 0 | 0 | 0 | 0 | 0.14 | 1.19 | 14.22 | 0 | 0 | 0 |
| 2.75 | 0 | 0 | 0 | 0 | 4.83 | 0 | 0 | 0 | 0 | 0 | 4.78 | 0 | 0 | 0 | 0 | 0 | 0.52 | 0.05 | 0.21 | 0 | 0.04 | 0 | 0.73 | 0.54 | 8.61 | 0 | 0 | 0 |
| 2.85 | 0 | 0 | 0.06 | 0 | 2.83 | 0 | 0 | 0 | 0 | 0 | 6.32 | 0 | 0 | 0 | 0.01 | 0 | 0.84 | 0.67 | 1.31 | 0 | 0.31 | 0 | 1.48 | 0.42 | 4.63 | 0 | 0 | 0 |
| 2.95 | 0 | 0 | 0.59 | 0 | 1.27 | 0 | 0 | 0 | 0 | 0 | 5.59 | 0 | 0 | 0 | 0.01 | 0.02 | 1.21 | 2.11 | 1.93 | 0.06 | 0.69 | 0 | 2.28 | 0.38 | 2.03 | 0 | 0 | 0 |
| 3.05 | 0 | 0 | 2.43 | 0.01 | 0.62 | 0 | 0.01 | 0 | 0.13 | 0 | 4.58 | 0 | 0 | 0 | 0.05 | 0.10 | 1.44 | 3.96 | 1.99 | 0.10 | 1.28 | 0 | 2.52 | 0.45 | 1.09 | 0 | 0 | 0.11 |
| 3.15 | 0 | 0 | 4.82 | 0.04 | 0.34 | 0 | 0.04 | 0 | 0.85 | 0 | 3.16 | 0 | 0 | 0 | 0.18 | 0.26 | 1.59 | 4.27 | 1.54 | 0.29 | 2.21 | 0.08 | 2.49 | 0.40 | 0.59 | 0.13 | 0 | 0.65 |
| 3.25 | 0 | 0 | 6.37 | 0.18 | 0.18 | 0 | 0.09 | 0 | 2.74 | 0.06 | 1.52 | 0 | 0 | 0.02 | 0.41 | 0.53 | 1.67 | 3.51 | 0.74 | 0.50 | 2.55 | 0.22 | 2.27 | 0.48 | 0.32 | 0.49 | 0.06 | 1.29 |
| 3.35 | 0 | 0 | 5.82 | 0.65 | 0.22 | 0.02 | 0.17 | 0 | 4.84 | 0.26 | 0.93 | 0 | 0 | 0.07 | 0.63 | 0.85 | 1.60 | 2.38 | 0.70 | 0.56 | 2.88 | 0.48 | 1.93 | 0.32 | 0.18 | 1.02 | 0.26 | 2.26 |
| 3.45 | 0 | 0 | 4.56 | 1.48 | 0.17 | 0.13 | 0.29 | 0 | 5.24 | 0.49 | 0.58 | 0 | 0.08 | 0.18 | 0.93 | 1.10 | 1.52 | 1.64 | 0.69 | 0.88 | 3.01 | 0.77 | 2.06 | 0.59 | 0.18 | 1.98 | 0.60 | 4.23 |
| 3.55 | 0 | 0.03 | 3.17 | 1.91 | 0.13 | 0.44 | 0.63 | 0 | 4.46 | 0.85 | 0.39 | 0.05 | 0.29 | 0.43 | 0.92 | 1.26 | 1.57 | 1.01 | 0.68 | 1.05 | 2.60 | 0.79 | 2.29 | 0.59 | 0.08 | 2.20 | 1.46 | 3.92 |
| 3.65 | 0 | 0.07 | 1.94 | 2.73 | 0.11 | 1.02 | 0.86 | 0.06 | 3.46 | 0.93 | 0.29 | 0.07 | 0.71 | 0.68 | 1.18 | 1.48 | 1.81 | 0.66 | 0.56 | 0.99 | 2.84 | 0.97 | 2.27 | 0.66 | 0.09 | 1.88 | 2.70 | 2.63 |
| 3.75 | 0 | 0.35 | 1.45 | 3.33 | 0.13 | 1.70 | 1.16 | 0.06 | 2.33 | 0.93 | 0.33 | 0.31 | 1.70 | 0.98 | 1.17 | 1.55 | 1.71 | 0.46 | 0.62 | 1.03 | 2.31 | 1.06 | 2.40 | 0.85 | 0.08 | 2.10 | 3.78 | 2.42 |
| 3.85 | 0 | 0.81 | 0.98 | 3.53 | 0.16 | 1.99 | 1.43 | 0.09 | 1.57 | 1.37 | 0.26 | 0.77 | 2.40 | 1.44 | 1.31 | 1.74 | 1.64 | 0.36 | 0.74 | 1.10 | 1.93 | 1.06 | 2.39 | 0.82 | 0.11 | 1.83 | 3.87 | 2.19 |
| 3.95 | 0 | 1.41 | 0.69 | 3.75 | 0.19 | 2.23 | 2.15 | 0.30 | 1.18 | 1.59 | 0.21 | 1.58 | 3.19 | 1.73 | 1.38 | 1.74 | 1.56 | 0.32 | 0.57 | 1.01 | 1.45 | 1.31 | 2.11 | 0.82 | 0.14 | 1.84 | 3.83 | 2.59 |
| 4.05 | 0 | 1.88 | 0.55 | 3.45 | 0.19 | 2.29 | 2.16 | 0.76 | 0.88 | 1.92 | 0.27 | 2.27 | 3.58 | 1.81 | 1.49 | 1.75 | 1.40 | 0.20 | 0.42 | 0.90 | 1.09 | 1.09 | 1.75 | 0.59 | 0.19 | 2.39 | 2.95 | 2.95 |
| 4.15 | 0.02 | 2.51 | 0.37 | 2.97 | 0.24 | 2.21 | 2.30 | 0.94 | 0.79 | 2.31 | 0.24 | 3.05 | 2.92 | 1.96 | 1.32 | 1.63 | 1.24 | 0.22 | 0.36 | 0.75 | 0.87 | 1.13 | 1.36 | 0.42 | 0.28 | 1.91 | 2.62 | 2.95 |
| 4.25 | 0.04 | 2.26 | 0.31 | 2.57 | 0.32 | 2.48 | 2.10 | 0.89 | 0.64 | 2.35 | 0.20 | 2.82 | 2.59 | 1.99 | 1.30 | 1.52 | 1.15 | 0.21 | 0.26 | 0.77 | 0.60 | 1.06 | 1.36 | 0.27 | 0.40 | 1.78 | 2.16 | 2.95 |
| 4.35 | 0.25 | 2.36 | 0.27 | 2.01 | 0.34 | 2.25 | 2.01 | 1.24 | 0.57 | 2.05 | 0.21 | 2.93 | 2.23 | 1.88 | 1.30 | 1.33 | 0.94 | 0.22 | 0.41 | 0.61 | 0.59 | 0.88 | 1.08 | 0.18 | 0.36 | 0.93 | 2.40 | 2.02 |
| 4.45 | 0.30 | 2.30 | 0.27 | 1.47 | 0.41 | 1.93 | 1.61 | 1.08 | 0.41 | 1.65 | 0.29 | 2.72 | 1.77 | 2.25 | 1.03 | 1.18 | 0.92 | 0.24 | 0.29 | 0.52 | 0.42 | 0.70 | 0.88 | 0.20 | 0.57 | 0.45 | 2.49 | 1.66 |
| 4.55 | 0.46 | 2.25 | 0.25 | 1.37 | 0.58 | 1.59 | 2.03 | 1.83 | 0.43 | 1.45 | 0.22 | 2.48 | 1.50 | 2.80 | 0.90 | 1.05 | 0.85 | 0.31 | 0.47 | 0.43 | 0.42 | 0.74 | 0.93 | 0.27 | 0.80 | 0.11 | 2.38 | 1.24 |
| 4.65 | 0.63 | 2.09 | 0.29 | 1.10 | 0.76 | 1.12 | 2.37 | 1.91 | 0.35 | 1.29 | 0.32 | 2.48 | 1.22 | 1.94 | 0.81 | 0.89 | 0.72 | 0.29 | 0.68 | 0.42 | 0.36 | 0.60 | 0.83 | 0.28 | 0.95 | 0.04 | 2.26 | 1.04 |
| 4.75 | 0.68 | 2.40 | 0.32 | 1.12 | 0.77 | 1.07 | 2.36 | 1.69 | 0.31 | 1.10 | 0.32 | 2.13 | 1.01 | 1.32 | 0.74 | 0.91 | 0.70 | 0.38 | 0.74 | 0.42 | 0.43 | 0.55 | 0.77 | 0.38 | 1.17 | 0 | 1.52 | 1.04 |
| 4.85 | 0.69 | 2.20 | 0.35 | 1.28 | 0.93 | 0.79 | 2.43 | 1.80 | 0.35 | 1.26 | 0.38 | 1.71 | 0.93 | 1.19 | 0.78 | 0.84 | 0.59 | 0.37 | 0.83 | 0.57 | 0.52 | 0.52 | 0.79 | 0.53 | 1.36 | 0 | 1.19 | 0.83 |
| 4.95 | 0.47 | 2.11 | 0.38 | 1.30 | 1.01 | 0.85 | 2.06 | 1.00 | 0.34 | 1.30 | 0.41 | 1.17 | 0.71 | 1.04 | 0.76 | 0.81 | 0.56 | 0.42 | 0.88 | 0.65 | 0.48 | 0.44 | 0.92 | 0.76 | 1.52 | 0 | 0.69 | 0.99 |
| 5.05 | 0.59 | 1.79 | 0.39 | 1.41 | 1.10 | 0.67 | 1.32 | 0.76 | 0.33 | 1.40 | 0.47 | 0.89 | 0.59 | 0.96 | 0.72 | 0.79 | 0.50 | 0.48 | 0.89 | 0.66 | 0.50 | 0.30 | 1.08 | 0.95 | 1.72 | 0 | 0.57 | 1.23 |
| 5.15 | 0.68 | 2.01 | 0.44 | 1.23 | 1.28 | 0.69 | 0.81 | 0.78 | 0.42 | 1.40 | 0.56 | 0.69 | 0.60 | 0.87 | 0.79 | 0.81 | 0.58 | 0.52 | 1.07 | 0.75 | 0.37 | 0.21 | 0.94 | 1.25 | 1.63 | 0 | 0.48 | 1.38 |
| 5.25 | 1.03 | 1.59 | 0.51 | 1.28 | 1.41 | 0.58 | 0.40 | 0.58 | 0.46 | 1.26 | 0.80 | 0.55 | 0.53 | 0.78 | 0.77 | 0.84 | 0.61 | 0.66 | 1.16 | 1.03 | 0.51 | 0.15 | 0.86 | 1.42 | 1.56 | 0 | 0.40 | 1.28 |
| 5.35 | 1.31 | 1.72 | 0.57 | 0.94 | 1.48 | 0.69 | 0.28 | 0.75 | 0.58 | 1.22 | 1.11 | 0.49 | 0.60 | 0.76 | 0.83 | 0.94 | 0.65 | 0.66 | 1.27 | 1.11 | 0.55 | 0.14 | 0.70 | 1.57 | 1.41 | 0 | 0.37 | 1.24 |
| 5.45 | 1.44 | 1.29 | 0.64 | 0.69 | 1.61 | 0.67 | 0.28 | 0.69 | 0.63 | 1.12 | 1.27 | 0.57 | 0.55 | 0.72 | 0.80 | 1.12 | 0.78 | 0.82 | 1.10 | 1.23 | 0.73 | 0.18 | 0.49 | 1.52 | 1.16 | 0 | 0.41 | 0.98 |
| 5.55 | 1.86 | 1.09 | 0.66 | 0.45 | 1.41 | 0.64 | 0.36 | 0.88 | 0.71 | 1.07 | 1.43 | 0.49 | 0.68 | 0.67 | 0.96 | 1.22 | 0.91 | 0.92 | 1.26 | 1.27 | 0.87 | 0.24 | 0.54 | 1.33 | 1.12 | 0 | 0.45 | 0.48 |
| 5.65 | 1.73 | 0.87 | 0.73 | 0.38 | 1.36 | 0.69 | 0.43 | 0.79 | 0.70 | 1.02 | 1.64 | 0.52 | 0.73 | 0.66 | 0.89 | 1.36 | 1.05 | 1.11 | 1.20 | 1.32 | 0.81 | 0.33 | 0.54 | 1.18 | 1.08 | 0 | 0.45 | 0.37 |
| 5.75 | 1.65 | 0.59 | 0.71 | 0.32 | 1.28 | 0.68 | 0.58 | 0.74 | 0.72 | 0.89 | 1.52 | 0.60 | 0.77 | 0.66 | 0.98 | 1.42 | 1.16 | 1.27 | 1.08 | 1.29 | 1.17 | 0.45 | 0.64 | 0.89 | 1.04 | 0 | 0.49 | 0.19 |
| 5.85 | 1.82 | 0.56 | 0.73 | 0.31 | 1.22 | 0.78 | 0.71 | 0.98 | 0.73 | 0.80 | 1.51 | 0.62 | 0.78 | 0.73 | 1.00 | 1.38 | 1.24 | 1.30 | 0.81 | 1.33 | 1.03 | 0.78 | 0.61 | 0.68 | 0.99 | 0.01 | 0.61 | 0.16 |
| 5.95 | 1.69 | 0.42 | 0.68 | 0.35 | 1.18 | 0.73 | 0.90 | 0.72 | 0.68 | 0.70 | 1.36 | 0.82 | 0.75 | 0.80 | 1.00 | 1.33 | 1.25 | 1.26 | 0.77 | 1.35 | 1.04 | 0.98 | 0.66 | 0.66 | 0.96 | 0 | 0.49 | 0.18 |

At 375 K:

| r (Å) | Rb–Rb | Rb–Cs | Rb–Cl | Rb–Au | Rb–F | Rb–Tl | Rb–K | Cs–Cs | Cs–Cl | Cs–Au | Cs–F | Cs–Tl | Cs–K | Cl–Cl | Cl–Au | Cl–F | Cl–Tl | Cl–K | Au–Au | Au–F | Au–Tl | Au–K | F–F | F–Tl | F–K | Tl–Tl | Tl–K | K–K |
| --- | --- | --- | --- | --- | --- | --- | --- | --- | --- | --- | --- | --- | --- | --- | --- | --- | --- | --- | --- | --- | --- | --- | --- | --- | --- | --- | --- | --- |
| 2.05 | 0 | 0 | 0 | 0 | 0 | 0 | 0 | 0 | 0 | 0 | 0 | 0 | 0 | 0 | 0 | 0 | 0 | 0 | 0 | 0 | 0 | 0 | 0 | 0.02 | 0 | 0 | 0 | 0 |
| 2.15 | 0 | 0 | 0 | 0 | 0 | 0 | 0 | 0 | 0 | 0 | 0 | 0 | 0 | 0 | 1.65 | 0 | 0 | 0 | 0 | 0 | 0 | 0 | 0 | 1.76 | 0 | 0 | 0 | 0 |
| 2.25 | 0 | 0 | 0 | 0 | 0.01 | 0 | 0 | 0 | 0 | 0 | 0 | 0 | 0 | 0 | 17.10 | 0 | 0 | 0 | 0 | 0 | 0 | 0 | 0 | 9.84 | 0.23 | 0 | 0 | 0 |
| 2.35 | 0 | 0 | 0 | 0 | 0.10 | 0 | 0 | 0 | 0 | 0 | 0 | 0 | 0 | 0 | 8.95 | 0 | 0 | 0 | 0 | 0 | 0 | 0 | 0 | 14.73 | 3.07 | 0 | 0 | 0 |
| 2.45 | 0 | 0 | 0 | 0 | 0.97 | 0 | 0 | 0 | 0 | 0 | 0.04 | 0 | 0 | 0 | 0.46 | 0 | 0 | 0 | 0 | 0 | 0 | 0 | 0 | 9.52 | 11.28 | 0 | 0 | 0 |
| 2.55 | 0 | 0 | 0 | 0 | 3.78 | 0 | 0 | 0 | 0 | 0 | 0.36 | 0 | 0 | 0 | 0 | 0 | 0.01 | 0 | 0 | 0 | 0 | 0 | 0.06 | 4.30 | 15.02 | 0 | 0 | 0 |
| 2.65 | 0 | 0 | 0 | 0 | 5.57 | 0 | 0 | 0 | 0 | 0 | 2.08 | 0 | 0 | 0 | 0 | 0 | 0.15 | 0.01 | 0.03 | 0 | 0 | 0 | 0.23 | 1.63 | 13.39 | 0 | 0 | 0 |
| 2.75 | 0 | 0 | 0 | 0 | 4.79 | 0 | 0 | 0 | 0 | 0 | 4.89 | 0 | 0 | 0 | 0 | 0 | 0.46 | 0.19 | 0.50 | 0 | 0.01 | 0 | 0.75 | 0.76 | 8.99 | 0 | 0 | 0 |
| 2.85 | 0 | 0 | 0.09 | 0 | 2.80 | 0 | 0 | 0 | 0 | 0 | 5.70 | 0 | 0 | 0 | 0.01 | 0 | 0.82 | 0.81 | 1.14 | 0.01 | 0.13 | 0 | 1.68 | 0.46 | 4.48 | 0 | 0 | 0 |
| 2.95 | 0 | 0 | 0.76 | 0.01 | 1.37 | 0 | 0 | 0 | 0.02 | 0 | 5.32 | 0 | 0 | 0 | 0.02 | 0.04 | 1.19 | 2.35 | 1.85 | 0.09 | 0.82 | 0 | 1.86 | 0.53 | 2.77 | 0 | 0 | 0.03 |
| 3.05 | 0 | 0 | 2.74 | 0.01 | 0.76 | 0 | 0 | 0 | 0.21 | 0 | 4.01 | 0 | 0 | 0 | 0.07 | 0.11 | 1.37 | 3.66 | 1.89 | 0.14 | 1.34 | 0 | 2.43 | 0.44 | 1.33 | 0 | 0 | 0.11 |
| 3.15 | 0 | 0 | 4.63 | 0.09 | 0.36 | 0 | 0.04 | 0 | 1.11 | 0 | 2.76 | 0 | 0 | 0.01 | 0.21 | 0.31 | 1.56 | 3.92 | 1.42 | 0.30 | 2.09 | 0.09 | 2.34 | 0.43 | 0.79 | 0.05 | 0.04 | 0.63 |
| 3.25 | 0 | 0 | 5.84 | 0.33 | 0.27 | 0.04 | 0.11 | 0 | 2.87 | 0.11 | 1.78 | 0 | 0 | 0.04 | 0.35 | 0.55 | 1.67 | 3.19 | 1.18 | 0.37 | 2.71 | 0.27 | 2.25 | 0.46 | 0.47 | 0.57 | 0.09 | 1.22 |
| 3.35 | 0 | 0.01 | 5.39 | 0.65 | 0.17 | 0.06 | 0.23 | 0 | 4.36 | 0.26 | 0.99 | 0 | 0.05 | 0.12 | 0.69 | 0.77 | 1.69 | 2.29 | 0.72 | 0.54 | 2.50 | 0.54 | 2.38 | 0.45 | 0.35 | 0.94 | 0.33 | 2.39 |
| 3.45 | 0 | 0 | 4.35 | 1.37 | 0.21 | 0.27 | 0.44 | 0 | 5.16 | 0.54 | 0.65 | 0 | 0.15 | 0.27 | 0.82 | 0.99 | 1.66 | 1.66 | 0.62 | 0.74 | 2.91 | 0.78 | 2.30 | 0.51 | 0.19 | 1.50 | 0.91 | 3.34 |
| 3.55 | 0 | 0.04 | 3.13 | 2.05 | 0.18 | 0.48 | 0.66 | 0.02 | 4.32 | 0.89 | 0.41 | 0.04 | 0.40 | 0.44 | 0.95 | 1.23 | 1.70 | 1.09 | 0.51 | 0.96 | 2.74 | 0.88 | 2.28 | 0.62 | 0.16 | 2.30 | 1.77 | 3.34 |
| 3.65 | 0 | 0.21 | 2.15 | 2.67 | 0.19 | 0.94 | 0.82 | 0.04 | 3.18 | 0.91 | 0.43 | 0.19 | 0.92 | 0.81 | 1.13 | 1.46 | 1.73 | 0.76 | 0.73 | 0.95 | 2.47 | 0.97 | 2.34 | 0.71 | 0.12 | 2.04 | 2.44 | 3.60 |
| 3.75 | 0 | 0.39 | 1.57 | 3.17 | 0.17 | 1.41 | 1.30 | 0.02 | 2.43 | 1.11 | 0.32 | 0.32 | 1.40 | 1.08 | 1.26 | 1.52 | 1.71 | 0.55 | 0.64 | 0.95 | 2.31 | 1.07 | 2.28 | 0.61 | 0.08 | 2.25 | 3.15 | 3.00 |
| 3.85 | 0.01 | 0.80 | 1.11 | 3.47 | 0.25 | 1.99 | 1.27 | 0.14 | 1.70 | 1.50 | 0.25 | 1.02 | 2.28 | 1.35 | 1.32 | 1.71 | 1.52 | 0.44 | 0.63 | 1.01 | 2.15 | 1.15 | 2.22 | 0.70 | 0.10 | 2.03 | 3.61 | 2.51 |
| 3.95 | 0 | 1.30 | 0.77 | 3.29 | 0.25 | 2.30 | 1.68 | 0.42 | 1.32 | 1.38 | 0.34 | 1.55 | 2.64 | 1.56 | 1.32 | 1.67 | 1.43 | 0.34 | 0.42 | 1.06 | 1.50 | 1.12 | 2.03 | 0.63 | 0.17 | 2.21 | 3.78 | 2.92 |
| 4.05 | 0.02 | 1.66 | 0.53 | 3.21 | 0.19 | 2.32 | 2.16 | 0.56 | 1.00 | 1.99 | 0.22 | 2.28 | 3.04 | 1.80 | 1.46 | 1.70 | 1.36 | 0.30 | 0.36 | 0.89 | 1.23 | 1.11 | 1.75 | 0.63 | 0.17 | 2.06 | 3.04 | 2.86 |
| 4.15 | 0.06 | 2.26 | 0.54 | 3.10 | 0.22 | 2.23 | 2.35 | 0.80 | 0.82 | 2.17 | 0.26 | 2.81 | 3.20 | 1.78 | 1.32 | 1.59 | 1.19 | 0.27 | 0.43 | 0.90 | 1.00 | 1.03 | 1.61 | 0.43 | 0.35 | 1.87 | 2.76 | 2.82 |
| 4.25 | 0.11 | 2.36 | 0.36 | 2.45 | 0.28 | 2.25 | 2.15 | 1.05 | 0.67 | 2.22 | 0.30 | 2.67 | 2.82 | 1.80 | 1.24 | 1.49 | 1.14 | 0.22 | 0.38 | 0.73 | 0.74 | 1.14 | 1.13 | 0.35 | 0.35 | 1.68 | 2.66 | 2.53 |
| 4.35 | 0.14 | 2.44 | 0.32 | 2.06 | 0.33 | 2.33 | 2.03 | 1.20 | 0.53 | 2.07 | 0.29 | 2.64 | 2.22 | 1.93 | 1.12 | 1.37 | 0.97 | 0.26 | 0.42 | 0.71 | 0.64 | 0.92 | 1.12 | 0.28 | 0.50 | 0.92 | 2.25 | 1.92 |
| 4.45 | 0.34 | 2.46 | 0.29 | 1.64 | 0.42 | 1.93 | 1.98 | 1.45 | 0.44 | 1.74 | 0.35 | 2.54 | 1.79 | 2.31 | 1.12 | 1.22 | 0.94 | 0.25 | 0.47 | 0.55 | 0.49 | 0.79 | 0.91 | 0.23 | 0.60 | 0.49 | 2.18 | 1.69 |
| 4.55 | 0.35 | 2.47 | 0.26 | 1.40 | 0.53 | 1.77 | 1.93 | 1.50 | 0.42 | 1.53 | 0.29 | 2.42 | 1.54 | 2.71 | 0.96 | 1.04 | 0.82 | 0.25 | 0.42 | 0.53 | 0.44 | 0.72 | 0.84 | 0.25 | 0.70 | 0.19 | 2.35 | 1.18 |
| 4.65 | 0.47 | 2.21 | 0.31 | 1.29 | 0.67 | 1.28 | 2.18 | 1.79 | 0.40 | 1.27 | 0.27 | 2.30 | 1.33 | 1.97 | 0.89 | 0.98 | 0.80 | 0.29 | 0.54 | 0.48 | 0.33 | 0.48 | 0.67 | 0.34 | 0.90 | 0.05 | 2.11 | 1.11 |
| 4.75 | 0.66 | 2.13 | 0.32 | 1.11 | 0.79 | 1.02 | 2.09 | 1.45 | 0.33 | 1.23 | 0.40 | 2.06 | 1.08 | 1.35 | 0.78 | 0.90 | 0.68 | 0.33 | 0.55 | 0.43 | 0.38 | 0.57 | 0.84 | 0.45 | 1.10 | 0.02 | 1.48 | 1.10 |
| 4.85 | 0.61 | 2.17 | 0.38 | 1.35 | 0.79 | 0.97 | 2.33 | 1.58 | 0.31 | 1.10 | 0.41 | 1.62 | 0.89 | 1.20 | 0.79 | 0.83 | 0.66 | 0.37 | 0.76 | 0.50 | 0.43 | 0.45 | 1.03 | 0.66 | 1.27 | 0 | 1.22 | 1.07 |
| 4.95 | 0.59 | 2.02 | 0.37 | 1.38 | 0.91 | 0.70 | 1.86 | 1.15 | 0.34 | 1.21 | 0.44 | 1.20 | 0.76 | 1.08 | 0.75 | 0.81 | 0.58 | 0.42 | 0.83 | 0.66 | 0.47 | 0.37 | 0.97 | 0.71 | 1.43 | 0 | 0.97 | 0.90 |
| 5.05 | 0.68 | 1.93 | 0.43 | 1.29 | 0.98 | 0.68 | 1.43 | 0.89 | 0.35 | 1.34 | 0.48 | 1.08 | 0.60 | 1.03 | 0.74 | 0.82 | 0.56 | 0.46 | 1.08 | 0.73 | 0.40 | 0.29 | 0.96 | 1.01 | 1.59 | 0 | 0.78 | 1.22 |
| 5.15 | 0.75 | 1.93 | 0.46 | 1.25 | 1.27 | 0.66 | 1.08 | 0.91 | 0.36 | 1.30 | 0.71 | 0.91 | 0.62 | 0.93 | 0.76 | 0.87 | 0.58 | 0.54 | 1.07 | 0.90 | 0.45 | 0.27 | 1.04 | 1.19 | 1.46 | 0 | 0.47 | 1.61 |
| 5.25 | 1.03 | 1.57 | 0.49 | 1.14 | 1.33 | 0.58 | 0.61 | 0.75 | 0.47 | 1.45 | 0.78 | 0.77 | 0.59 | 0.84 | 0.77 | 0.87 | 0.65 | 0.63 | 1.16 | 0.91 | 0.54 | 0.17 | 0.85 | 1.25 | 1.64 | 0 | 0.45 | 1.17 |
| 5.35 | 1.18 | 1.62 | 0.58 | 0.96 | 1.49 | 0.58 | 0.44 | 0.73 | 0.56 | 1.28 | 1.03 | 0.58 | 0.61 | 0.74 | 0.84 | 0.96 | 0.73 | 0.69 | 1.27 | 1.07 | 0.58 | 0.17 | 0.71 | 1.45 | 1.38 | 0 | 0.45 | 0.82 |
| 5.45 | 1.49 | 1.19 | 0.64 | 0.72 | 1.61 | 0.69 | 0.35 | 0.78 | 0.62 | 1.22 | 1.17 | 0.52 | 0.71 | 0.70 | 0.86 | 1.09 | 0.75 | 0.81 | 1.13 | 1.16 | 0.66 | 0.20 | 0.57 | 1.36 | 1.38 | 0 | 0.36 | 0.88 |
| 5.55 | 1.61 | 1.15 | 0.65 | 0.64 | 1.50 | 0.55 | 0.39 | 0.74 | 0.70 | 1.04 | 1.37 | 0.61 | 0.65 | 0.69 | 0.93 | 1.21 | 0.88 | 0.98 | 1.22 | 1.24 | 0.85 | 0.20 | 0.53 | 1.24 | 1.26 | 0 | 0.47 | 0.66 |
| 5.65 | 1.67 | 0.92 | 0.69 | 0.45 | 1.42 | 0.65 | 0.43 | 0.75 | 0.68 | 0.98 | 1.41 | 0.55 | 0.79 | 0.68 | 0.96 | 1.29 | 1.02 | 1.09 | 1.25 | 1.34 | 0.95 | 0.34 | 0.57 | 1.15 | 1.10 | 0 | 0.55 | 0.42 |
| 5.75 | 1.76 | 0.80 | 0.68 | 0.39 | 1.30 | 0.75 | 0.52 | 0.82 | 0.70 | 0.95 | 1.56 | 0.57 | 0.73 | 0.69 | 1.04 | 1.36 | 1.11 | 1.15 | 0.90 | 1.28 | 1.03 | 0.45 | 0.61 | 1.02 | 1.06 | 0 | 0.45 | 0.30 |
| 5.85 | 1.86 | 0.61 | 0.71 | 0.32 | 1.18 | 0.79 | 0.73 | 0.92 | 0.70 | 0.82 | 1.55 | 0.71 | 0.72 | 0.72 | 0.97 | 1.34 | 1.18 | 1.37 | 0.90 | 1.30 | 1.00 | 0.68 | 0.58 | 0.83 | 1.11 | 0 | 0.51 | 0.23 |
| 5.95 | 1.90 | 0.54 | 0.67 | 0.45 | 1.17 | 0.79 | 0.92 | 0.71 | 0.73 | 0.76 | 1.44 | 0.71 | 0.79 | 0.80 | 1.04 | 1.34 | 1.23 | 1.31 | 0.75 | 1.34 | 0.97 | 0.83 | 0.60 | 0.76 | 0.91 | 0.01 | 0.50 | 0.31 |

At 450 K:

| r (Å) | Rb–Rb | Rb–Cs | Rb–Cl | Rb–Au | Rb–F | Rb–Tl | Rb–K | Cs–Cs | Cs–Cl | Cs–Au | Cs–F | Cs–Tl | Cs–K | Cl–Cl | Cl–Au | Cl–F | Cl–Tl | Cl–K | Au–Au | Au–F | Au–Tl | Au–K | F–F | F–Tl | F–K | Tl–Tl | Tl–K | K–K |
| --- | --- | --- | --- | --- | --- | --- | --- | --- | --- | --- | --- | --- | --- | --- | --- | --- | --- | --- | --- | --- | --- | --- | --- | --- | --- | --- | --- | --- |
| 2.05 | 0 | 0 | 0 | 0 | 0 | 0 | 0 | 0 | 0 | 0 | 0 | 0 | 0 | 0 | 0 | 0 | 0 | 0 | 0 | 0 | 0 | 0 | 0 | 0.12 | 0 | 0 | 0 | 0 |
| 2.15 | 0 | 0 | 0 | 0 | 0 | 0 | 0 | 0 | 0 | 0 | 0 | 0 | 0 | 0 | 2.09 | 0 | 0 | 0 | 0 | 0 | 0 | 0 | 0 | 1.93 | 0.02 | 0 | 0 | 0 |
| 2.25 | 0 | 0 | 0 | 0 | 0 | 0 | 0 | 0 | 0 | 0 | 0 | 0 | 0 | 0 | 15.91 | 0 | 0 | 0 | 0 | 0 | 0 | 0 | 0 | 9.77 | 0.56 | 0 | 0 | 0 |
| 2.35 | 0 | 0 | 0 | 0 | 0.16 | 0 | 0 | 0 | 0 | 0 | 0 | 0 | 0 | 0 | 9.49 | 0 | 0 | 0 | 0 | 0 | 0 | 0 | 0 | 13.74 | 4.12 | 0 | 0 | 0 |
| 2.45 | 0 | 0 | 0 | 0 | 1.36 | 0 | 0 | 0 | 0 | 0 | 0.02 | 0 | 0 | 0 | 0.86 | 0 | 0 | 0 | 0 | 0 | 0 | 0 | 0 | 9.30 | 11.00 | 0 | 0 | 0 |
| 2.55 | 0 | 0 | 0 | 0 | 3.71 | 0 | 0 | 0 | 0 | 0 | 0.62 | 0 | 0 | 0 | 0.02 | 0 | 0.04 | 0 | 0 | 0 | 0 | 0 | 0.06 | 4.91 | 14.42 | 0 | 0 | 0 |
| 2.65 | 0 | 0 | 0 | 0 | 5.35 | 0 | 0 | 0 | 0 | 0 | 2.44 | 0 | 0 | 0 | 0 | 0 | 0.12 | 0.03 | 0.05 | 0 | 0.02 | 0 | 0.35 | 1.98 | 12.17 | 0 | 0 | 0 |
| 2.75 | 0 | 0 | 0.02 | 0 | 4.52 | 0 | 0 | 0 | 0 | 0 | 4.42 | 0 | 0 | 0 | 0 | 0 | 0.44 | 0.28 | 0.44 | 0.03 | 0.09 | 0 | 0.73 | 1.21 | 8.05 | 0 | 0 | 0 |
| 2.85 | 0 | 0 | 0.13 | 0 | 2.90 | 0 | 0 | 0 | 0 | 0 | 5.22 | 0 | 0 | 0 | 0.02 | 0.02 | 0.72 | 1.17 | 1.18 | 0.05 | 0.33 | 0 | 1.35 | 0.75 | 4.86 | 0 | 0 | 0.03 |
| 2.95 | 0 | 0 | 1.10 | 0 | 1.62 | 0 | 0 | 0 | 0.03 | 0 | 5.11 | 0 | 0 | 0 | 0.03 | 0.04 | 1.27 | 2.56 | 1.74 | 0.15 | 0.95 | 0 | 1.97 | 0.48 | 3.08 | 0 | 0 | 0.06 |
| 3.05 | 0 | 0 | 2.79 | 0.02 | 0.80 | 0 | 0.02 | 0 | 0.34 | 0 | 3.98 | 0 | 0 | 0 | 0.10 | 0.13 | 1.45 | 3.43 | 1.63 | 0.20 | 1.71 | 0.02 | 2.64 | 0.39 | 1.59 | 0.06 | 0.03 | 0.20 |
| 3.15 | 0 | 0 | 4.52 | 0.14 | 0.55 | 0.01 | 0.11 | 0 | 1.28 | 0.08 | 2.44 | 0 | 0 | 0.03 | 0.28 | 0.28 | 1.62 | 3.59 | 1.68 | 0.26 | 1.71 | 0.08 | 2.49 | 0.49 | 1.03 | 0.24 | 0.04 | 0.54 |
| 3.25 | 0 | 0 | 5.51 | 0.30 | 0.39 | 0.04 | 0.14 | 0 | 2.96 | 0.13 | 1.87 | 0 | 0.01 | 0.08 | 0.39 | 0.54 | 1.61 | 3.26 | 0.88 | 0.40 | 2.51 | 0.15 | 2.46 | 0.42 | 0.63 | 0.70 | 0.08 | 1.43 |
| 3.35 | 0 | 0 | 5.05 | 0.85 | 0.23 | 0.16 | 0.23 | 0 | 4.18 | 0.28 | 1.14 | 0 | 0.08 | 0.16 | 0.53 | 0.76 | 1.64 | 2.27 | 0.84 | 0.61 | 2.66 | 0.56 | 2.41 | 0.59 | 0.42 | 1.06 | 0.53 | 2.44 |
| 3.45 | 0 | 0.06 | 3.94 | 1.51 | 0.20 | 0.29 | 0.45 | 0 | 4.63 | 0.69 | 0.81 | 0.06 | 0.28 | 0.33 | 0.76 | 0.95 | 1.64 | 1.56 | 0.84 | 0.67 | 2.34 | 0.54 | 2.12 | 0.46 | 0.30 | 1.36 | 0.85 | 3.13 |
| 3.55 | 0 | 0.08 | 3.00 | 2.17 | 0.19 | 0.62 | 0.63 | 0.06 | 4.09 | 0.77 | 0.66 | 0.07 | 0.61 | 0.58 | 0.99 | 1.18 | 1.77 | 1.10 | 0.57 | 0.88 | 2.43 | 0.76 | 2.27 | 0.60 | 0.21 | 2.13 | 1.83 | 3.36 |
| 3.65 | 0 | 0.22 | 2.27 | 2.45 | 0.19 | 0.77 | 0.87 | 0.10 | 3.20 | 0.92 | 0.44 | 0.25 | 1.17 | 0.75 | 1.05 | 1.38 | 1.76 | 0.87 | 0.60 | 0.89 | 2.47 | 1.06 | 2.10 | 0.56 | 0.19 | 1.72 | 2.91 | 2.90 |
| 3.75 | 0 | 0.47 | 1.63 | 2.98 | 0.26 | 1.53 | 1.27 | 0.09 | 2.61 | 1.11 | 0.36 | 0.64 | 1.75 | 1.06 | 1.22 | 1.54 | 1.65 | 0.61 | 0.67 | 1.08 | 2.51 | 1.18 | 2.37 | 0.66 | 0.16 | 2.12 | 3.88 | 2.95 |
| 3.85 | 0 | 0.84 | 1.14 | 3.49 | 0.25 | 1.65 | 1.43 | 0.31 | 1.70 | 1.49 | 0.39 | 1.07 | 2.28 | 1.36 | 1.24 | 1.65 | 1.57 | 0.42 | 0.60 | 0.90 | 1.85 | 1.15 | 2.17 | 0.54 | 0.12 | 2.19 | 3.38 | 2.59 |
| 3.95 | 0.07 | 1.15 | 0.87 | 3.34 | 0.21 | 1.99 | 1.92 | 0.54 | 1.27 | 1.77 | 0.30 | 1.80 | 2.59 | 1.50 | 1.37 | 1.70 | 1.34 | 0.32 | 0.45 | 0.87 | 1.60 | 1.14 | 2.01 | 0.52 | 0.20 | 2.01 | 3.40 | 2.51 |
| 4.05 | 0.06 | 1.66 | 0.64 | 2.96 | 0.21 | 2.26 | 1.98 | 0.70 | 1.06 | 1.80 | 0.27 | 1.77 | 2.68 | 1.62 | 1.31 | 1.61 | 1.35 | 0.27 | 0.42 | 0.96 | 1.25 | 1.16 | 1.85 | 0.50 | 0.24 | 1.93 | 2.94 | 2.83 |
| 4.15 | 0.14 | 2.00 | 0.52 | 2.70 | 0.30 | 2.19 | 2.05 | 0.82 | 0.97 | 1.83 | 0.27 | 2.39 | 2.59 | 1.75 | 1.30 | 1.68 | 1.18 | 0.25 | 0.42 | 0.91 | 1.00 | 1.19 | 1.53 | 0.43 | 0.29 | 1.49 | 2.55 | 2.75 |
| 4.25 | 0.22 | 2.08 | 0.42 | 2.41 | 0.28 | 2.33 | 2.00 | 0.90 | 0.70 | 2.00 | 0.27 | 2.43 | 2.42 | 1.70 | 1.22 | 1.52 | 1.14 | 0.27 | 0.55 | 0.81 | 0.81 | 1.00 | 1.23 | 0.32 | 0.28 | 1.81 | 2.48 | 2.36 |
| 4.35 | 0.25 | 2.42 | 0.43 | 2.01 | 0.38 | 2.31 | 1.87 | 1.25 | 0.56 | 2.11 | 0.26 | 2.58 | 2.13 | 1.86 | 1.12 | 1.39 | 0.98 | 0.28 | 0.30 | 0.69 | 0.68 | 0.90 | 1.00 | 0.34 | 0.44 | 1.11 | 2.39 | 2.38 |
| 4.45 | 0.29 | 2.50 | 0.28 | 1.70 | 0.43 | 1.93 | 1.94 | 1.53 | 0.51 | 1.82 | 0.30 | 2.33 | 1.86 | 2.35 | 1.10 | 1.23 | 0.92 | 0.26 | 0.39 | 0.65 | 0.58 | 0.81 | 1.02 | 0.33 | 0.60 | 0.48 | 2.13 | 1.71 |
| 4.55 | 0.37 | 2.33 | 0.38 | 1.42 | 0.48 | 1.82 | 2.00 | 1.48 | 0.42 | 1.58 | 0.30 | 2.51 | 1.58 | 2.66 | 0.95 | 1.13 | 0.79 | 0.26 | 0.58 | 0.51 | 0.50 | 0.65 | 0.82 | 0.32 | 0.66 | 0.35 | 2.04 | 1.57 |
| 4.65 | 0.55 | 2.29 | 0.39 | 1.34 | 0.53 | 1.50 | 1.98 | 1.79 | 0.35 | 1.40 | 0.34 | 2.21 | 1.44 | 1.94 | 0.85 | 1.02 | 0.74 | 0.26 | 0.67 | 0.50 | 0.45 | 0.53 | 0.73 | 0.39 | 0.95 | 0.32 | 2.04 | 1.24 |
| 4.75 | 0.63 | 2.32 | 0.38 | 1.28 | 0.63 | 1.24 | 2.12 | 1.38 | 0.36 | 1.43 | 0.37 | 2.07 | 1.08 | 1.41 | 0.82 | 0.93 | 0.74 | 0.31 | 0.52 | 0.56 | 0.43 | 0.51 | 0.81 | 0.53 | 1.06 | 0.05 | 1.55 | 1.13 |
| 4.85 | 0.67 | 2.29 | 0.40 | 1.27 | 0.72 | 0.73 | 2.00 | 1.30 | 0.36 | 1.26 | 0.36 | 1.53 | 1.01 | 1.22 | 0.82 | 0.90 | 0.70 | 0.38 | 0.77 | 0.64 | 0.49 | 0.50 | 0.87 | 0.58 | 1.20 | 0.02 | 1.16 | 1.28 |
| 4.95 | 0.52 | 2.00 | 0.42 | 1.30 | 0.84 | 0.86 | 1.77 | 1.15 | 0.33 | 1.23 | 0.48 | 1.44 | 0.79 | 1.11 | 0.80 | 0.86 | 0.66 | 0.44 | 0.77 | 0.65 | 0.47 | 0.39 | 0.92 | 0.78 | 1.35 | 0.02 | 1.15 | 1.01 |
| 5.05 | 0.73 | 1.95 | 0.44 | 1.29 | 1.00 | 0.72 | 1.58 | 0.91 | 0.35 | 1.23 | 0.55 | 1.12 | 0.71 | 0.97 | 0.78 | 0.78 | 0.65 | 0.55 | 0.80 | 0.78 | 0.52 | 0.37 | 0.97 | 1.14 | 1.50 | 0 | 0.81 | 1.05 |
| 5.15 | 0.75 | 1.83 | 0.47 | 1.28 | 1.18 | 0.70 | 1.08 | 0.71 | 0.44 | 1.27 | 0.66 | 0.94 | 0.60 | 0.91 | 0.79 | 0.84 | 0.67 | 0.56 | 1.07 | 0.86 | 0.51 | 0.28 | 0.99 | 1.07 | 1.53 | 0.02 | 0.56 | 1.36 |
| 5.25 | 1.10 | 1.71 | 0.56 | 1.17 | 1.28 | 0.52 | 0.89 | 0.81 | 0.50 | 1.14 | 0.81 | 0.72 | 0.70 | 0.87 | 0.87 | 0.92 | 0.66 | 0.61 | 1.09 | 0.86 | 0.51 | 0.25 | 0.88 | 1.23 | 1.56 | 0 | 0.50 | 1.06 |
| 5.35 | 1.12 | 1.60 | 0.54 | 1.02 | 1.36 | 0.67 | 0.68 | 0.76 | 0.52 | 1.05 | 0.98 | 0.79 | 0.67 | 0.78 | 0.88 | 0.97 | 0.77 | 0.73 | 1.05 | 1.06 | 0.67 | 0.24 | 0.73 | 1.27 | 1.51 | 0 | 0.49 | 1.06 |
| 5.45 | 1.44 | 1.37 | 0.64 | 0.80 | 1.46 | 0.64 | 0.59 | 0.85 | 0.58 | 1.29 | 1.19 | 0.57 | 0.59 | 0.71 | 0.95 | 1.12 | 0.73 | 0.85 | 1.26 | 1.21 | 0.79 | 0.25 | 0.68 | 1.35 | 1.31 | 0 | 0.49 | 0.66 |
| 5.55 | 1.38 | 1.17 | 0.66 | 0.65 | 1.47 | 0.62 | 0.52 | 0.58 | 0.70 | 1.13 | 1.31 | 0.56 | 0.61 | 0.72 | 0.93 | 1.17 | 0.84 | 0.94 | 1.05 | 1.21 | 0.81 | 0.34 | 0.65 | 1.34 | 1.25 | 0 | 0.54 | 0.70 |
| 5.65 | 1.72 | 0.96 | 0.66 | 0.59 | 1.46 | 0.68 | 0.49 | 0.83 | 0.69 | 1.07 | 1.41 | 0.68 | 0.75 | 0.71 | 0.91 | 1.26 | 0.98 | 1.04 | 1.14 | 1.22 | 0.85 | 0.42 | 0.55 | 1.09 | 1.12 | 0 | 0.43 | 0.48 |
| 5.75 | 1.69 | 0.72 | 0.69 | 0.48 | 1.34 | 0.66 | 0.69 | 0.91 | 0.71 | 0.86 | 1.41 | 0.67 | 0.76 | 0.73 | 1.03 | 1.32 | 1.07 | 1.19 | 1.02 | 1.31 | 0.94 | 0.45 | 0.58 | 1.06 | 1.08 | 0 | 0.50 | 0.50 |
| 5.85 | 1.66 | 0.66 | 0.66 | 0.42 | 1.26 | 0.82 | 0.65 | 0.93 | 0.75 | 0.88 | 1.48 | 0.73 | 0.77 | 0.74 | 1.01 | 1.38 | 1.15 | 1.27 | 1.05 | 1.26 | 0.94 | 0.63 | 0.58 | 0.91 | 1.00 | 0 | 0.47 | 0.30 |
| 5.95 | 1.65 | 0.51 | 0.71 | 0.37 | 1.20 | 0.81 | 0.78 | 0.64 | 0.75 | 0.82 | 1.40 | 0.80 | 0.73 | 0.81 | 1.02 | 1.25 | 1.17 | 1.28 | 0.96 | 1.24 | 0.97 | 0.96 | 0.59 | 0.88 | 1.07 | 0.01 | 0.49 | 0.29 |

At 550 K:

| r (Å) | Rb–Rb | Rb–Cs | Rb–Cl | Rb–Au | Rb–F | Rb–Tl | Rb–K | Cs–Cs | Cs–Cl | Cs–Au | Cs–F | Cs–Tl | Cs–K | Cl–Cl | Cl–Au | Cl–F | Cl–Tl | Cl–K | Au–Au | Au–F | Au–Tl | Au–K | F–F | F–Tl | F–K | Tl–Tl | Tl–K | K–K |
| --- | --- | --- | --- | --- | --- | --- | --- | --- | --- | --- | --- | --- | --- | --- | --- | --- | --- | --- | --- | --- | --- | --- | --- | --- | --- | --- | --- | --- |
| 2.05 | 0 | 0 | 0 | 0 | 0 | 0 | 0 | 0 | 0 | 0 | 0 | 0 | 0 | 0 | 0.02 | 0 | 0 | 0 | 0 | 0 | 0 | 0 | 0 | 0.12 | 0 | 0 | 0 | 0 |
| 2.15 | 0 | 0 | 0 | 0 | 0 | 0 | 0 | 0 | 0 | 0 | 0 | 0 | 0 | 0 | 2.76 | 0 | 0 | 0 | 0 | 0 | 0 | 0 | 0 | 2.42 | 0.06 | 0 | 0 | 0 |
| 2.25 | 0 | 0 | 0 | 0 | 0.02 | 0 | 0 | 0 | 0 | 0 | 0 | 0 | 0 | 0 | 15.33 | 0 | 0 | 0 | 0 | 0 | 0 | 0 | 0 | 9.24 | 0.78 | 0 | 0 | 0 |
| 2.35 | 0 | 0 | 0 | 0 | 0.32 | 0 | 0 | 0 | 0 | 0 | 0.01 | 0 | 0 | 0 | 9.85 | 0 | 0 | 0 | 0 | 0 | 0 | 0 | 0 | 12.08 | 4.95 | 0 | 0 | 0 |
| 2.45 | 0 | 0 | 0 | 0 | 1.53 | 0 | 0 | 0 | 0 | 0 | 0.09 | 0 | 0 | 0 | 1.31 | 0 | 0.01 | 0 | 0 | 0.01 | 0 | 0 | 0.01 | 9.18 | 10.88 | 0 | 0 | 0 |
| 2.55 | 0 | 0 | 0 | 0 | 3.74 | 0 | 0 | 0 | 0 | 0 | 0.74 | 0 | 0 | 0 | 0.04 | 0 | 0.03 | 0.01 | 0 | 0 | 0 | 0 | 0.08 | 5.91 | 12.76 | 0 | 0 | 0 |
| 2.65 | 0 | 0 | 0 | 0 | 4.51 | 0 | 0 | 0 | 0 | 0 | 2.57 | 0 | 0 | 0 | 0 | 0 | 0.21 | 0.07 | 0.08 | 0.02 | 0 | 0 | 0.36 | 2.88 | 10.88 | 0 | 0 | 0 |
| 2.75 | 0 | 0 | 0.04 | 0 | 4.46 | 0 | 0 | 0 | 0 | 0 | 4.38 | 0 | 0 | 0 | 0.01 | 0 | 0.49 | 0.38 | 0.20 | 0.03 | 0.08 | 0 | 0.92 | 1.65 | 8.40 | 0 | 0 | 0 |
| 2.85 | 0 | 0 | 0.28 | 0 | 3.28 | 0 | 0 | 0 | 0.01 | 0 | 4.83 | 0 | 0 | 0 | 0.05 | 0.01 | 0.91 | 1.37 | 0.84 | 0.07 | 0.52 | 0 | 1.27 | 0.96 | 5.12 | 0 | 0 | 0 |
| 2.95 | 0 | 0 | 1.35 | 0 | 1.85 | 0 | 0.01 | 0 | 0.08 | 0 | 4.93 | 0 | 0 | 0 | 0.05 | 0.07 | 1.13 | 2.52 | 1.38 | 0.12 | 0.94 | 0 | 1.90 | 0.70 | 3.40 | 0 | 0.02 | 0.03 |
| 3.05 | 0 | 0 | 2.84 | 0.10 | 1.40 | 0.01 | 0.05 | 0 | 0.54 | 0.01 | 3.19 | 0 | 0 | 0.02 | 0.15 | 0.13 | 1.48 | 3.29 | 1.52 | 0.19 | 1.33 | 0.09 | 2.15 | 0.54 | 2.08 | 0.15 | 0.03 | 0.15 |
| 3.15 | 0.02 | 0 | 4.12 | 0.20 | 0.82 | 0.02 | 0.07 | 0 | 1.59 | 0.03 | 2.56 | 0 | 0.01 | 0.06 | 0.23 | 0.26 | 1.73 | 3.33 | 1.31 | 0.29 | 2.05 | 0.13 | 2.48 | 0.42 | 1.09 | 0.16 | 0.14 | 0.36 |
| 3.25 | 0 | 0 | 4.72 | 0.54 | 0.71 | 0.08 | 0.07 | 0 | 2.97 | 0.12 | 1.84 | 0 | 0.05 | 0.10 | 0.38 | 0.45 | 1.81 | 2.85 | 1.34 | 0.38 | 1.91 | 0.26 | 2.48 | 0.41 | 0.72 | 0.39 | 0.38 | 1.11 |
| 3.35 | 0 | 0.01 | 4.32 | 0.97 | 0.40 | 0.19 | 0.30 | 0 | 3.68 | 0.38 | 1.28 | 0.04 | 0.23 | 0.26 | 0.54 | 0.64 | 1.75 | 2.27 | 0.82 | 0.48 | 2.07 | 0.44 | 2.57 | 0.47 | 0.62 | 0.98 | 0.73 | 1.69 |
| 3.45 | 0 | 0.04 | 3.70 | 1.37 | 0.39 | 0.31 | 0.58 | 0.05 | 4.12 | 0.76 | 0.81 | 0.10 | 0.52 | 0.41 | 0.71 | 0.81 | 1.70 | 1.62 | 0.75 | 0.71 | 2.06 | 0.60 | 2.43 | 0.54 | 0.52 | 1.04 | 1.22 | 2.47 |
| 3.55 | 0 | 0.14 | 2.89 | 1.80 | 0.29 | 0.70 | 0.91 | 0.04 | 3.52 | 1.02 | 0.94 | 0.24 | 0.69 | 0.63 | 0.95 | 1.05 | 1.76 | 1.14 | 0.77 | 0.68 | 2.36 | 0.78 | 2.51 | 0.52 | 0.35 | 1.57 | 2.16 | 3.08 |
| 3.65 | 0.03 | 0.27 | 2.33 | 2.26 | 0.24 | 0.92 | 0.99 | 0.16 | 3.03 | 1.20 | 0.56 | 0.36 | 1.12 | 0.83 | 1.07 | 1.24 | 1.56 | 1.11 | 0.80 | 0.89 | 2.00 | 0.94 | 2.58 | 0.49 | 0.23 | 1.57 | 2.75 | 3.25 |
| 3.75 | 0.14 | 0.37 | 1.81 | 2.78 | 0.26 | 1.37 | 1.26 | 0.17 | 2.37 | 1.36 | 0.44 | 0.76 | 1.70 | 1.03 | 1.04 | 1.40 | 1.45 | 0.60 | 0.76 | 0.76 | 2.20 | 1.12 | 2.05 | 0.53 | 0.26 | 2.11 | 3.11 | 3.70 |
| 3.85 | 0.01 | 0.80 | 1.34 | 2.82 | 0.29 | 1.63 | 1.42 | 0.56 | 1.99 | 1.54 | 0.40 | 0.96 | 2.07 | 1.27 | 1.22 | 1.58 | 1.44 | 0.53 | 0.77 | 0.86 | 1.84 | 1.17 | 1.96 | 0.51 | 0.25 | 1.75 | 3.84 | 3.12 |
| 3.95 | 0.04 | 1.05 | 1.02 | 2.78 | 0.24 | 1.92 | 1.83 | 0.51 | 1.55 | 1.76 | 0.45 | 1.12 | 2.35 | 1.41 | 1.08 | 1.60 | 1.34 | 0.39 | 0.60 | 0.88 | 1.75 | 1.02 | 1.75 | 0.43 | 0.29 | 2.13 | 3.56 | 3.01 |
| 4.05 | 0.12 | 1.56 | 0.84 | 2.64 | 0.25 | 2.08 | 2.01 | 0.64 | 1.28 | 1.77 | 0.28 | 1.92 | 2.64 | 1.56 | 1.09 | 1.60 | 1.13 | 0.33 | 0.53 | 0.83 | 1.38 | 1.29 | 1.59 | 0.40 | 0.19 | 1.88 | 3.34 | 2.37 |
| 4.15 | 0.14 | 1.92 | 0.65 | 2.33 | 0.31 | 2.12 | 1.94 | 1.04 | 0.85 | 1.80 | 0.29 | 2.00 | 2.33 | 1.57 | 1.20 | 1.64 | 1.17 | 0.33 | 0.59 | 0.87 | 1.24 | 1.13 | 1.52 | 0.44 | 0.27 | 1.71 | 2.56 | 2.45 |
| 4.25 | 0.21 | 1.96 | 0.57 | 2.53 | 0.32 | 1.96 | 1.81 | 1.19 | 0.80 | 1.86 | 0.32 | 2.20 | 2.21 | 1.56 | 1.24 | 1.56 | 1.08 | 0.29 | 0.42 | 0.77 | 1.11 | 0.88 | 1.37 | 0.48 | 0.38 | 1.50 | 2.32 | 2.24 |
| 4.35 | 0.36 | 1.93 | 0.55 | 2.09 | 0.34 | 2.07 | 2.01 | 1.25 | 0.69 | 2.04 | 0.36 | 2.07 | 2.00 | 1.72 | 1.11 | 1.45 | 0.98 | 0.26 | 0.40 | 0.71 | 0.90 | 0.96 | 1.14 | 0.32 | 0.36 | 1.27 | 2.18 | 2.24 |
| 4.45 | 0.41 | 2.22 | 0.44 | 1.90 | 0.34 | 2.09 | 1.73 | 1.28 | 0.62 | 1.71 | 0.39 | 2.12 | 1.97 | 2.22 | 1.06 | 1.32 | 0.87 | 0.25 | 0.38 | 0.76 | 0.75 | 0.81 | 1.14 | 0.49 | 0.52 | 0.89 | 2.08 | 1.75 |
| 4.55 | 0.40 | 2.32 | 0.44 | 1.53 | 0.42 | 1.86 | 1.89 | 1.17 | 0.55 | 1.65 | 0.30 | 2.15 | 1.56 | 2.60 | 1.00 | 1.26 | 0.83 | 0.31 | 0.55 | 0.66 | 0.62 | 0.65 | 0.91 | 0.46 | 0.65 | 0.52 | 1.96 | 1.67 |
| 4.65 | 0.49 | 2.47 | 0.38 | 1.56 | 0.45 | 1.66 | 1.78 | 1.41 | 0.54 | 1.43 | 0.39 | 2.17 | 1.31 | 1.97 | 0.93 | 1.13 | 0.82 | 0.31 | 0.53 | 0.74 | 0.51 | 0.63 | 0.84 | 0.49 | 0.77 | 0.45 | 1.90 | 1.27 |
| 4.75 | 0.52 | 2.36 | 0.45 | 1.44 | 0.49 | 1.29 | 1.82 | 1.20 | 0.43 | 1.49 | 0.35 | 1.79 | 1.24 | 1.43 | 0.85 | 1.07 | 0.76 | 0.34 | 0.69 | 0.68 | 0.56 | 0.57 | 0.91 | 0.57 | 0.90 | 0.29 | 1.55 | 1.28 |
| 4.85 | 0.76 | 2.34 | 0.48 | 1.33 | 0.55 | 1.21 | 1.55 | 1.29 | 0.45 | 1.23 | 0.42 | 1.67 | 0.95 | 1.24 | 0.93 | 0.99 | 0.68 | 0.34 | 0.68 | 0.71 | 0.56 | 0.53 | 0.84 | 0.70 | 1.19 | 0.21 | 1.33 | 1.17 |
| 4.95 | 0.72 | 2.35 | 0.53 | 1.26 | 0.78 | 1.02 | 1.57 | 1.03 | 0.42 | 1.30 | 0.54 | 1.37 | 0.79 | 1.13 | 0.81 | 0.95 | 0.72 | 0.45 | 0.74 | 0.70 | 0.47 | 0.42 | 0.77 | 0.87 | 1.25 | 0.14 | 0.94 | 1.30 |
| 5.05 | 0.74 | 2.22 | 0.53 | 1.24 | 0.77 | 0.89 | 1.52 | 0.91 | 0.40 | 1.27 | 0.57 | 1.23 | 0.87 | 1.09 | 0.88 | 0.87 | 0.68 | 0.49 | 0.91 | 0.74 | 0.45 | 0.38 | 0.91 | 0.94 | 1.31 | 0.06 | 0.98 | 1.35 |
| 5.15 | 0.89 | 1.99 | 0.52 | 1.26 | 0.88 | 0.86 | 1.45 | 0.79 | 0.50 | 1.29 | 0.77 | 1.13 | 0.74 | 0.97 | 0.81 | 0.89 | 0.71 | 0.57 | 0.87 | 0.85 | 0.55 | 0.41 | 0.92 | 1.13 | 1.51 | 0.08 | 0.71 | 1.16 |
| 5.25 | 0.94 | 1.72 | 0.53 | 1.13 | 1.09 | 0.75 | 1.01 | 0.82 | 0.48 | 1.18 | 0.78 | 0.92 | 0.68 | 0.95 | 0.92 | 0.93 | 0.81 | 0.66 | 0.89 | 0.91 | 0.59 | 0.32 | 0.87 | 1.14 | 1.54 | 0.08 | 0.56 | 1.14 |
| 5.35 | 1.17 | 1.49 | 0.59 | 1.12 | 1.24 | 0.63 | 0.88 | 0.86 | 0.50 | 1.09 | 0.91 | 0.86 | 0.74 | 0.83 | 0.95 | 1.01 | 0.75 | 0.70 | 0.93 | 1.03 | 0.55 | 0.40 | 0.83 | 1.19 | 1.39 | 0.04 | 0.56 | 0.91 |
| 5.45 | 1.38 | 1.34 | 0.58 | 0.90 | 1.24 | 0.66 | 0.81 | 0.86 | 0.58 | 1.07 | 0.94 | 0.77 | 0.66 | 0.77 | 0.95 | 1.06 | 0.81 | 0.83 | 1.17 | 1.14 | 0.73 | 0.32 | 0.79 | 1.20 | 1.39 | 0.02 | 0.51 | 0.79 |
| 5.55 | 1.26 | 1.17 | 0.61 | 0.84 | 1.36 | 0.64 | 0.69 | 0.78 | 0.57 | 1.11 | 1.18 | 0.63 | 0.88 | 0.75 | 0.99 | 1.10 | 0.92 | 0.90 | 1.04 | 1.13 | 0.76 | 0.36 | 0.62 | 1.11 | 1.46 | 0.02 | 0.37 | 0.72 |
| 5.65 | 1.50 | 0.92 | 0.62 | 0.79 | 1.31 | 0.63 | 0.63 | 0.73 | 0.65 | 0.96 | 1.25 | 0.86 | 0.82 | 0.76 | 1.04 | 1.14 | 0.96 | 1.07 | 1.08 | 1.13 | 0.83 | 0.50 | 0.60 | 1.03 | 1.17 | 0.03 | 0.44 | 0.66 |
| 5.75 | 1.61 | 0.86 | 0.67 | 0.56 | 1.39 | 0.67 | 0.59 | 0.72 | 0.69 | 0.89 | 1.36 | 0.87 | 0.81 | 0.79 | 1.04 | 1.22 | 1.02 | 1.14 | 0.91 | 1.16 | 0.86 | 0.47 | 0.62 | 1.12 | 1.22 | 0 | 0.55 | 0.39 |
| 5.85 | 1.40 | 0.70 | 0.68 | 0.55 | 1.33 | 0.82 | 0.71 | 0.64 | 0.74 | 0.76 | 1.42 | 0.99 | 0.67 | 0.78 | 1.04 | 1.23 | 1.06 | 1.21 | 1.05 | 1.30 | 0.95 | 0.68 | 0.59 | 0.99 | 1.07 | 0.03 | 0.51 | 0.43 |
| 5.95 | 1.52 | 0.61 | 0.73 | 0.45 | 1.27 | 0.84 | 0.83 | 0.63 | 0.82 | 0.81 | 1.55 | 0.97 | 0.80 | 0.77 | 1.09 | 1.20 | 1.12 | 1.27 | 0.91 | 1.20 | 0.89 | 0.78 | 0.57 | 1.05 | 1.00 | 0.04 | 0.53 | 0.43 |

At 625 K:

| r (Å) | Rb–Rb | Rb–Cs | Rb–Cl | Rb–Au | Rb–F | Rb–Tl | Rb–K | Cs–Cs | Cs–Cl | Cs–Au | Cs–F | Cs–Tl | Cs–K | Cl–Cl | Cl–Au | Cl–F | Cl–Tl | Cl–K | Au–Au | Au–F | Au–Tl | Au–K | F–F | F–Tl | F–K | Tl–Tl | Tl–K | K–K |
| --- | --- | --- | --- | --- | --- | --- | --- | --- | --- | --- | --- | --- | --- | --- | --- | --- | --- | --- | --- | --- | --- | --- | --- | --- | --- | --- | --- | --- |
| 2.05 | 0 | 0 | 0 | 0 | 0 | 0 | 0 | 0 | 0 | 0 | 0 | 0 | 0 | 0 | 0.07 | 0 | 0 | 0 | 0 | 0 | 0 | 0 | 0 | 0.22 | 0.02 | 0 | 0 | 0 |
| 2.15 | 0 | 0 | 0 | 0 | 0 | 0 | 0 | 0 | 0 | 0 | 0 | 0 | 0 | 0 | 3.09 | 0 | 0 | 0 | 0 | 0 | 0 | 0 | 0 | 2.75 | 0.08 | 0 | 0 | 0 |
| 2.25 | 0 | 0 | 0 | 0 | 0.01 | 0 | 0 | 0 | 0 | 0 | 0 | 0 | 0 | 0 | 16.00 | 0 | 0 | 0 | 0 | 0 | 0 | 0 | 0 | 9.61 | 1.10 | 0 | 0 | 0 |
| 2.35 | 0 | 0 | 0 | 0 | 0.29 | 0 | 0 | 0 | 0 | 0 | 0.04 | 0 | 0 | 0 | 9.32 | 0 | 0 | 0 | 0 | 0 | 0 | 0 | 0 | 12.64 | 5.38 | 0 | 0 | 0 |
| 2.45 | 0 | 0 | 0 | 0 | 1.85 | 0 | 0 | 0 | 0 | 0 | 0.26 | 0 | 0 | 0 | 1.46 | 0 | 0 | 0 | 0 | 0 | 0 | 0 | 0 | 9.69 | 10.71 | 0 | 0 | 0 |
| 2.55 | 0 | 0 | 0 | 0 | 3.78 | 0 | 0 | 0 | 0 | 0 | 0.91 | 0 | 0 | 0 | 0.11 | 0 | 0.05 | 0.01 | 0 | 0.01 | 0 | 0 | 0.12 | 5.24 | 13.08 | 0 | 0 | 0 |
| 2.65 | 0 | 0 | 0 | 0 | 4.68 | 0 | 0 | 0 | 0 | 0 | 2.28 | 0 | 0 | 0 | 0.01 | 0 | 0.16 | 0.08 | 0.08 | 0.02 | 0.02 | 0 | 0.33 | 2.74 | 10.54 | 0 | 0 | 0 |
| 2.75 | 0 | 0 | 0.06 | 0 | 4.02 | 0 | 0 | 0 | 0 | 0 | 4.12 | 0 | 0 | 0 | 0.02 | 0 | 0.49 | 0.46 | 0.44 | 0.05 | 0.09 | 0 | 0.79 | 1.86 | 7.83 | 0 | 0 | 0 |
| 2.85 | 0 | 0 | 0.33 | 0 | 3.30 | 0 | 0 | 0 | 0.02 | 0 | 4.44 | 0 | 0 | 0 | 0.02 | 0.03 | 0.88 | 1.21 | 0.89 | 0.11 | 0.33 | 0 | 1.47 | 1.03 | 5.38 | 0 | 0 | 0.07 |
| 2.95 | 0 | 0 | 1.30 | 0 | 2.16 | 0 | 0 | 0 | 0.16 | 0 | 4.16 | 0 | 0 | 0 | 0.10 | 0.09 | 1.30 | 2.41 | 1.12 | 0.08 | 0.59 | 0.03 | 2.14 | 0.65 | 3.23 | 0 | 0 | 0 |
| 3.05 | 0 | 0 | 2.75 | 0.04 | 1.31 | 0 | 0.03 | 0 | 0.59 | 0.01 | 3.24 | 0 | 0 | 0.02 | 0.13 | 0.17 | 1.34 | 3.08 | 1.37 | 0.20 | 1.25 | 0.05 | 2.44 | 0.58 | 2.39 | 0.12 | 0.02 | 0.21 |
| 3.15 | 0 | 0 | 3.89 | 0.22 | 0.93 | 0 | 0.11 | 0 | 1.75 | 0.07 | 2.53 | 0 | 0 | 0.04 | 0.22 | 0.25 | 1.66 | 3.04 | 1.30 | 0.26 | 1.85 | 0.13 | 2.59 | 0.53 | 1.45 | 0.14 | 0.01 | 0.48 |
| 3.25 | 0 | 0.01 | 4.53 | 0.50 | 0.58 | 0.04 | 0.18 | 0 | 2.80 | 0.24 | 1.91 | 0.01 | 0.04 | 0.09 | 0.41 | 0.40 | 1.79 | 2.70 | 1.35 | 0.28 | 1.85 | 0.22 | 2.63 | 0.46 | 1.15 | 0.67 | 0.28 | 1.14 |
| 3.35 | 0 | 0 | 4.29 | 0.88 | 0.43 | 0.08 | 0.38 | 0 | 3.63 | 0.37 | 1.42 | 0.05 | 0.14 | 0.25 | 0.55 | 0.63 | 1.70 | 2.15 | 1.12 | 0.42 | 2.29 | 0.25 | 2.51 | 0.46 | 0.65 | 0.82 | 0.52 | 1.65 |
| 3.45 | 0.02 | 0.10 | 3.82 | 1.37 | 0.37 | 0.24 | 0.37 | 0 | 4.08 | 0.71 | 1.04 | 0.11 | 0.39 | 0.37 | 0.71 | 0.84 | 1.56 | 1.75 | 1.06 | 0.56 | 2.28 | 0.55 | 2.41 | 0.37 | 0.49 | 1.07 | 0.94 | 2.67 |
| 3.55 | 0.02 | 0.07 | 2.96 | 1.76 | 0.31 | 0.47 | 0.88 | 0.07 | 3.60 | 0.99 | 0.71 | 0.31 | 0.65 | 0.52 | 0.82 | 1.08 | 1.72 | 1.29 | 0.79 | 0.64 | 2.28 | 0.70 | 2.40 | 0.36 | 0.36 | 1.47 | 1.90 | 2.86 |
| 3.65 | 0.01 | 0.22 | 2.18 | 2.08 | 0.20 | 0.76 | 0.78 | 0.10 | 2.95 | 1.17 | 0.56 | 0.35 | 1.09 | 0.82 | 0.85 | 1.17 | 1.53 | 1.04 | 0.93 | 0.69 | 2.19 | 0.77 | 2.23 | 0.45 | 0.35 | 1.86 | 2.46 | 3.41 |
| 3.75 | 0.12 | 0.53 | 1.90 | 2.40 | 0.28 | 0.95 | 1.22 | 0.24 | 2.45 | 1.21 | 0.42 | 0.86 | 1.54 | 0.97 | 1.11 | 1.39 | 1.47 | 0.73 | 0.50 | 0.74 | 2.11 | 1.05 | 1.94 | 0.38 | 0.26 | 2.18 | 3.18 | 3.11 |
| 3.85 | 0.12 | 0.69 | 1.39 | 2.55 | 0.22 | 1.42 | 1.51 | 0.40 | 2.11 | 1.68 | 0.39 | 1.06 | 2.20 | 1.15 | 1.14 | 1.58 | 1.34 | 0.70 | 0.74 | 0.87 | 1.77 | 0.89 | 2.22 | 0.49 | 0.25 | 1.94 | 3.42 | 3.17 |
| 3.95 | 0.08 | 0.92 | 1.21 | 2.87 | 0.22 | 1.74 | 1.83 | 0.54 | 1.57 | 1.80 | 0.34 | 1.59 | 2.17 | 1.33 | 1.09 | 1.70 | 1.34 | 0.47 | 0.54 | 0.87 | 1.94 | 1.04 | 1.81 | 0.46 | 0.28 | 1.98 | 3.46 | 2.91 |
| 4.05 | 0.17 | 1.44 | 0.83 | 2.83 | 0.27 | 1.97 | 1.88 | 0.53 | 1.20 | 1.87 | 0.39 | 1.78 | 2.43 | 1.29 | 1.18 | 1.61 | 1.17 | 0.42 | 0.41 | 0.94 | 1.55 | 1.15 | 1.72 | 0.44 | 0.29 | 1.56 | 3.32 | 2.73 |
| 4.15 | 0.18 | 1.60 | 0.74 | 2.44 | 0.29 | 2.10 | 1.79 | 0.83 | 1.03 | 1.88 | 0.40 | 2.01 | 2.58 | 1.56 | 1.16 | 1.70 | 1.15 | 0.37 | 0.50 | 0.81 | 1.20 | 1.09 | 1.64 | 0.51 | 0.40 | 1.51 | 3.07 | 2.83 |
| 4.25 | 0.21 | 1.83 | 0.64 | 2.32 | 0.34 | 2.26 | 1.98 | 1.12 | 0.81 | 1.94 | 0.38 | 1.96 | 2.24 | 1.55 | 1.13 | 1.42 | 1.00 | 0.35 | 0.38 | 0.81 | 1.04 | 0.96 | 1.34 | 0.44 | 0.37 | 1.46 | 2.34 | 2.40 |
| 4.35 | 0.27 | 2.15 | 0.54 | 2.25 | 0.31 | 1.99 | 1.90 | 1.07 | 0.71 | 1.84 | 0.37 | 2.03 | 1.96 | 1.70 | 1.13 | 1.44 | 1.01 | 0.37 | 0.44 | 0.82 | 0.95 | 1.01 | 1.11 | 0.41 | 0.59 | 1.08 | 2.48 | 2.10 |
| 4.45 | 0.27 | 2.07 | 0.49 | 2.07 | 0.31 | 2.17 | 1.76 | 1.48 | 0.62 | 1.67 | 0.40 | 2.14 | 1.83 | 2.35 | 0.97 | 1.37 | 1.00 | 0.34 | 0.43 | 0.88 | 0.88 | 0.74 | 0.93 | 0.49 | 0.49 | 0.80 | 2.18 | 2.14 |
| 4.55 | 0.42 | 2.57 | 0.44 | 1.71 | 0.43 | 1.89 | 2.01 | 1.05 | 0.53 | 1.69 | 0.34 | 2.05 | 1.56 | 2.53 | 1.00 | 1.22 | 0.94 | 0.34 | 0.42 | 0.75 | 0.70 | 0.66 | 0.99 | 0.53 | 0.69 | 0.74 | 2.27 | 1.72 |
| 4.65 | 0.48 | 2.35 | 0.46 | 1.67 | 0.54 | 1.65 | 1.89 | 1.08 | 0.55 | 1.49 | 0.32 | 1.84 | 1.32 | 2.00 | 0.99 | 1.14 | 0.85 | 0.36 | 0.52 | 0.76 | 0.58 | 0.73 | 0.91 | 0.49 | 0.70 | 0.65 | 1.92 | 1.72 |
| 4.75 | 0.73 | 2.23 | 0.48 | 1.46 | 0.51 | 1.48 | 1.67 | 1.33 | 0.47 | 1.26 | 0.42 | 2.09 | 1.22 | 1.52 | 0.92 | 1.09 | 0.80 | 0.37 | 0.67 | 0.71 | 0.54 | 0.48 | 0.81 | 0.73 | 1.05 | 0.49 | 1.70 | 1.46 |
| 4.85 | 0.55 | 2.27 | 0.44 | 1.51 | 0.63 | 1.18 | 1.84 | 1.29 | 0.39 | 1.37 | 0.44 | 1.67 | 1.04 | 1.36 | 0.88 | 0.96 | 0.78 | 0.42 | 0.61 | 0.73 | 0.59 | 0.56 | 0.98 | 0.73 | 1.01 | 0.28 | 1.28 | 1.22 |
| 4.95 | 0.81 | 2.21 | 0.47 | 1.47 | 0.56 | 0.99 | 1.60 | 1.25 | 0.47 | 1.36 | 0.50 | 1.43 | 0.84 | 1.24 | 0.91 | 0.92 | 0.71 | 0.49 | 0.67 | 0.79 | 0.54 | 0.56 | 0.77 | 0.84 | 1.29 | 0.16 | 1.13 | 1.08 |
| 5.05 | 0.84 | 2.28 | 0.46 | 1.30 | 0.80 | 0.94 | 1.46 | 0.85 | 0.42 | 1.43 | 0.51 | 1.21 | 0.94 | 1.08 | 0.83 | 0.90 | 0.73 | 0.52 | 0.78 | 0.77 | 0.50 | 0.40 | 1.04 | 0.98 | 1.25 | 0.07 | 0.87 | 1.28 |
| 5.15 | 0.86 | 2.08 | 0.53 | 1.24 | 0.80 | 0.90 | 1.26 | 0.95 | 0.48 | 1.09 | 0.62 | 1.40 | 0.73 | 1.01 | 0.86 | 0.89 | 0.71 | 0.52 | 0.90 | 0.90 | 0.58 | 0.37 | 0.89 | 1.05 | 1.38 | 0.10 | 0.78 | 1.19 |
| 5.25 | 1.02 | 1.74 | 0.51 | 1.15 | 1.13 | 0.76 | 1.13 | 0.82 | 0.49 | 1.15 | 0.73 | 0.98 | 0.73 | 0.94 | 0.96 | 0.92 | 0.72 | 0.66 | 0.90 | 0.98 | 0.60 | 0.43 | 0.78 | 1.12 | 1.29 | 0.04 | 0.65 | 1.06 |
| 5.35 | 1.11 | 1.61 | 0.55 | 1.00 | 1.17 | 0.85 | 0.92 | 0.83 | 0.54 | 1.12 | 0.83 | 0.96 | 0.66 | 0.92 | 0.91 | 0.96 | 0.77 | 0.65 | 1.00 | 0.93 | 0.60 | 0.39 | 0.75 | 1.13 | 1.48 | 0.04 | 0.64 | 1.00 |
| 5.45 | 1.02 | 1.46 | 0.62 | 1.05 | 1.16 | 0.67 | 0.93 | 0.76 | 0.55 | 1.19 | 0.96 | 0.84 | 0.67 | 0.83 | 0.95 | 1.11 | 0.81 | 0.78 | 1.07 | 1.11 | 0.67 | 0.36 | 0.70 | 1.23 | 1.47 | 0.03 | 0.60 | 0.86 |
| 5.55 | 1.25 | 1.27 | 0.59 | 0.78 | 1.41 | 0.71 | 0.78 | 0.78 | 0.61 | 1.00 | 1.07 | 0.84 | 0.67 | 0.78 | 1.01 | 1.05 | 0.85 | 0.88 | 1.04 | 1.25 | 0.67 | 0.55 | 0.71 | 1.18 | 1.34 | 0.02 | 0.45 | 0.56 |
| 5.65 | 1.33 | 1.07 | 0.62 | 0.63 | 1.33 | 0.67 | 0.70 | 0.74 | 0.64 | 0.98 | 1.24 | 0.85 | 0.77 | 0.79 | 1.03 | 1.10 | 0.94 | 0.96 | 1.01 | 1.16 | 0.84 | 0.47 | 0.65 | 1.15 | 1.17 | 0 | 0.47 | 0.49 |
| 5.75 | 1.41 | 0.93 | 0.67 | 0.58 | 1.31 | 0.78 | 0.65 | 0.84 | 0.66 | 0.86 | 1.27 | 0.77 | 0.74 | 0.72 | 1.02 | 1.16 | 0.99 | 1.07 | 0.99 | 1.21 | 0.89 | 0.51 | 0.52 | 1.09 | 1.14 | 0.02 | 0.48 | 0.42 |
| 5.85 | 1.44 | 0.93 | 0.71 | 0.59 | 1.27 | 0.82 | 0.74 | 0.72 | 0.72 | 0.86 | 1.31 | 0.78 | 0.80 | 0.80 | 1.02 | 1.19 | 1.08 | 1.19 | 0.96 | 1.20 | 0.81 | 0.64 | 0.61 | 1.00 | 1.15 | 0.02 | 0.48 | 0.49 |
| 5.95 | 1.35 | 0.70 | 0.71 | 0.46 | 1.38 | 0.80 | 0.72 | 0.72 | 0.78 | 0.76 | 1.40 | 0.81 | 0.72 | 0.76 | 1.02 | 1.15 | 1.11 | 1.19 | 0.99 | 1.19 | 0.88 | 0.85 | 0.51 | 0.96 | 1.11 | 0.03 | 0.45 | 0.38 |

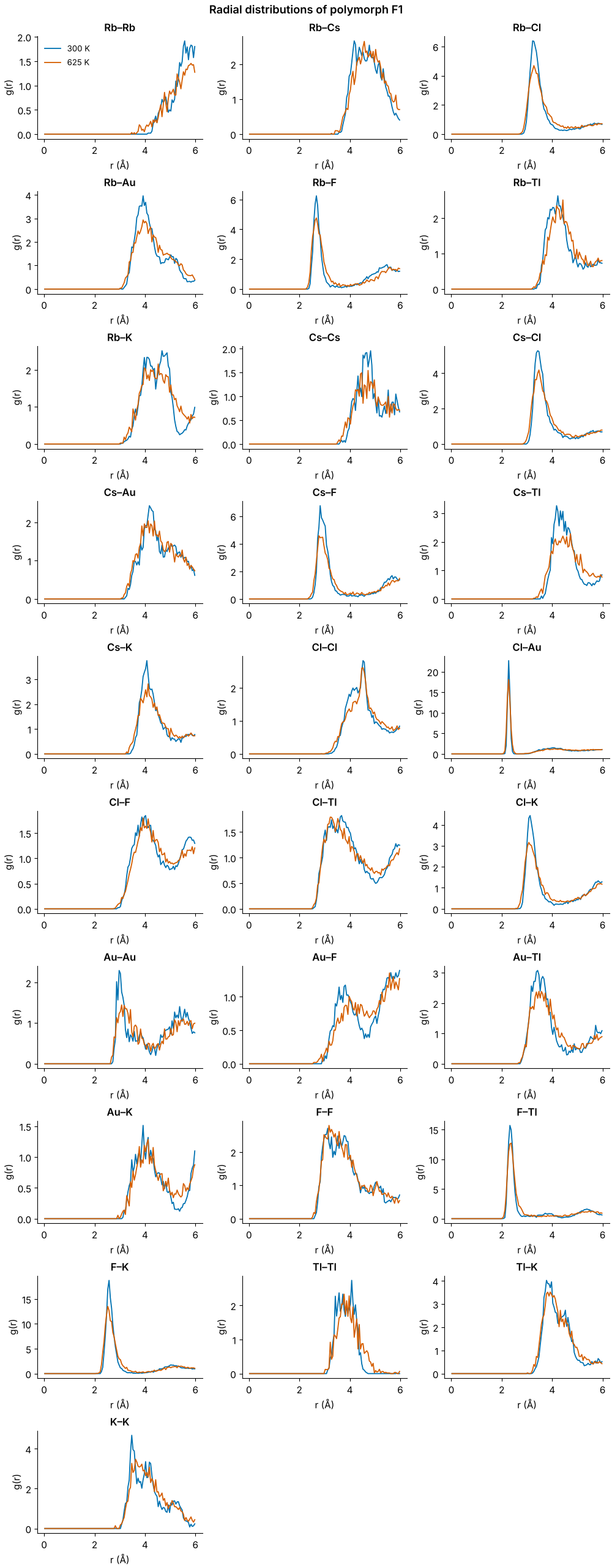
The radial distribution of each pair of elements in polymorph F1, at 300 and 625 K.

The number of neighbours is the integral of 4πr²ρ g(r) out to the minimum after the first peak, on the finer steps. A peak under 0.8 doesn't count, and a pair is left out unless g(r), smoothed, then falls to under 1 and under 0.6 of the peak within the range gathered.

| T (K) | Pair | Peak (Å) | Height | Minimum (Å) | Of the second round the first | Of the first round the second |
| --- | --- | --- | --- | --- | --- | --- |
| 300 | Rb–Cl | 3.23 | 6.4 | 4.55 | 5.63 | 1.88 |
| 375 | Rb–Cl | 3.23 | 5.8 | 4.55 | 5.61 | 1.87 |
| 450 | Rb–Cl | 3.28 | 5.5 | 4.50 | 5.48 | 1.83 |
| 550 | Rb–Cl | 3.28 | 4.8 | 4.65 | 5.50 | 1.83 |
| 625 | Rb–Cl | 3.28 | 4.7 | 4.60 | 5.36 | 1.79 |
| 300 | Rb–Au | 3.93 | 4.0 | 5.85 | 3.67 | 3.67 |
| 300 | Rb–F | 2.68 | 6.2 | 3.70 | 1.10 | 0.73 |
| 375 | Rb–F | 2.68 | 5.8 | 3.65 | 1.11 | 0.74 |
| 450 | Rb–F | 2.62 | 5.5 | 3.60 | 1.13 | 0.75 |
| 550 | Rb–F | 2.68 | 4.7 | 4.00 | 1.31 | 0.87 |
| 625 | Rb–F | 2.68 | 4.8 | 3.90 | 1.26 | 0.84 |
| 300 | Rb–Tl | 4.23 | 2.6 | 5.25 | 1.81 | 2.17 |
| 375 | Rb–Tl | 4.08 | 2.4 | 5.30 | 1.84 | 2.21 |
| 450 | Rb–Tl | 4.17 | 2.4 | 5.30 | 1.83 | 2.20 |
| 550 | Rb–Tl | 4.17 | 2.2 | 5.65 | 2.10 | 2.52 |
| 625 | Rb–Tl | 4.17 | 2.3 | 5.60 | 2.01 | 2.42 |
| 375 | Rb–K | 4.17 | 2.4 | 5.50 | 2.37 | 2.84 |
| 450 | Rb–K | 4.12 | 2.2 | 5.60 | 2.43 | 2.91 |
| 550 | Rb–K | 4.08 | 2.1 | 5.75 | 2.45 | 2.94 |
| 625 | Rb–K | 4.53 | 2.2 | 5.80 | 2.47 | 2.96 |
| 300 | Cs–Cs | 4.67 | 1.9 | 5.30 | 1.29 | 1.29 |
| 375 | Cs–Cs | 4.67 | 1.8 | 5.35 | 1.32 | 1.32 |
| 450 | Cs–Cs | 4.62 | 1.9 | 5.60 | 1.51 | 1.51 |
| 300 | Cs–Cl | 3.43 | 5.3 | 4.75 | 5.65 | 1.57 |
| 375 | Cs–Cl | 3.43 | 5.3 | 4.85 | 5.74 | 1.60 |
| 450 | Cs–Cl | 3.43 | 4.7 | 4.95 | 5.81 | 1.61 |
| 550 | Cs–Cl | 3.48 | 4.2 | 5.05 | 5.88 | 1.63 |
| 625 | Cs–Cl | 3.48 | 4.2 | 4.90 | 5.60 | 1.56 |
| 300 | Cs–F | 2.83 | 6.7 | 4.30 | 1.99 | 1.10 |
| 375 | Cs–F | 2.88 | 5.8 | 4.10 | 1.89 | 1.05 |
| 450 | Cs–F | 2.88 | 5.3 | 4.35 | 1.97 | 1.09 |
| 550 | Cs–F | 2.83 | 5.2 | 4.15 | 1.85 | 1.03 |
| 625 | Cs–F | 2.78 | 4.6 | 4.65 | 1.98 | 1.10 |
| 300 | Cs–Tl | 4.17 | 3.3 | 5.60 | 2.36 | 2.36 |
| 375 | Cs–Tl | 4.17 | 3.0 | 5.45 | 2.24 | 2.24 |
| 450 | Cs–Tl | 4.38 | 2.7 | 5.55 | 2.28 | 2.28 |
| 550 | Cs–Tl | 4.28 | 2.3 | 5.55 | 2.14 | 2.14 |
| 625 | Cs–Tl | 4.42 | 2.2 | 5.80 | 2.39 | 2.39 |
| 300 | Cs–K | 4.08 | 3.7 | 5.25 | 1.96 | 1.96 |
| 375 | Cs–K | 4.12 | 3.6 | 5.30 | 1.97 | 1.97 |
| 450 | Cs–K | 4.08 | 2.7 | 5.50 | 2.09 | 2.09 |
| 550 | Cs–K | 4.03 | 2.8 | 5.30 | 1.87 | 1.87 |
| 625 | Cs–K | 4.12 | 2.8 | 5.45 | 1.92 | 1.92 |
| 300 | Cl–Cl | 4.53 | 2.8 | 5.70 | 8.21 | 8.21 |
| 375 | Cl–Cl | 4.53 | 2.8 | 5.70 | 8.17 | 8.17 |
| 450 | Cl–Cl | 4.53 | 2.7 | 5.50 | 7.47 | 7.47 |
| 550 | Cl–Cl | 4.58 | 2.6 | 5.60 | 7.54 | 7.54 |
| 625 | Cl–Cl | 4.53 | 2.6 | 5.75 | 7.87 | 7.87 |
| 300 | Cl–Au | 2.27 | 22.7 | 2.65 | 0.67 | 2.00 |
| 375 | Cl–Au | 2.27 | 20.9 | 2.70 | 0.67 | 2.00 |
| 450 | Cl–Au | 2.27 | 19.0 | 2.70 | 0.67 | 2.00 |
| 550 | Cl–Au | 2.27 | 17.7 | 2.70 | 0.67 | 2.00 |
| 625 | Cl–Au | 2.27 | 18.1 | 2.70 | 0.67 | 2.00 |
| 300 | Cl–F | 4.03 | 1.8 | 5.05 | 2.66 | 5.31 |
| 375 | Cl–F | 4.03 | 1.8 | 5.00 | 2.55 | 5.09 |
| 450 | Cl–F | 3.98 | 1.8 | 5.10 | 2.69 | 5.38 |
| 550 | Cl–F | 4.03 | 1.7 | 5.10 | 2.64 | 5.28 |
| 625 | Cl–F | 3.93 | 1.8 | 5.15 | 2.65 | 5.30 |
| 300 | Cl–Tl | 3.28 | 1.7 | 5.05 | 1.55 | 5.58 |
| 375 | Cl–Tl | 3.53 | 1.9 | 5.10 | 1.57 | 5.65 |
| 450 | Cl–Tl | 3.62 | 1.8 | 5.05 | 1.53 | 5.52 |
| 550 | Cl–Tl | 3.28 | 1.8 | 5.10 | 1.51 | 5.43 |
| 625 | Cl–Tl | 3.23 | 1.8 | 5.20 | 1.55 | 5.59 |
| 300 | Cl–K | 3.12 | 4.4 | 4.15 | 0.88 | 3.17 |
| 375 | Cl–K | 3.08 | 4.1 | 4.30 | 0.90 | 3.25 |
| 450 | Cl–K | 3.08 | 3.8 | 4.20 | 0.88 | 3.16 |
| 550 | Cl–K | 3.12 | 3.4 | 4.40 | 0.90 | 3.24 |
| 625 | Cl–K | 3.08 | 3.2 | 4.50 | 0.92 | 3.30 |
| 300 | Au–Au | 2.98 | 2.3 | 4.25 | 0.67 | 0.67 |
| 375 | Au–Au | 2.98 | 2.2 | 4.25 | 0.67 | 0.67 |
| 450 | Au–Au | 2.98 | 2.0 | 4.40 | 0.72 | 0.72 |
| 550 | Au–Au | 2.98 | 1.6 | 4.35 | 0.71 | 0.71 |
| 625 | Au–Au | 3.08 | 1.4 | 4.25 | 0.65 | 0.65 |
| 300 | Au–F | 3.83 | 1.2 | 4.70 | 1.25 | 0.83 |
| 375 | Au–F | 3.93 | 1.2 | 4.80 | 1.32 | 0.88 |
| 450 | Au–F | 3.78 | 1.2 | 4.65 | 1.20 | 0.80 |
| 300 | Au–Tl | 3.43 | 3.1 | 4.65 | 1.41 | 1.69 |
| 375 | Au–Tl | 3.43 | 3.0 | 4.70 | 1.43 | 1.72 |
| 450 | Au–Tl | 3.38 | 2.7 | 4.80 | 1.45 | 1.74 |
| 550 | Au–Tl | 3.53 | 2.8 | 5.00 | 1.50 | 1.80 |
| 625 | Au–Tl | 3.48 | 2.4 | 5.05 | 1.52 | 1.82 |
| 300 | Au–K | 3.93 | 1.5 | 5.35 | 1.00 | 1.20 |
| 375 | Au–K | 3.88 | 1.2 | 5.35 | 1.00 | 1.19 |
| 450 | Au–K | 3.73 | 1.3 | 5.30 | 0.98 | 1.18 |
| 550 | Au–K | 4.03 | 1.4 | 5.50 | 1.06 | 1.27 |
| 625 | Au–K | 4.12 | 1.3 | 5.15 | 0.88 | 1.06 |
| 375 | F–F | 3.08 | 2.7 | 5.50 | 4.41 | 4.41 |
| 450 | F–F | 3.03 | 2.7 | 5.60 | 4.50 | 4.50 |
| 625 | F–F | 3.18 | 2.8 | 5.80 | 4.57 | 4.57 |
| 300 | F–Tl | 2.33 | 15.7 | 3.35 | 1.00 | 1.80 |
| 375 | F–Tl | 2.33 | 15.1 | 3.10 | 0.96 | 1.74 |
| 450 | F–Tl | 2.38 | 13.8 | 3.10 | 0.97 | 1.75 |
| 550 | F–Tl | 2.38 | 12.1 | 4.05 | 1.19 | 2.15 |
| 625 | F–Tl | 2.38 | 12.7 | 3.55 | 1.06 | 1.91 |
| 300 | F–K | 2.58 | 18.7 | 3.65 | 1.67 | 3.00 |
| 375 | F–K | 2.53 | 15.3 | 3.80 | 1.68 | 3.02 |
| 450 | F–K | 2.58 | 14.5 | 3.85 | 1.68 | 3.02 |
| 550 | F–K | 2.58 | 12.9 | 4.10 | 1.69 | 3.04 |
| 625 | F–K | 2.53 | 13.5 | 3.80 | 1.65 | 2.97 |
| 375 | Tl–Tl | 3.58 | 2.5 | 4.90 | 1.20 | 1.20 |
| 450 | Tl–Tl | 3.83 | 2.2 | 5.30 | 1.20 | 1.20 |
| 550 | Tl–Tl | 3.78 | 2.3 | 5.75 | 1.21 | 1.21 |
| 625 | Tl–Tl | 3.78 | 2.3 | 5.70 | 1.20 | 1.20 |
| 300 | Tl–K | 3.78 | 4.0 | 5.35 | 2.61 | 2.61 |
| 375 | Tl–K | 3.93 | 4.2 | 5.45 | 2.66 | 2.66 |
| 450 | Tl–K | 3.78 | 4.4 | 5.75 | 2.83 | 2.83 |
| 550 | Tl–K | 3.83 | 4.0 | 5.60 | 2.70 | 2.70 |
| 625 | Tl–K | 3.93 | 3.5 | 5.65 | 2.73 | 2.73 |
| 375 | K–K | 3.68 | 3.8 | 4.95 | 2.36 | 2.36 |

### Vibrational spectra

Each element's spectrum is the power of the Fourier transform of its velocities, in overlapping windows of 4 ps, with the frequencies corrected for the time step. For comparison the 1296 harmonic modes of the same box were found at 0 K by finite displacements, up to 10.9 THz, and none is imaginary beyond 0.3i THz. The difference between the two is from expansion and anharmonic motion.

The spectrum of Rb in 1/THz, smoothed by a Gaussian of σ = 0.15 THz, up to 12.4 THz and without the empty rows:

| THz | Harmonic | 300 K | 375 K | 450 K | 550 K | 625 K |
| --- | --- | --- | --- | --- | --- | --- |
| 0.12 | 0.017 | 0.025 | 0.030 | 0.038 | 0.054 | 0.050 |
| 0.38 | 0.074 | 0.085 | 0.087 | 0.101 | 0.122 | 0.131 |
| 0.62 | 0.142 | 0.163 | 0.163 | 0.177 | 0.205 | 0.233 |
| 0.88 | 0.184 | 0.234 | 0.247 | 0.259 | 0.288 | 0.328 |
| 1.12 | 0.233 | 0.320 | 0.346 | 0.352 | 0.372 | 0.402 |
| 1.38 | 0.367 | 0.419 | 0.438 | 0.435 | 0.437 | 0.447 |
| 1.62 | 0.504 | 0.462 | 0.466 | 0.466 | 0.452 | 0.453 |
| 1.88 | 0.462 | 0.432 | 0.429 | 0.425 | 0.416 | 0.405 |
| 2.12 | 0.406 | 0.371 | 0.365 | 0.351 | 0.358 | 0.335 |
| 2.38 | 0.296 | 0.305 | 0.300 | 0.292 | 0.286 | 0.269 |
| 2.62 | 0.247 | 0.252 | 0.241 | 0.240 | 0.210 | 0.201 |
| 2.88 | 0.230 | 0.203 | 0.187 | 0.180 | 0.154 | 0.142 |
| 3.12 | 0.189 | 0.148 | 0.141 | 0.130 | 0.119 | 0.106 |
| 3.38 | 0.132 | 0.107 | 0.105 | 0.098 | 0.095 | 0.084 |
| 3.62 | 0.100 | 0.085 | 0.082 | 0.079 | 0.078 | 0.070 |
| 3.88 | 0.073 | 0.075 | 0.070 | 0.067 | 0.064 | 0.059 |
| 4.12 | 0.077 | 0.067 | 0.061 | 0.058 | 0.051 | 0.048 |
| 4.38 | 0.069 | 0.054 | 0.048 | 0.048 | 0.040 | 0.039 |
| 4.62 | 0.067 | 0.040 | 0.036 | 0.036 | 0.032 | 0.031 |
| 4.88 | 0.040 | 0.028 | 0.027 | 0.027 | 0.025 | 0.025 |
| 5.12 | 0.014 | 0.020 | 0.021 | 0.021 | 0.020 | 0.020 |
| 5.38 | 0.009 | 0.015 | 0.016 | 0.017 | 0.016 | 0.016 |
| 5.62 | 0.008 | 0.013 | 0.013 | 0.015 | 0.013 | 0.014 |
| 5.88 | 0.009 | 0.010 | 0.011 | 0.012 | 0.011 | 0.011 |
| 6.12 | 0.007 | 0.009 | 0.010 | 0.010 | 0.010 | 0.009 |
| 6.38 | 0.004 | 0.009 | 0.008 | 0.008 | 0.008 | 0.008 |
| 6.62 | 0.007 | 0.007 | 0.007 | 0.007 | 0.006 | 0.007 |
| 6.88 | 0.010 | 0.005 | 0.005 | 0.006 | 0.005 | 0.005 |
| 7.12 | 0.003 | 0.004 | 0.004 | 0.005 | 0.004 | 0.005 |
| 7.38 | 0.001 | 0.004 | 0.004 | 0.004 | 0.004 | 0.004 |
| 7.62 | 0.002 | 0.003 | 0.003 | 0.003 | 0.003 | 0.003 |
| 7.88 | 0.003 | 0.003 | 0.003 | 0.003 | 0.003 | 0.003 |
| 8.12 | 0.002 | 0.002 | 0.002 | 0.002 | 0.002 | 0.002 |
| 8.38 | 0.001 | 0.002 | 0.002 | 0.002 | 0.002 | 0.002 |
| 8.62 | 0.000 | 0.001 | 0.002 | 0.002 | 0.002 | 0.002 |
| 8.88 | 0.001 | 0.001 | 0.001 | 0.001 | 0.001 | 0.001 |
| 9.12 | 0.001 | 0.001 | 0.001 | 0.001 | 0.001 | 0.001 |
| 9.38 | 0.000 | 0.001 | 0.001 | 0.001 | 0.001 | 0.001 |
| 9.62 | 0.000 | 0.001 | 0.001 | 0.001 | 0.001 | 0.001 |
| 9.88 | 0.000 | 0.001 | 0.001 | 0.001 | 0.001 | 0.001 |
| 10.12 | 0.000 | 0.001 | 0.001 | 0.001 | 0.001 | 0.001 |
| 10.38 | 0.000 | 0.000 | 0.001 | 0.001 | 0.001 | 0.001 |
| 10.62 | 0.000 | 0.000 | 0.000 | 0.000 | 0.000 | 0.001 |

The spectrum of Cs in 1/THz, smoothed by a Gaussian of σ = 0.15 THz, up to 12.4 THz and without the empty rows:

| THz | Harmonic | 300 K | 375 K | 450 K | 550 K | 625 K |
| --- | --- | --- | --- | --- | --- | --- |
| 0.12 | 0.035 | 0.040 | 0.051 | 0.064 | 0.088 | 0.089 |
| 0.38 | 0.102 | 0.143 | 0.156 | 0.184 | 0.210 | 0.225 |
| 0.62 | 0.227 | 0.280 | 0.291 | 0.330 | 0.349 | 0.382 |
| 0.88 | 0.343 | 0.405 | 0.423 | 0.455 | 0.467 | 0.502 |
| 1.12 | 0.444 | 0.510 | 0.539 | 0.539 | 0.542 | 0.560 |
| 1.38 | 0.546 | 0.545 | 0.576 | 0.543 | 0.543 | 0.540 |
| 1.62 | 0.562 | 0.506 | 0.515 | 0.472 | 0.471 | 0.454 |
| 1.88 | 0.490 | 0.430 | 0.403 | 0.375 | 0.359 | 0.340 |
| 2.12 | 0.361 | 0.326 | 0.283 | 0.280 | 0.252 | 0.237 |
| 2.38 | 0.257 | 0.218 | 0.189 | 0.194 | 0.169 | 0.154 |
| 2.62 | 0.169 | 0.144 | 0.130 | 0.132 | 0.113 | 0.106 |
| 2.88 | 0.100 | 0.101 | 0.095 | 0.091 | 0.083 | 0.079 |
| 3.12 | 0.072 | 0.071 | 0.070 | 0.065 | 0.065 | 0.059 |
| 3.38 | 0.053 | 0.052 | 0.051 | 0.050 | 0.051 | 0.046 |
| 3.62 | 0.050 | 0.042 | 0.040 | 0.040 | 0.040 | 0.037 |
| 3.88 | 0.046 | 0.035 | 0.034 | 0.032 | 0.033 | 0.030 |
| 4.12 | 0.032 | 0.030 | 0.029 | 0.027 | 0.026 | 0.024 |
| 4.38 | 0.027 | 0.024 | 0.023 | 0.022 | 0.020 | 0.020 |
| 4.62 | 0.029 | 0.018 | 0.017 | 0.017 | 0.016 | 0.015 |
| 4.88 | 0.013 | 0.013 | 0.013 | 0.013 | 0.012 | 0.012 |
| 5.12 | 0.006 | 0.010 | 0.010 | 0.010 | 0.010 | 0.010 |
| 5.38 | 0.005 | 0.008 | 0.008 | 0.008 | 0.009 | 0.008 |
| 5.62 | 0.006 | 0.007 | 0.007 | 0.007 | 0.007 | 0.007 |
| 5.88 | 0.004 | 0.005 | 0.005 | 0.005 | 0.006 | 0.005 |
| 6.12 | 0.002 | 0.004 | 0.004 | 0.004 | 0.005 | 0.004 |
| 6.38 | 0.002 | 0.003 | 0.004 | 0.004 | 0.004 | 0.004 |
| 6.62 | 0.001 | 0.003 | 0.003 | 0.003 | 0.003 | 0.003 |
| 6.88 | 0.002 | 0.002 | 0.002 | 0.002 | 0.003 | 0.003 |
| 7.12 | 0.001 | 0.002 | 0.002 | 0.002 | 0.002 | 0.002 |
| 7.38 | 0.001 | 0.001 | 0.002 | 0.002 | 0.002 | 0.002 |
| 7.62 | 0.000 | 0.001 | 0.001 | 0.001 | 0.002 | 0.002 |
| 7.88 | 0.000 | 0.001 | 0.001 | 0.001 | 0.001 | 0.001 |
| 8.12 | 0.000 | 0.001 | 0.001 | 0.001 | 0.001 | 0.001 |
| 8.38 | 0.000 | 0.001 | 0.001 | 0.001 | 0.001 | 0.001 |
| 8.62 | 0.000 | 0.001 | 0.001 | 0.001 | 0.001 | 0.001 |
| 8.88 | 0.000 | 0.000 | 0.001 | 0.001 | 0.001 | 0.001 |
| 9.12 | 0.000 | 0.000 | 0.000 | 0.000 | 0.001 | 0.001 |

The spectrum of Cl in 1/THz, smoothed by a Gaussian of σ = 0.15 THz, up to 12.4 THz and without the empty rows:

| THz | Harmonic | 300 K | 375 K | 450 K | 550 K | 625 K |
| --- | --- | --- | --- | --- | --- | --- |
| 0.12 | 0.010 | 0.017 | 0.019 | 0.024 | 0.036 | 0.035 |
| 0.38 | 0.044 | 0.055 | 0.055 | 0.064 | 0.072 | 0.080 |
| 0.62 | 0.080 | 0.092 | 0.090 | 0.097 | 0.103 | 0.119 |
| 0.88 | 0.092 | 0.102 | 0.102 | 0.105 | 0.114 | 0.129 |
| 1.12 | 0.082 | 0.096 | 0.102 | 0.105 | 0.118 | 0.127 |
| 1.38 | 0.078 | 0.098 | 0.107 | 0.111 | 0.123 | 0.132 |
| 1.62 | 0.086 | 0.113 | 0.121 | 0.124 | 0.135 | 0.144 |
| 1.88 | 0.104 | 0.131 | 0.139 | 0.139 | 0.152 | 0.158 |
| 2.12 | 0.129 | 0.155 | 0.162 | 0.158 | 0.169 | 0.174 |
| 2.38 | 0.151 | 0.183 | 0.184 | 0.180 | 0.186 | 0.186 |
| 2.62 | 0.209 | 0.197 | 0.198 | 0.192 | 0.194 | 0.193 |
| 2.88 | 0.218 | 0.199 | 0.208 | 0.195 | 0.199 | 0.201 |
| 3.12 | 0.223 | 0.210 | 0.218 | 0.207 | 0.214 | 0.214 |
| 3.38 | 0.219 | 0.235 | 0.235 | 0.229 | 0.237 | 0.230 |
| 3.62 | 0.242 | 0.260 | 0.256 | 0.249 | 0.245 | 0.233 |
| 3.88 | 0.266 | 0.268 | 0.258 | 0.247 | 0.221 | 0.209 |
| 4.12 | 0.304 | 0.244 | 0.224 | 0.210 | 0.178 | 0.167 |
| 4.38 | 0.265 | 0.183 | 0.168 | 0.156 | 0.134 | 0.125 |
| 4.62 | 0.219 | 0.118 | 0.114 | 0.109 | 0.097 | 0.089 |
| 4.88 | 0.085 | 0.075 | 0.076 | 0.075 | 0.070 | 0.065 |
| 5.12 | 0.032 | 0.049 | 0.052 | 0.052 | 0.051 | 0.049 |
| 5.38 | 0.032 | 0.033 | 0.035 | 0.037 | 0.038 | 0.036 |
| 5.62 | 0.021 | 0.023 | 0.026 | 0.028 | 0.029 | 0.028 |
| 5.88 | 0.009 | 0.017 | 0.020 | 0.021 | 0.023 | 0.023 |
| 6.12 | 0.006 | 0.013 | 0.015 | 0.016 | 0.019 | 0.019 |
| 6.38 | 0.003 | 0.010 | 0.012 | 0.013 | 0.015 | 0.016 |
| 6.62 | 0.001 | 0.009 | 0.010 | 0.011 | 0.013 | 0.013 |
| 6.88 | 0.002 | 0.007 | 0.008 | 0.009 | 0.011 | 0.011 |
| 7.12 | 0.002 | 0.006 | 0.007 | 0.008 | 0.009 | 0.009 |
| 7.38 | 0.002 | 0.006 | 0.006 | 0.008 | 0.008 | 0.009 |
| 7.62 | 0.001 | 0.005 | 0.006 | 0.007 | 0.008 | 0.008 |
| 7.88 | 0.001 | 0.005 | 0.006 | 0.007 | 0.007 | 0.008 |
| 8.12 | 0.001 | 0.005 | 0.006 | 0.007 | 0.008 | 0.009 |
| 8.38 | 0.002 | 0.006 | 0.006 | 0.007 | 0.009 | 0.011 |
| 8.62 | 0.001 | 0.008 | 0.008 | 0.011 | 0.012 | 0.015 |
| 8.88 | 0.002 | 0.017 | 0.016 | 0.021 | 0.022 | 0.027 |
| 9.12 | 0.011 | 0.044 | 0.045 | 0.051 | 0.049 | 0.057 |
| 9.38 | 0.078 | 0.102 | 0.096 | 0.105 | 0.091 | 0.097 |
| 9.62 | 0.184 | 0.136 | 0.126 | 0.134 | 0.120 | 0.121 |
| 9.88 | 0.101 | 0.129 | 0.124 | 0.132 | 0.124 | 0.121 |
| 10.12 | 0.123 | 0.129 | 0.117 | 0.126 | 0.118 | 0.109 |
| 10.38 | 0.160 | 0.102 | 0.096 | 0.096 | 0.094 | 0.080 |
| 10.62 | 0.066 | 0.052 | 0.058 | 0.052 | 0.052 | 0.044 |
| 10.88 | 0.041 | 0.022 | 0.025 | 0.022 | 0.021 | 0.019 |
| 11.12 | 0.010 | 0.008 | 0.009 | 0.009 | 0.009 | 0.009 |
| 11.38 | 0.000 | 0.003 | 0.004 | 0.004 | 0.005 | 0.005 |
| 11.62 | 0.000 | 0.002 | 0.002 | 0.003 | 0.003 | 0.003 |
| 11.88 | 0.000 | 0.001 | 0.002 | 0.002 | 0.002 | 0.002 |
| 12.12 | 0.000 | 0.001 | 0.001 | 0.001 | 0.002 | 0.002 |
| 12.38 | 0.000 | 0.001 | 0.001 | 0.001 | 0.001 | 0.001 |

The spectrum of Au in 1/THz, smoothed by a Gaussian of σ = 0.15 THz, up to 12.4 THz and without the empty rows:

| THz | Harmonic | 300 K | 375 K | 450 K | 550 K | 625 K |
| --- | --- | --- | --- | --- | --- | --- |
| 0.12 | 0.052 | 0.098 | 0.106 | 0.127 | 0.177 | 0.172 |
| 0.38 | 0.267 | 0.329 | 0.321 | 0.349 | 0.381 | 0.413 |
| 0.62 | 0.507 | 0.574 | 0.541 | 0.550 | 0.557 | 0.620 |
| 0.88 | 0.629 | 0.638 | 0.629 | 0.603 | 0.592 | 0.629 |
| 1.12 | 0.604 | 0.557 | 0.581 | 0.548 | 0.513 | 0.503 |
| 1.38 | 0.490 | 0.420 | 0.428 | 0.427 | 0.389 | 0.361 |
| 1.62 | 0.347 | 0.280 | 0.280 | 0.290 | 0.272 | 0.244 |
| 1.88 | 0.230 | 0.187 | 0.188 | 0.191 | 0.179 | 0.161 |
| 2.12 | 0.139 | 0.133 | 0.129 | 0.129 | 0.119 | 0.109 |
| 2.38 | 0.069 | 0.092 | 0.092 | 0.089 | 0.085 | 0.080 |
| 2.62 | 0.065 | 0.063 | 0.070 | 0.065 | 0.064 | 0.063 |
| 2.88 | 0.048 | 0.048 | 0.056 | 0.051 | 0.053 | 0.055 |
| 3.12 | 0.033 | 0.044 | 0.049 | 0.046 | 0.051 | 0.053 |
| 3.38 | 0.036 | 0.045 | 0.047 | 0.044 | 0.050 | 0.050 |
| 3.62 | 0.038 | 0.043 | 0.044 | 0.041 | 0.043 | 0.043 |
| 3.88 | 0.029 | 0.036 | 0.035 | 0.033 | 0.030 | 0.029 |
| 4.12 | 0.031 | 0.026 | 0.024 | 0.021 | 0.018 | 0.017 |
| 4.38 | 0.021 | 0.015 | 0.013 | 0.012 | 0.010 | 0.010 |
| 4.62 | 0.013 | 0.007 | 0.007 | 0.007 | 0.006 | 0.006 |
| 4.88 | 0.004 | 0.004 | 0.004 | 0.004 | 0.004 | 0.004 |
| 5.12 | 0.001 | 0.002 | 0.002 | 0.003 | 0.003 | 0.003 |
| 5.38 | 0.001 | 0.002 | 0.002 | 0.002 | 0.002 | 0.002 |
| 5.62 | 0.000 | 0.001 | 0.002 | 0.002 | 0.002 | 0.002 |
| 5.88 | 0.000 | 0.001 | 0.001 | 0.001 | 0.002 | 0.002 |
| 6.12 | 0.000 | 0.001 | 0.001 | 0.001 | 0.002 | 0.002 |
| 6.38 | 0.000 | 0.001 | 0.001 | 0.001 | 0.001 | 0.001 |
| 6.62 | 0.000 | 0.001 | 0.001 | 0.001 | 0.001 | 0.001 |
| 6.88 | 0.000 | 0.001 | 0.001 | 0.001 | 0.001 | 0.001 |
| 7.12 | 0.000 | 0.001 | 0.001 | 0.001 | 0.001 | 0.001 |
| 7.38 | 0.000 | 0.001 | 0.001 | 0.001 | 0.001 | 0.001 |
| 7.62 | 0.000 | 0.001 | 0.001 | 0.001 | 0.001 | 0.001 |
| 7.88 | 0.000 | 0.001 | 0.001 | 0.001 | 0.001 | 0.002 |
| 8.12 | 0.000 | 0.001 | 0.001 | 0.001 | 0.002 | 0.002 |
| 8.38 | 0.000 | 0.001 | 0.001 | 0.002 | 0.002 | 0.002 |
| 8.62 | 0.000 | 0.001 | 0.002 | 0.002 | 0.002 | 0.003 |
| 8.88 | 0.000 | 0.002 | 0.002 | 0.003 | 0.003 | 0.004 |
| 9.12 | 0.001 | 0.002 | 0.003 | 0.004 | 0.005 | 0.005 |
| 9.38 | 0.001 | 0.004 | 0.005 | 0.006 | 0.008 | 0.009 |
| 9.62 | 0.002 | 0.013 | 0.012 | 0.017 | 0.020 | 0.023 |
| 9.88 | 0.008 | 0.045 | 0.040 | 0.048 | 0.049 | 0.051 |
| 10.12 | 0.076 | 0.090 | 0.078 | 0.084 | 0.080 | 0.074 |
| 10.38 | 0.136 | 0.086 | 0.083 | 0.079 | 0.077 | 0.064 |
| 10.62 | 0.062 | 0.047 | 0.052 | 0.044 | 0.044 | 0.035 |
| 10.88 | 0.039 | 0.020 | 0.022 | 0.018 | 0.017 | 0.014 |
| 11.12 | 0.009 | 0.006 | 0.007 | 0.006 | 0.006 | 0.006 |
| 11.38 | 0.000 | 0.002 | 0.002 | 0.003 | 0.003 | 0.003 |
| 11.62 | 0.000 | 0.001 | 0.001 | 0.001 | 0.002 | 0.002 |
| 11.88 | 0.000 | 0.001 | 0.001 | 0.001 | 0.001 | 0.001 |
| 12.12 | 0.000 | 0.000 | 0.001 | 0.001 | 0.001 | 0.001 |
| 12.38 | 0.000 | 0.000 | 0.000 | 0.000 | 0.001 | 0.001 |

The spectrum of F in 1/THz, smoothed by a Gaussian of σ = 0.15 THz, up to 12.4 THz and without the empty rows:

| THz | Harmonic | 300 K | 375 K | 450 K | 550 K | 625 K |
| --- | --- | --- | --- | --- | --- | --- |
| 0.12 | 0.009 | 0.006 | 0.008 | 0.011 | 0.015 | 0.015 |
| 0.38 | 0.019 | 0.018 | 0.021 | 0.025 | 0.030 | 0.031 |
| 0.62 | 0.026 | 0.031 | 0.035 | 0.038 | 0.043 | 0.047 |
| 0.88 | 0.034 | 0.041 | 0.043 | 0.047 | 0.051 | 0.055 |
| 1.12 | 0.041 | 0.046 | 0.047 | 0.052 | 0.056 | 0.059 |
| 1.38 | 0.045 | 0.047 | 0.050 | 0.055 | 0.058 | 0.060 |
| 1.62 | 0.038 | 0.048 | 0.052 | 0.056 | 0.061 | 0.063 |
| 1.88 | 0.034 | 0.051 | 0.055 | 0.059 | 0.068 | 0.069 |
| 2.12 | 0.039 | 0.056 | 0.059 | 0.064 | 0.077 | 0.076 |
| 2.38 | 0.049 | 0.061 | 0.066 | 0.072 | 0.084 | 0.084 |
| 2.62 | 0.053 | 0.071 | 0.078 | 0.084 | 0.092 | 0.095 |
| 2.88 | 0.052 | 0.085 | 0.094 | 0.094 | 0.104 | 0.105 |
| 3.12 | 0.061 | 0.103 | 0.109 | 0.106 | 0.115 | 0.114 |
| 3.38 | 0.082 | 0.118 | 0.116 | 0.120 | 0.124 | 0.123 |
| 3.62 | 0.125 | 0.128 | 0.123 | 0.130 | 0.131 | 0.133 |
| 3.88 | 0.135 | 0.139 | 0.135 | 0.137 | 0.137 | 0.142 |
| 4.12 | 0.114 | 0.148 | 0.144 | 0.143 | 0.145 | 0.145 |
| 4.38 | 0.124 | 0.154 | 0.145 | 0.146 | 0.148 | 0.143 |
| 4.62 | 0.184 | 0.158 | 0.144 | 0.146 | 0.144 | 0.141 |
| 4.88 | 0.183 | 0.156 | 0.146 | 0.147 | 0.143 | 0.144 |
| 5.12 | 0.168 | 0.154 | 0.153 | 0.151 | 0.148 | 0.149 |
| 5.38 | 0.166 | 0.160 | 0.162 | 0.158 | 0.154 | 0.151 |
| 5.62 | 0.137 | 0.165 | 0.162 | 0.161 | 0.154 | 0.150 |
| 5.88 | 0.145 | 0.157 | 0.158 | 0.157 | 0.151 | 0.145 |
| 6.12 | 0.171 | 0.154 | 0.154 | 0.150 | 0.149 | 0.139 |
| 6.38 | 0.182 | 0.160 | 0.149 | 0.141 | 0.146 | 0.136 |
| 6.62 | 0.175 | 0.154 | 0.142 | 0.134 | 0.138 | 0.130 |
| 6.88 | 0.182 | 0.140 | 0.133 | 0.132 | 0.127 | 0.122 |
| 7.12 | 0.153 | 0.128 | 0.125 | 0.128 | 0.122 | 0.115 |
| 7.38 | 0.135 | 0.118 | 0.118 | 0.120 | 0.115 | 0.108 |
| 7.62 | 0.101 | 0.114 | 0.112 | 0.109 | 0.101 | 0.099 |
| 7.88 | 0.119 | 0.112 | 0.105 | 0.096 | 0.090 | 0.087 |
| 8.12 | 0.102 | 0.097 | 0.096 | 0.086 | 0.080 | 0.079 |
| 8.38 | 0.159 | 0.081 | 0.086 | 0.080 | 0.069 | 0.074 |
| 8.62 | 0.040 | 0.072 | 0.075 | 0.070 | 0.060 | 0.066 |
| 8.88 | 0.051 | 0.060 | 0.061 | 0.056 | 0.050 | 0.056 |
| 9.12 | 0.157 | 0.047 | 0.049 | 0.046 | 0.044 | 0.047 |
| 9.38 | 0.051 | 0.040 | 0.043 | 0.040 | 0.040 | 0.040 |
| 9.62 | 0.010 | 0.035 | 0.040 | 0.037 | 0.035 | 0.035 |
| 9.88 | 0.005 | 0.033 | 0.037 | 0.035 | 0.030 | 0.030 |
| 10.12 | 0.009 | 0.030 | 0.030 | 0.030 | 0.025 | 0.026 |
| 10.38 | 0.035 | 0.024 | 0.023 | 0.024 | 0.020 | 0.023 |
| 10.62 | 0.072 | 0.018 | 0.019 | 0.019 | 0.016 | 0.019 |
| 10.88 | 0.025 | 0.013 | 0.015 | 0.015 | 0.013 | 0.016 |
| 11.12 | 0.001 | 0.010 | 0.011 | 0.012 | 0.011 | 0.013 |
| 11.38 | 0.000 | 0.008 | 0.008 | 0.010 | 0.010 | 0.011 |
| 11.62 | 0.000 | 0.006 | 0.007 | 0.008 | 0.008 | 0.009 |
| 11.88 | 0.000 | 0.005 | 0.006 | 0.007 | 0.007 | 0.008 |
| 12.12 | 0.000 | 0.004 | 0.005 | 0.006 | 0.006 | 0.007 |
| 12.38 | 0.000 | 0.003 | 0.004 | 0.005 | 0.005 | 0.006 |

The spectrum of Tl in 1/THz, smoothed by a Gaussian of σ = 0.15 THz, up to 12.4 THz and without the empty rows:

| THz | Harmonic | 300 K | 375 K | 450 K | 550 K | 625 K |
| --- | --- | --- | --- | --- | --- | --- |
| 0.12 | 0.110 | 0.087 | 0.105 | 0.121 | 0.173 | 0.162 |
| 0.38 | 0.258 | 0.304 | 0.315 | 0.340 | 0.386 | 0.410 |
| 0.62 | 0.505 | 0.586 | 0.576 | 0.588 | 0.602 | 0.659 |
| 0.88 | 0.693 | 0.716 | 0.700 | 0.691 | 0.670 | 0.715 |
| 1.12 | 0.663 | 0.641 | 0.640 | 0.632 | 0.586 | 0.584 |
| 1.38 | 0.545 | 0.487 | 0.498 | 0.487 | 0.447 | 0.413 |
| 1.62 | 0.380 | 0.332 | 0.332 | 0.318 | 0.299 | 0.269 |
| 1.88 | 0.212 | 0.200 | 0.192 | 0.190 | 0.182 | 0.167 |
| 2.12 | 0.116 | 0.129 | 0.118 | 0.118 | 0.117 | 0.109 |
| 2.38 | 0.103 | 0.091 | 0.082 | 0.082 | 0.078 | 0.074 |
| 2.62 | 0.064 | 0.060 | 0.058 | 0.060 | 0.056 | 0.054 |
| 2.88 | 0.032 | 0.042 | 0.043 | 0.044 | 0.045 | 0.041 |
| 3.12 | 0.025 | 0.034 | 0.035 | 0.035 | 0.038 | 0.035 |
| 3.38 | 0.024 | 0.030 | 0.028 | 0.030 | 0.031 | 0.030 |
| 3.62 | 0.024 | 0.025 | 0.024 | 0.025 | 0.026 | 0.025 |
| 3.88 | 0.018 | 0.020 | 0.021 | 0.021 | 0.022 | 0.020 |
| 4.12 | 0.012 | 0.017 | 0.019 | 0.018 | 0.018 | 0.017 |
| 4.38 | 0.015 | 0.016 | 0.016 | 0.015 | 0.015 | 0.015 |
| 4.62 | 0.020 | 0.014 | 0.013 | 0.013 | 0.013 | 0.012 |
| 4.88 | 0.014 | 0.011 | 0.011 | 0.011 | 0.011 | 0.011 |
| 5.12 | 0.009 | 0.009 | 0.009 | 0.010 | 0.010 | 0.010 |
| 5.38 | 0.006 | 0.008 | 0.008 | 0.009 | 0.009 | 0.009 |
| 5.62 | 0.004 | 0.008 | 0.008 | 0.008 | 0.008 | 0.008 |
| 5.88 | 0.005 | 0.008 | 0.008 | 0.007 | 0.007 | 0.007 |
| 6.12 | 0.011 | 0.007 | 0.007 | 0.007 | 0.007 | 0.007 |
| 6.38 | 0.012 | 0.007 | 0.007 | 0.007 | 0.007 | 0.007 |
| 6.62 | 0.005 | 0.007 | 0.008 | 0.007 | 0.007 | 0.007 |
| 6.88 | 0.003 | 0.008 | 0.008 | 0.007 | 0.007 | 0.007 |
| 7.12 | 0.010 | 0.008 | 0.008 | 0.007 | 0.007 | 0.007 |
| 7.38 | 0.011 | 0.007 | 0.007 | 0.007 | 0.007 | 0.007 |
| 7.62 | 0.007 | 0.007 | 0.007 | 0.007 | 0.006 | 0.006 |
| 7.88 | 0.006 | 0.008 | 0.008 | 0.006 | 0.006 | 0.006 |
| 8.12 | 0.007 | 0.007 | 0.007 | 0.006 | 0.005 | 0.006 |
| 8.38 | 0.012 | 0.006 | 0.007 | 0.006 | 0.005 | 0.005 |
| 8.62 | 0.003 | 0.006 | 0.006 | 0.005 | 0.004 | 0.005 |
| 8.88 | 0.004 | 0.005 | 0.005 | 0.004 | 0.004 | 0.004 |
| 9.12 | 0.013 | 0.004 | 0.004 | 0.003 | 0.003 | 0.004 |
| 9.38 | 0.005 | 0.003 | 0.003 | 0.003 | 0.003 | 0.003 |
| 9.62 | 0.001 | 0.003 | 0.003 | 0.003 | 0.003 | 0.003 |
| 9.88 | 0.000 | 0.003 | 0.003 | 0.003 | 0.002 | 0.002 |
| 10.12 | 0.001 | 0.003 | 0.003 | 0.002 | 0.002 | 0.002 |
| 10.38 | 0.003 | 0.002 | 0.002 | 0.002 | 0.001 | 0.002 |
| 10.62 | 0.007 | 0.001 | 0.001 | 0.001 | 0.001 | 0.001 |
| 10.88 | 0.002 | 0.001 | 0.001 | 0.001 | 0.001 | 0.001 |
| 11.12 | 0.000 | 0.001 | 0.001 | 0.001 | 0.001 | 0.001 |
| 11.38 | 0.000 | 0.001 | 0.001 | 0.001 | 0.001 | 0.001 |
| 11.62 | 0.000 | 0.000 | 0.000 | 0.000 | 0.001 | 0.001 |
| 11.88 | 0.000 | 0.000 | 0.000 | 0.000 | 0.000 | 0.001 |

The spectrum of K in 1/THz, smoothed by a Gaussian of σ = 0.15 THz, up to 12.4 THz and without the empty rows:

| THz | Harmonic | 300 K | 375 K | 450 K | 550 K | 625 K |
| --- | --- | --- | --- | --- | --- | --- |
| 0.12 | 0.010 | 0.009 | 0.010 | 0.013 | 0.021 | 0.018 |
| 0.38 | 0.024 | 0.027 | 0.029 | 0.033 | 0.044 | 0.042 |
| 0.62 | 0.034 | 0.045 | 0.049 | 0.052 | 0.069 | 0.070 |
| 0.88 | 0.042 | 0.062 | 0.068 | 0.069 | 0.089 | 0.093 |
| 1.12 | 0.057 | 0.079 | 0.086 | 0.087 | 0.109 | 0.112 |
| 1.38 | 0.073 | 0.095 | 0.098 | 0.108 | 0.128 | 0.127 |
| 1.62 | 0.077 | 0.122 | 0.115 | 0.135 | 0.143 | 0.144 |
| 1.88 | 0.098 | 0.163 | 0.152 | 0.162 | 0.165 | 0.172 |
| 2.12 | 0.171 | 0.200 | 0.195 | 0.181 | 0.194 | 0.208 |
| 2.38 | 0.217 | 0.213 | 0.221 | 0.197 | 0.212 | 0.233 |
| 2.62 | 0.222 | 0.217 | 0.226 | 0.216 | 0.219 | 0.241 |
| 2.88 | 0.220 | 0.239 | 0.237 | 0.237 | 0.233 | 0.242 |
| 3.12 | 0.245 | 0.258 | 0.257 | 0.251 | 0.247 | 0.239 |
| 3.38 | 0.248 | 0.250 | 0.253 | 0.250 | 0.241 | 0.234 |
| 3.62 | 0.218 | 0.234 | 0.235 | 0.240 | 0.222 | 0.229 |
| 3.88 | 0.224 | 0.223 | 0.231 | 0.230 | 0.211 | 0.217 |
| 4.12 | 0.242 | 0.213 | 0.226 | 0.218 | 0.197 | 0.197 |
| 4.38 | 0.195 | 0.199 | 0.205 | 0.198 | 0.183 | 0.176 |
| 4.62 | 0.189 | 0.185 | 0.177 | 0.182 | 0.169 | 0.155 |
| 4.88 | 0.194 | 0.173 | 0.159 | 0.164 | 0.146 | 0.133 |
| 5.12 | 0.213 | 0.147 | 0.138 | 0.136 | 0.121 | 0.111 |
| 5.38 | 0.197 | 0.117 | 0.109 | 0.110 | 0.098 | 0.092 |
| 5.62 | 0.138 | 0.092 | 0.087 | 0.088 | 0.081 | 0.075 |
| 5.88 | 0.103 | 0.070 | 0.070 | 0.070 | 0.067 | 0.061 |
| 6.12 | 0.087 | 0.057 | 0.055 | 0.055 | 0.056 | 0.051 |
| 6.38 | 0.048 | 0.048 | 0.045 | 0.044 | 0.047 | 0.044 |
| 6.62 | 0.040 | 0.040 | 0.037 | 0.036 | 0.040 | 0.039 |
| 6.88 | 0.041 | 0.033 | 0.030 | 0.032 | 0.035 | 0.034 |
| 7.12 | 0.018 | 0.029 | 0.028 | 0.030 | 0.030 | 0.030 |
| 7.38 | 0.012 | 0.026 | 0.026 | 0.027 | 0.027 | 0.026 |
| 7.62 | 0.018 | 0.024 | 0.023 | 0.023 | 0.022 | 0.022 |
| 7.88 | 0.023 | 0.021 | 0.020 | 0.018 | 0.018 | 0.018 |
| 8.12 | 0.016 | 0.016 | 0.016 | 0.015 | 0.015 | 0.014 |
| 8.38 | 0.023 | 0.011 | 0.013 | 0.012 | 0.012 | 0.012 |
| 8.62 | 0.006 | 0.009 | 0.010 | 0.010 | 0.010 | 0.010 |
| 8.88 | 0.002 | 0.007 | 0.008 | 0.008 | 0.009 | 0.008 |
| 9.12 | 0.005 | 0.006 | 0.006 | 0.007 | 0.007 | 0.007 |
| 9.38 | 0.002 | 0.005 | 0.005 | 0.006 | 0.006 | 0.006 |
| 9.62 | 0.001 | 0.004 | 0.005 | 0.005 | 0.006 | 0.006 |
| 9.88 | 0.000 | 0.004 | 0.004 | 0.005 | 0.005 | 0.005 |
| 10.12 | 0.000 | 0.003 | 0.004 | 0.004 | 0.004 | 0.004 |
| 10.38 | 0.001 | 0.003 | 0.003 | 0.004 | 0.004 | 0.004 |
| 10.62 | 0.002 | 0.002 | 0.003 | 0.003 | 0.003 | 0.003 |
| 10.88 | 0.001 | 0.002 | 0.002 | 0.003 | 0.003 | 0.003 |
| 11.12 | 0.000 | 0.002 | 0.002 | 0.002 | 0.002 | 0.002 |
| 11.38 | 0.000 | 0.001 | 0.002 | 0.002 | 0.002 | 0.002 |
| 11.62 | 0.000 | 0.001 | 0.001 | 0.002 | 0.002 | 0.002 |
| 11.88 | 0.000 | 0.001 | 0.001 | 0.001 | 0.002 | 0.002 |
| 12.12 | 0.000 | 0.001 | 0.001 | 0.001 | 0.001 | 0.002 |
| 12.38 | 0.000 | 0.001 | 0.001 | 0.001 | 0.001 | 0.001 |

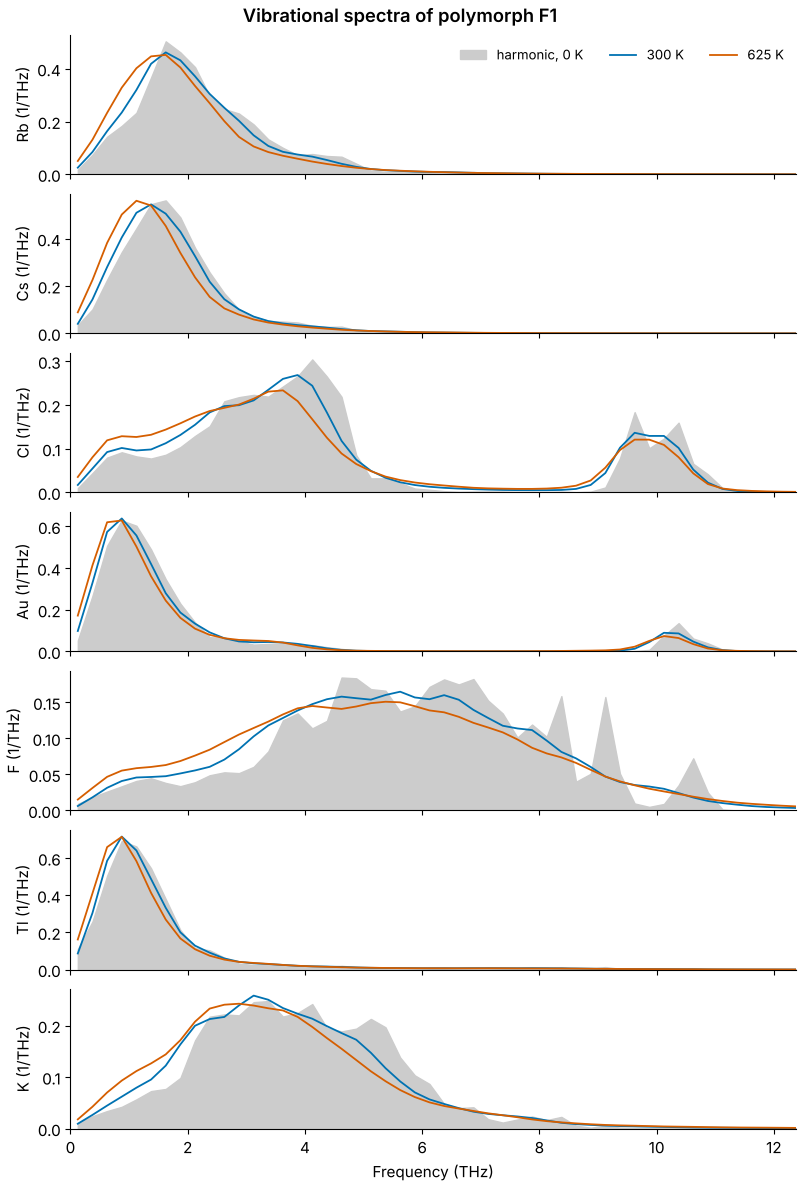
Each element's vibrational spectrum in polymorph F1, from its velocities at 300 and 625 K, over the harmonic spectrum of the same box at 0 K (grey). Each curve has an area of 1.

Each element's mean frequency is the first moment of its spectrum before smoothing, from 0.2 THz to a quarter above the highest harmonic mode. Broad tails count in it, so it can rise while the peaks fall. The table has it in THz, with the error from the scatter between parts of the run, and its change from the harmonic one.

| Element | Harmonic | 300 K | 375 K | 450 K | 550 K | 625 K |
| --- | --- | --- | --- | --- | --- | --- |
| Rb | 2.24 | 2.15 ± 0.01 (−3.8%) | 2.12 ± 0.01 (−5.2%) | 2.10 ± 0.01 (−6.2%) | 2.03 ± 0.03 (−9.2%) | 1.98 ± 0.03 (−11.6%) |
| Cs | 1.77 | 1.71 ± 0.01 (−3.5%) | 1.67 ± 0.01 (−5.6%) | 1.64 ± 0.01 (−7.5%) | 1.60 ± 0.03 (−9.4%) | 1.56 ± 0.01 (−11.9%) |
| Cl | 4.53 | 4.40 ± 0.01 (−2.8%) | 4.35 ± 0.04 (−4.0%) | 4.40 ± 0.06 (−2.9%) | 4.28 ± 0.03 (−5.6%) | 4.19 ± 0.03 (−7.5%) |
| Au | 2.09 | 2.03 ± 0.04 (−2.7%) | 2.03 ± 0.03 (−3.0%) | 2.02 ± 0.07 (−3.3%) | 2.02 ± 0.03 (−3.3%) | 1.93 ± 0.02 (−7.5%) |
| F | 5.82 | 5.55 ± 0.02 (−4.7%) | 5.53 ± 0.02 (−4.9%) | 5.45 ± 0.02 (−6.3%) | 5.31 ± 0.02 (−8.7%) | 5.31 ± 0.01 (−8.7%) |
| Tl | 1.50 | 1.47 ± 0.02 (−2.0%) | 1.47 ± 0.01 (−1.9%) | 1.44 ± 0.01 (−4.2%) | 1.41 ± 0.01 (−6.1%) | 1.38 ± 0.01 (−8.0%) |
| K | 3.88 | 3.70 ± 0.02 (−4.7%) | 3.68 ± 0.02 (−5.1%) | 3.68 ± 0.03 (−5.3%) | 3.58 ± 0.02 (−7.7%) | 3.53 ± 0.01 (−9.0%) |

## The melt of Cs5K5Rb6Tl5Au6Cl18F9

Classical molecular dynamics of the melt in a learned interatomic potential, with diffusion from mean squared displacements and viscosity from the Green–Kubo relation. A melt has no memory of a polymorph, so this holds for the composition. The box holds 432 atoms for 82 ps, so the melt cannot part into two liquids or lose a gas as a real one might, and diffusion in so small a box is somewhat too slow. The nuclei are classical, and the potential has no explicit electrons.

A box of 432 atoms was melted at 1120 K and drawn out into a cube. Copies were run at 1.05, 1.2 and 1.35 times 670 K, from which a slab of polymorph F1 showed signs of melting beside its melt in the runs on the crystal. The melting point may lie well below that. Each settled for 12 ps and was measured for 20 ps at zero pressure, and then ran for 50 ps at its mean volume with a weak thermostat. The time step was 2 fs.

A run is left out if it swelled to over 2.5 times the volume of the crystal at rest, as when something boils off, or if its volume drifted steadily by over 6% from the first three tenths of the measured stretch to the last three. So is any run hotter than one that swelled.

| T (K) | Volume over the crystal's | Drift (%) | Kept |
| --- | --- | --- | --- |
| 700 | 1.20 ± 0.01 | -1.0 | yes |
| 800 | 1.25 ± 0.01 | -0.2 | yes |
| 900 | 1.31 ± 0.02 | -1.9 | yes |

### Density and heat capacity

The enthalpy is measured from the crystal at rest, whose volume is 29.07 Å³ per atom. Errors are from five blocks, and are doubled, since a melt's blocks are correlated. The density is 1.66054 × 81.215/V, where 81.215 is the mean atomic mass.

| T set (K) | T found (K) | Enthalpy (meV/atom) | V (Å³/atom) | Density (g/cm³) |
| --- | --- | --- | --- | --- |
| 700 | 695 | 243.0 ± 1.7 | 34.87 ± 0.24 | 3.868 ± 0.027 |
| 800 | 799 | 282.5 ± 3.0 | 36.43 ± 0.30 | 3.702 ± 0.031 |
| 900 | 908 | 320.2 ± 3.3 | 37.96 ± 0.49 | 3.553 ± 0.046 |

A melt that is still settling, or boiling, shows a drift. These are successive tenths of each measured stretch, as the enthalpy and V.

| Tenth | 700 K | 800 K | 900 K |
| --- | --- | --- | --- |
| 1 | 242.8, 34.88 | 286.3, 36.29 | 322.4, 38.00 |
| 2 | 243.9, 34.66 | 283.0, 36.48 | 324.5, 38.01 |
| 3 | 243.4, 35.45 | 281.8, 36.21 | 325.4, 37.88 |
| 4 | 243.8, 34.81 | 278.6, 36.61 | 316.5, 38.15 |
| 5 | 242.5, 34.84 | 280.1, 36.60 | 325.8, 38.65 |
| 6 | 240.5, 34.66 | 276.4, 36.49 | 318.0, 38.70 |
| 7 | 246.7, 35.41 | 282.7, 36.86 | 321.9, 38.49 |
| 8 | 244.6, 34.90 | 282.7, 36.88 | 319.8, 37.44 |
| 9 | 240.7, 34.60 | 289.4, 36.27 | 311.2, 37.18 |
| 10 | 240.8, 34.45 | 284.1, 35.60 | 316.7, 37.10 |

A straight line's slope is Σ (T − T̄) y / Σ (T − T̄)², with the temperatures found, and its error is from the points' errors or their scatter, whichever is larger. With y = ln V the expansion is 9.05/22689 = 399 ± 69 × 10⁻⁶/K, and with y the enthalpy the heat capacity is 8224/22689 = 0.3625 meV/K per atom, or 4.21 ± 0.20 k.

### Structure

g(r) is the density of one element's atoms at a distance r from another's, over their mean density. It was gathered in steps of 0.05 Å, and is printed in steps of 0.1 Å from the first that isn't empty.

At 700 K:

| r (Å) | Rb–Rb | Rb–Cs | Rb–Cl | Rb–Au | Rb–F | Rb–Tl | Rb–K | Cs–Cs | Cs–Cl | Cs–Au | Cs–F | Cs–Tl | Cs–K | Cl–Cl | Cl–Au | Cl–F | Cl–Tl | Cl–K | Au–Au | Au–F | Au–Tl | Au–K | F–F | F–Tl | F–K | Tl–Tl | Tl–K | K–K |
| --- | --- | --- | --- | --- | --- | --- | --- | --- | --- | --- | --- | --- | --- | --- | --- | --- | --- | --- | --- | --- | --- | --- | --- | --- | --- | --- | --- | --- |
| 1.85 | 0 | 0 | 0 | 0 | 0 | 0 | 0 | 0 | 0 | 0 | 0 | 0 | 0 | 0 | 0 | 0 | 0 | 0 | 0 | 0.28 | 0 | 0 | 0 | 0 | 0 | 0 | 0 | 0 |
| 1.95 | 0 | 0 | 0 | 0 | 0 | 0 | 0 | 0 | 0 | 0 | 0 | 0 | 0 | 0 | 0 | 0 | 0 | 0 | 0 | 2.81 | 0 | 0 | 0 | 0.02 | 0 | 0 | 0 | 0 |
| 2.05 | 0 | 0 | 0 | 0 | 0 | 0 | 0 | 0 | 0 | 0 | 0 | 0 | 0 | 0 | 0.09 | 0 | 0 | 0 | 0 | 2.38 | 0 | 0 | 0 | 0.27 | 0.01 | 0 | 0 | 0 |
| 2.15 | 0 | 0 | 0 | 0 | 0.01 | 0 | 0 | 0 | 0 | 0 | 0 | 0 | 0 | 0 | 3.81 | 0 | 0 | 0 | 0 | 0.41 | 0 | 0 | 0 | 2.69 | 0.23 | 0 | 0 | 0 |
| 2.25 | 0 | 0 | 0 | 0 | 0.15 | 0 | 0 | 0 | 0 | 0 | 0 | 0 | 0 | 0 | 14.41 | 0 | 0 | 0 | 0 | 0.03 | 0 | 0 | 0 | 7.42 | 1.91 | 0 | 0 | 0 |
| 2.35 | 0 | 0 | 0 | 0 | 0.89 | 0 | 0 | 0 | 0 | 0 | 0.07 | 0 | 0 | 0 | 9.36 | 0 | 0 | 0 | 0 | 0.01 | 0 | 0 | 0.01 | 9.08 | 5.43 | 0 | 0 | 0 |
| 2.45 | 0 | 0 | 0 | 0 | 3.06 | 0 | 0 | 0 | 0 | 0 | 0.38 | 0 | 0 | 0 | 1.79 | 0 | 0.02 | 0 | 0 | 0.01 | 0 | 0 | 0.01 | 7.78 | 8.61 | 0 | 0 | 0 |
| 2.55 | 0 | 0 | 0 | 0 | 5.53 | 0 | 0 | 0 | 0 | 0 | 1.52 | 0 | 0 | 0 | 0.19 | 0 | 0.21 | 0.01 | 0 | 0.05 | 0 | 0 | 0.07 | 4.91 | 8.58 | 0 | 0 | 0 |
| 2.65 | 0 | 0 | 0 | 0 | 6.77 | 0 | 0 | 0 | 0 | 0 | 3.34 | 0 | 0 | 0 | 0.04 | 0.01 | 0.64 | 0.21 | 0.06 | 0.07 | 0.01 | 0 | 0.19 | 3.19 | 7.07 | 0 | 0 | 0 |
| 2.75 | 0 | 0 | 0.13 | 0 | 5.68 | 0 | 0 | 0 | 0 | 0 | 4.70 | 0 | 0 | 0 | 0.05 | 0.02 | 1.25 | 0.79 | 0.22 | 0.09 | 0.19 | 0.01 | 0.41 | 1.86 | 5.01 | 0 | 0 | 0 |
| 2.85 | 0 | 0 | 0.60 | 0.01 | 4.46 | 0 | 0.01 | 0 | 0.04 | 0 | 4.59 | 0 | 0 | 0 | 0.09 | 0.06 | 1.90 | 1.96 | 0.49 | 0.10 | 0.47 | 0.02 | 0.73 | 1.34 | 3.16 | 0 | 0.01 | 0.01 |
| 2.95 | 0 | 0 | 1.55 | 0.04 | 3.26 | 0.01 | 0.02 | 0 | 0.26 | 0.01 | 3.96 | 0 | 0 | 0.02 | 0.15 | 0.12 | 2.20 | 3.06 | 0.74 | 0.23 | 0.98 | 0.15 | 1.09 | 0.97 | 2.03 | 0.01 | 0.01 | 0.05 |
| 3.05 | 0.01 | 0 | 2.73 | 0.12 | 2.17 | 0.02 | 0.05 | 0 | 0.89 | 0.04 | 3.31 | 0 | 0.01 | 0.04 | 0.25 | 0.23 | 2.16 | 3.43 | 0.86 | 0.21 | 1.31 | 0.27 | 1.45 | 0.67 | 1.39 | 0.10 | 0.04 | 0.21 |
| 3.15 | 0.06 | 0 | 3.31 | 0.32 | 1.44 | 0.05 | 0.14 | 0 | 1.72 | 0.12 | 2.33 | 0.01 | 0.01 | 0.08 | 0.32 | 0.34 | 2.09 | 3.34 | 0.71 | 0.30 | 1.39 | 0.50 | 1.76 | 0.62 | 0.86 | 0.21 | 0.10 | 0.19 |
| 3.25 | 0.10 | 0.08 | 3.71 | 0.59 | 1.07 | 0.20 | 0.33 | 0 | 2.91 | 0.33 | 1.80 | 0.03 | 0.10 | 0.19 | 0.45 | 0.58 | 1.93 | 3.05 | 0.82 | 0.35 | 1.66 | 0.94 | 2.05 | 0.49 | 0.68 | 0.45 | 0.34 | 0.41 |
| 3.35 | 0.21 | 0.06 | 3.37 | 0.99 | 0.88 | 0.34 | 0.49 | 0 | 3.31 | 0.73 | 1.23 | 0.11 | 0.21 | 0.33 | 0.57 | 0.78 | 1.83 | 2.39 | 0.83 | 0.44 | 1.94 | 1.22 | 1.95 | 0.47 | 0.53 | 0.72 | 0.66 | 0.58 |
| 3.45 | 0.38 | 0.17 | 2.80 | 1.04 | 0.62 | 0.70 | 0.62 | 0.05 | 3.33 | 0.97 | 1.01 | 0.21 | 0.34 | 0.48 | 0.74 | 1.00 | 1.75 | 1.89 | 0.80 | 0.49 | 1.66 | 1.39 | 1.95 | 0.41 | 0.49 | 1.04 | 1.04 | 1.01 |
| 3.55 | 0.59 | 0.30 | 2.28 | 1.44 | 0.54 | 0.91 | 0.87 | 0.13 | 3.13 | 1.16 | 0.88 | 0.50 | 0.47 | 0.71 | 0.74 | 1.11 | 1.50 | 1.61 | 0.85 | 0.52 | 1.76 | 1.49 | 2.13 | 0.45 | 0.38 | 1.32 | 1.33 | 1.48 |
| 3.65 | 0.81 | 0.47 | 1.73 | 1.56 | 0.38 | 1.25 | 1.31 | 0.33 | 2.67 | 1.60 | 0.57 | 0.68 | 0.77 | 0.81 | 0.87 | 1.30 | 1.46 | 1.17 | 0.84 | 0.53 | 1.63 | 1.53 | 2.03 | 0.42 | 0.33 | 1.55 | 1.71 | 1.71 |
| 3.75 | 1.03 | 0.67 | 1.40 | 1.69 | 0.41 | 1.58 | 1.64 | 0.48 | 2.21 | 1.66 | 0.54 | 1.18 | 1.00 | 0.96 | 0.85 | 1.48 | 1.24 | 0.99 | 0.66 | 0.62 | 1.55 | 1.69 | 1.89 | 0.36 | 0.35 | 1.59 | 1.98 | 1.83 |
| 3.85 | 1.44 | 0.83 | 1.22 | 1.59 | 0.29 | 1.72 | 1.77 | 0.62 | 1.72 | 1.77 | 0.42 | 1.48 | 1.18 | 1.12 | 0.93 | 1.44 | 1.31 | 0.85 | 0.63 | 0.72 | 1.41 | 1.64 | 1.81 | 0.36 | 0.24 | 1.55 | 1.99 | 2.13 |
| 3.95 | 1.61 | 0.90 | 0.98 | 1.69 | 0.33 | 1.97 | 1.99 | 0.89 | 1.46 | 1.83 | 0.43 | 1.72 | 1.44 | 1.26 | 0.89 | 1.50 | 1.09 | 0.72 | 0.63 | 0.75 | 1.41 | 1.56 | 1.68 | 0.37 | 0.26 | 1.65 | 1.93 | 1.77 |
| 4.05 | 1.60 | 1.16 | 0.84 | 1.78 | 0.35 | 1.97 | 1.88 | 1.10 | 1.18 | 1.77 | 0.37 | 1.89 | 1.48 | 1.35 | 0.92 | 1.53 | 1.02 | 0.65 | 0.57 | 0.87 | 1.19 | 1.53 | 1.42 | 0.43 | 0.30 | 1.65 | 2.04 | 2.22 |
| 4.15 | 1.73 | 1.42 | 0.74 | 1.53 | 0.32 | 2.06 | 2.17 | 1.21 | 1.02 | 1.75 | 0.43 | 1.94 | 1.67 | 1.41 | 0.89 | 1.57 | 0.98 | 0.62 | 0.71 | 0.82 | 1.21 | 1.42 | 1.30 | 0.48 | 0.30 | 1.71 | 1.89 | 2.06 |
| 4.25 | 1.71 | 1.34 | 0.68 | 1.51 | 0.30 | 2.11 | 1.94 | 1.32 | 0.88 | 1.82 | 0.39 | 1.99 | 1.75 | 1.43 | 0.90 | 1.57 | 0.88 | 0.54 | 0.68 | 0.92 | 1.10 | 1.32 | 1.22 | 0.48 | 0.34 | 1.47 | 2.03 | 2.07 |
| 4.35 | 1.79 | 1.52 | 0.63 | 1.60 | 0.35 | 1.88 | 1.88 | 1.45 | 0.80 | 1.61 | 0.36 | 2.11 | 1.62 | 1.59 | 0.93 | 1.48 | 0.84 | 0.56 | 0.72 | 0.88 | 1.12 | 1.40 | 1.19 | 0.51 | 0.39 | 1.49 | 1.67 | 1.69 |
| 4.45 | 1.65 | 1.56 | 0.58 | 1.56 | 0.39 | 1.69 | 1.73 | 1.51 | 0.75 | 1.51 | 0.42 | 1.93 | 1.71 | 2.06 | 0.90 | 1.34 | 0.79 | 0.51 | 0.72 | 0.92 | 1.04 | 1.32 | 1.07 | 0.52 | 0.42 | 1.23 | 1.52 | 1.66 |
| 4.55 | 1.66 | 1.55 | 0.58 | 1.41 | 0.40 | 1.70 | 1.67 | 1.54 | 0.68 | 1.54 | 0.42 | 1.78 | 1.60 | 2.18 | 0.89 | 1.24 | 0.74 | 0.53 | 0.60 | 0.91 | 0.96 | 1.20 | 1.04 | 0.58 | 0.48 | 1.18 | 1.48 | 1.45 |
| 4.65 | 1.52 | 1.56 | 0.56 | 1.36 | 0.46 | 1.45 | 1.51 | 1.67 | 0.65 | 1.39 | 0.38 | 1.79 | 1.63 | 1.83 | 0.89 | 1.18 | 0.73 | 0.55 | 0.59 | 0.96 | 1.01 | 1.11 | 1.04 | 0.69 | 0.49 | 1.13 | 1.27 | 1.55 |
| 4.75 | 1.74 | 1.48 | 0.53 | 1.37 | 0.52 | 1.38 | 1.42 | 1.68 | 0.59 | 1.49 | 0.48 | 1.56 | 1.43 | 1.38 | 0.86 | 1.12 | 0.71 | 0.53 | 0.67 | 1.03 | 0.87 | 1.16 | 1.03 | 0.62 | 0.57 | 0.98 | 1.08 | 1.30 |
| 4.85 | 1.50 | 1.48 | 0.57 | 1.21 | 0.57 | 1.25 | 1.31 | 1.50 | 0.59 | 1.35 | 0.52 | 1.45 | 1.36 | 1.21 | 0.88 | 1.09 | 0.68 | 0.62 | 0.63 | 1.10 | 0.94 | 1.05 | 1.06 | 0.77 | 0.66 | 0.98 | 1.12 | 1.55 |
| 4.95 | 1.23 | 1.39 | 0.58 | 1.08 | 0.63 | 1.08 | 1.16 | 1.58 | 0.56 | 1.29 | 0.53 | 1.31 | 1.31 | 1.12 | 0.87 | 1.04 | 0.66 | 0.57 | 0.73 | 1.17 | 0.80 | 1.04 | 0.98 | 0.81 | 0.77 | 0.85 | 0.92 | 1.08 |
| 5.05 | 1.17 | 1.26 | 0.58 | 1.03 | 0.69 | 1.02 | 1.10 | 1.32 | 0.57 | 1.27 | 0.61 | 1.25 | 1.19 | 1.06 | 0.91 | 0.99 | 0.67 | 0.60 | 0.66 | 1.19 | 0.87 | 0.96 | 1.05 | 0.89 | 0.81 | 0.83 | 0.80 | 0.99 |
| 5.15 | 1.11 | 1.13 | 0.57 | 1.04 | 0.76 | 0.90 | 1.10 | 1.35 | 0.62 | 1.15 | 0.66 | 1.24 | 1.20 | 1.00 | 0.88 | 1.00 | 0.66 | 0.63 | 0.86 | 1.16 | 0.83 | 0.91 | 1.02 | 1.07 | 0.96 | 0.64 | 0.79 | 0.99 |
| 5.25 | 1.09 | 1.17 | 0.62 | 1.03 | 0.80 | 0.88 | 1.02 | 1.20 | 0.59 | 1.11 | 0.73 | 0.99 | 1.13 | 0.99 | 0.96 | 1.00 | 0.67 | 0.66 | 0.90 | 1.27 | 0.85 | 0.86 | 0.95 | 1.09 | 1.03 | 0.69 | 0.80 | 0.96 |
| 5.35 | 1.10 | 1.03 | 0.68 | 1.02 | 0.94 | 0.88 | 0.95 | 1.28 | 0.59 | 1.09 | 0.82 | 0.99 | 0.98 | 0.96 | 0.94 | 0.99 | 0.76 | 0.69 | 0.81 | 1.21 | 0.80 | 0.88 | 0.99 | 1.12 | 1.17 | 0.70 | 0.77 | 0.94 |
| 5.45 | 1.02 | 1.04 | 0.72 | 0.87 | 1.04 | 0.83 | 0.87 | 1.12 | 0.64 | 1.10 | 0.90 | 1.00 | 0.95 | 0.91 | 0.99 | 0.99 | 0.79 | 0.79 | 0.96 | 1.18 | 0.79 | 0.76 | 0.85 | 1.25 | 1.18 | 0.71 | 0.78 | 0.98 |
| 5.55 | 0.95 | 0.97 | 0.77 | 0.86 | 1.05 | 0.78 | 0.87 | 0.96 | 0.68 | 1.00 | 0.97 | 0.92 | 1.03 | 0.88 | 1.07 | 1.02 | 0.79 | 0.85 | 0.91 | 1.26 | 0.81 | 0.77 | 0.76 | 1.24 | 1.24 | 0.67 | 0.70 | 0.89 |
| 5.65 | 0.87 | 0.93 | 0.78 | 0.82 | 1.11 | 0.85 | 0.80 | 0.97 | 0.68 | 0.94 | 1.13 | 0.85 | 0.86 | 0.88 | 1.09 | 1.06 | 0.85 | 0.89 | 0.92 | 1.29 | 0.78 | 0.80 | 0.70 | 1.27 | 1.29 | 0.68 | 0.73 | 0.95 |
| 5.75 | 0.96 | 0.89 | 0.83 | 0.78 | 1.14 | 0.78 | 0.86 | 0.90 | 0.73 | 0.81 | 1.13 | 0.95 | 0.87 | 0.89 | 1.09 | 1.04 | 0.94 | 0.94 | 0.99 | 1.31 | 0.81 | 0.79 | 0.72 | 1.30 | 1.33 | 0.67 | 0.79 | 0.91 |
| 5.85 | 0.86 | 0.90 | 0.89 | 0.74 | 1.19 | 0.81 | 0.80 | 0.82 | 0.77 | 0.90 | 1.24 | 0.89 | 0.88 | 0.90 | 1.11 | 1.06 | 1.01 | 0.96 | 1.04 | 1.26 | 0.83 | 0.76 | 0.71 | 1.29 | 1.38 | 0.74 | 0.78 | 0.79 |
| 5.95 | 0.90 | 0.87 | 0.98 | 0.76 | 1.17 | 0.86 | 0.79 | 0.90 | 0.83 | 0.82 | 1.18 | 0.89 | 0.86 | 0.88 | 1.06 | 1.02 | 1.01 | 1.04 | 0.95 | 1.21 | 0.85 | 0.76 | 0.66 | 1.31 | 1.30 | 0.78 | 0.81 | 0.81 |

At 800 K:

| r (Å) | Rb–Rb | Rb–Cs | Rb–Cl | Rb–Au | Rb–F | Rb–Tl | Rb–K | Cs–Cs | Cs–Cl | Cs–Au | Cs–F | Cs–Tl | Cs–K | Cl–Cl | Cl–Au | Cl–F | Cl–Tl | Cl–K | Au–Au | Au–F | Au–Tl | Au–K | F–F | F–Tl | F–K | Tl–Tl | Tl–K | K–K |
| --- | --- | --- | --- | --- | --- | --- | --- | --- | --- | --- | --- | --- | --- | --- | --- | --- | --- | --- | --- | --- | --- | --- | --- | --- | --- | --- | --- | --- |
| 1.85 | 0 | 0 | 0 | 0 | 0 | 0 | 0 | 0 | 0 | 0 | 0 | 0 | 0 | 0 | 0 | 0 | 0 | 0 | 0 | 0.37 | 0 | 0 | 0 | 0 | 0 | 0 | 0 | 0 |
| 1.95 | 0 | 0 | 0 | 0 | 0 | 0 | 0 | 0 | 0 | 0 | 0 | 0 | 0 | 0 | 0 | 0 | 0 | 0 | 0 | 3.19 | 0 | 0 | 0 | 0 | 0 | 0 | 0 | 0 |
| 2.05 | 0 | 0 | 0 | 0 | 0 | 0 | 0 | 0 | 0 | 0 | 0 | 0 | 0 | 0 | 0.10 | 0 | 0 | 0 | 0 | 3.11 | 0 | 0 | 0 | 0.37 | 0 | 0 | 0 | 0 |
| 2.15 | 0 | 0 | 0 | 0 | 0.01 | 0 | 0 | 0 | 0 | 0 | 0 | 0 | 0 | 0 | 4.23 | 0 | 0 | 0 | 0 | 0.79 | 0 | 0 | 0 | 3.20 | 0.38 | 0 | 0 | 0 |
| 2.25 | 0 | 0 | 0 | 0 | 0.17 | 0 | 0 | 0 | 0 | 0 | 0.01 | 0 | 0 | 0 | 14.48 | 0 | 0 | 0 | 0 | 0.06 | 0 | 0 | 0 | 8.22 | 2.43 | 0 | 0 | 0 |
| 2.35 | 0 | 0 | 0 | 0 | 1.13 | 0 | 0 | 0 | 0 | 0 | 0.06 | 0 | 0 | 0 | 9.25 | 0 | 0 | 0 | 0 | 0 | 0 | 0 | 0 | 9.34 | 5.61 | 0 | 0 | 0 |
| 2.45 | 0 | 0 | 0 | 0 | 3.17 | 0 | 0 | 0 | 0 | 0 | 0.60 | 0 | 0 | 0 | 2.09 | 0 | 0.05 | 0 | 0 | 0.03 | 0 | 0 | 0.04 | 7.69 | 8.02 | 0 | 0 | 0 |
| 2.55 | 0 | 0 | 0 | 0 | 5.36 | 0 | 0 | 0 | 0 | 0 | 1.80 | 0 | 0 | 0 | 0.29 | 0 | 0.31 | 0.06 | 0 | 0.06 | 0 | 0 | 0.11 | 5.42 | 7.73 | 0 | 0 | 0 |
| 2.65 | 0 | 0 | 0.03 | 0 | 6.08 | 0 | 0 | 0 | 0 | 0 | 3.37 | 0 | 0 | 0 | 0.03 | 0.01 | 0.67 | 0.33 | 0.09 | 0.09 | 0.03 | 0 | 0.24 | 3.65 | 6.63 | 0 | 0 | 0 |
| 2.75 | 0 | 0 | 0.22 | 0 | 5.24 | 0 | 0 | 0 | 0.01 | 0 | 4.13 | 0 | 0 | 0 | 0.04 | 0.02 | 1.26 | 1.07 | 0.31 | 0.07 | 0.12 | 0.01 | 0.51 | 2.47 | 4.52 | 0 | 0 | 0.02 |
| 2.85 | 0 | 0 | 0.80 | 0.01 | 4.03 | 0 | 0 | 0 | 0.06 | 0 | 4.21 | 0 | 0 | 0 | 0.09 | 0.07 | 1.75 | 2.32 | 0.57 | 0.14 | 0.37 | 0.07 | 0.84 | 1.66 | 3.03 | 0.02 | 0 | 0.03 |
| 2.95 | 0 | 0 | 1.77 | 0.05 | 2.94 | 0 | 0.02 | 0 | 0.36 | 0.02 | 3.71 | 0 | 0.01 | 0.01 | 0.17 | 0.12 | 2.00 | 3.05 | 0.75 | 0.26 | 0.71 | 0.16 | 1.14 | 1.19 | 2.08 | 0.06 | 0.01 | 0.07 |
| 3.05 | 0 | 0.01 | 2.81 | 0.21 | 2.12 | 0.01 | 0.04 | 0 | 1.05 | 0.05 | 2.81 | 0 | 0.02 | 0.05 | 0.28 | 0.24 | 1.94 | 3.54 | 0.84 | 0.25 | 1.14 | 0.44 | 1.38 | 0.91 | 1.41 | 0.20 | 0.05 | 0.17 |
| 3.15 | 0.04 | 0 | 3.41 | 0.43 | 1.47 | 0.05 | 0.15 | 0 | 1.99 | 0.15 | 2.38 | 0.01 | 0.06 | 0.12 | 0.39 | 0.41 | 1.94 | 3.23 | 0.75 | 0.28 | 1.20 | 0.55 | 1.67 | 0.78 | 0.97 | 0.19 | 0.19 | 0.35 |
| 3.25 | 0.12 | 0.03 | 3.45 | 0.71 | 1.22 | 0.18 | 0.32 | 0 | 2.86 | 0.41 | 1.58 | 0.08 | 0.12 | 0.21 | 0.42 | 0.54 | 1.91 | 2.89 | 0.86 | 0.30 | 1.43 | 0.85 | 1.84 | 0.60 | 0.66 | 0.40 | 0.34 | 0.50 |
| 3.35 | 0.17 | 0.04 | 3.04 | 0.98 | 0.88 | 0.43 | 0.53 | 0.01 | 3.24 | 0.71 | 1.25 | 0.17 | 0.26 | 0.33 | 0.54 | 0.74 | 1.70 | 2.32 | 0.92 | 0.43 | 1.44 | 1.04 | 1.93 | 0.64 | 0.65 | 0.68 | 0.61 | 0.61 |
| 3.45 | 0.26 | 0.13 | 2.56 | 1.13 | 0.64 | 0.63 | 0.69 | 0.04 | 3.26 | 1.07 | 0.97 | 0.30 | 0.42 | 0.51 | 0.62 | 0.94 | 1.58 | 1.88 | 0.79 | 0.40 | 1.32 | 1.25 | 1.94 | 0.57 | 0.53 | 1.10 | 0.94 | 0.98 |
| 3.55 | 0.46 | 0.33 | 2.20 | 1.43 | 0.55 | 1.06 | 0.84 | 0.13 | 2.99 | 1.32 | 0.85 | 0.45 | 0.60 | 0.62 | 0.71 | 1.12 | 1.47 | 1.56 | 0.76 | 0.54 | 1.54 | 1.21 | 1.84 | 0.57 | 0.41 | 1.44 | 1.17 | 1.28 |
| 3.65 | 0.63 | 0.43 | 1.80 | 1.71 | 0.48 | 1.34 | 1.30 | 0.26 | 2.60 | 1.62 | 0.57 | 0.79 | 0.79 | 0.79 | 0.82 | 1.31 | 1.23 | 1.16 | 0.85 | 0.59 | 1.36 | 1.53 | 1.80 | 0.51 | 0.32 | 1.42 | 1.62 | 1.31 |
| 3.75 | 0.73 | 0.61 | 1.45 | 1.76 | 0.44 | 1.71 | 1.37 | 0.39 | 2.16 | 1.85 | 0.48 | 1.09 | 0.96 | 0.99 | 0.88 | 1.32 | 1.18 | 0.96 | 0.79 | 0.60 | 1.24 | 1.49 | 1.84 | 0.47 | 0.38 | 1.65 | 1.77 | 1.73 |
| 3.85 | 0.95 | 0.67 | 1.20 | 1.74 | 0.39 | 1.89 | 1.60 | 0.55 | 1.77 | 1.84 | 0.48 | 1.22 | 1.30 | 1.09 | 0.86 | 1.39 | 1.11 | 0.89 | 0.96 | 0.62 | 1.34 | 1.47 | 1.82 | 0.48 | 0.37 | 1.72 | 2.01 | 1.71 |
| 3.95 | 1.03 | 1.04 | 1.02 | 1.71 | 0.42 | 2.14 | 1.63 | 0.62 | 1.52 | 1.71 | 0.45 | 1.65 | 1.54 | 1.18 | 0.91 | 1.42 | 0.98 | 0.73 | 0.87 | 0.68 | 1.18 | 1.48 | 1.68 | 0.52 | 0.34 | 1.98 | 2.14 | 1.80 |
| 4.05 | 1.09 | 1.22 | 0.85 | 1.63 | 0.34 | 2.08 | 1.84 | 1.05 | 1.30 | 1.81 | 0.46 | 1.79 | 1.69 | 1.24 | 0.85 | 1.50 | 0.98 | 0.67 | 0.82 | 0.71 | 1.13 | 1.35 | 1.50 | 0.49 | 0.33 | 1.72 | 1.90 | 2.03 |
| 4.15 | 1.30 | 1.30 | 0.80 | 1.70 | 0.38 | 2.12 | 1.85 | 1.01 | 1.10 | 1.72 | 0.45 | 1.72 | 1.68 | 1.33 | 0.93 | 1.53 | 0.90 | 0.58 | 0.85 | 0.78 | 1.21 | 1.37 | 1.36 | 0.54 | 0.34 | 1.80 | 1.93 | 1.81 |
| 4.25 | 1.43 | 1.39 | 0.71 | 1.58 | 0.42 | 2.13 | 1.88 | 1.19 | 0.94 | 1.78 | 0.40 | 1.72 | 1.83 | 1.34 | 0.89 | 1.58 | 0.83 | 0.58 | 0.63 | 0.74 | 1.13 | 1.30 | 1.27 | 0.56 | 0.40 | 1.55 | 1.78 | 1.79 |
| 4.35 | 1.51 | 1.52 | 0.65 | 1.51 | 0.38 | 2.10 | 1.95 | 1.07 | 0.82 | 1.71 | 0.40 | 1.79 | 1.65 | 1.52 | 0.90 | 1.47 | 0.75 | 0.60 | 0.73 | 0.80 | 1.08 | 1.40 | 1.17 | 0.56 | 0.46 | 1.71 | 1.66 | 1.55 |
| 4.45 | 1.37 | 1.55 | 0.58 | 1.43 | 0.45 | 1.97 | 1.83 | 1.23 | 0.79 | 1.71 | 0.43 | 1.73 | 1.81 | 2.02 | 0.93 | 1.29 | 0.76 | 0.54 | 0.66 | 0.82 | 0.99 | 1.20 | 1.14 | 0.62 | 0.40 | 1.66 | 1.50 | 1.55 |
| 4.55 | 1.47 | 1.56 | 0.58 | 1.38 | 0.47 | 1.87 | 1.73 | 1.28 | 0.72 | 1.50 | 0.44 | 1.61 | 1.68 | 2.10 | 0.89 | 1.25 | 0.76 | 0.54 | 0.67 | 0.91 | 0.97 | 1.11 | 1.03 | 0.71 | 0.45 | 1.42 | 1.43 | 1.43 |
| 4.65 | 1.19 | 1.61 | 0.58 | 1.41 | 0.54 | 1.78 | 1.64 | 1.38 | 0.69 | 1.48 | 0.48 | 1.48 | 1.56 | 1.75 | 0.90 | 1.20 | 0.68 | 0.56 | 0.72 | 0.94 | 0.91 | 1.08 | 1.05 | 0.72 | 0.54 | 1.12 | 1.27 | 1.33 |
| 4.75 | 1.30 | 1.50 | 0.58 | 1.26 | 0.56 | 1.55 | 1.48 | 1.49 | 0.67 | 1.46 | 0.52 | 1.52 | 1.62 | 1.36 | 0.91 | 1.17 | 0.67 | 0.56 | 0.76 | 0.96 | 0.96 | 1.24 | 1.06 | 0.74 | 0.67 | 1.20 | 1.21 | 1.29 |
| 4.85 | 1.27 | 1.44 | 0.59 | 1.12 | 0.58 | 1.40 | 1.50 | 1.28 | 0.67 | 1.33 | 0.47 | 1.28 | 1.50 | 1.21 | 0.90 | 1.07 | 0.68 | 0.58 | 0.72 | 0.99 | 0.86 | 0.99 | 0.99 | 0.80 | 0.70 | 0.98 | 1.03 | 1.31 |
| 4.95 | 1.23 | 1.47 | 0.58 | 1.16 | 0.66 | 1.39 | 1.38 | 1.25 | 0.64 | 1.30 | 0.58 | 1.27 | 1.47 | 1.18 | 0.98 | 1.05 | 0.69 | 0.59 | 0.76 | 1.04 | 0.93 | 1.02 | 1.02 | 0.90 | 0.71 | 0.92 | 0.95 | 1.03 |
| 5.05 | 1.16 | 1.30 | 0.60 | 1.04 | 0.73 | 1.23 | 1.18 | 1.28 | 0.60 | 1.17 | 0.57 | 1.23 | 1.44 | 1.09 | 0.94 | 1.04 | 0.72 | 0.61 | 0.79 | 1.06 | 0.74 | 0.94 | 0.95 | 0.85 | 0.88 | 0.90 | 0.95 | 0.94 |
| 5.15 | 1.06 | 1.27 | 0.62 | 0.99 | 0.72 | 1.10 | 1.16 | 1.11 | 0.61 | 1.20 | 0.67 | 1.04 | 1.28 | 1.05 | 0.95 | 1.06 | 0.68 | 0.64 | 0.80 | 1.10 | 0.80 | 0.95 | 1.03 | 1.03 | 0.86 | 0.92 | 0.84 | 0.91 |
| 5.25 | 1.01 | 1.24 | 0.65 | 0.96 | 0.88 | 1.07 | 1.10 | 1.21 | 0.63 | 1.12 | 0.77 | 1.09 | 1.26 | 1.03 | 0.94 | 1.02 | 0.71 | 0.67 | 0.81 | 1.17 | 0.90 | 0.91 | 0.94 | 1.09 | 1.02 | 0.83 | 0.85 | 0.85 |
| 5.35 | 0.95 | 1.18 | 0.68 | 1.01 | 0.96 | 0.99 | 1.01 | 1.13 | 0.63 | 1.07 | 0.81 | 0.95 | 1.24 | 1.00 | 1.06 | 1.03 | 0.75 | 0.72 | 0.88 | 1.15 | 0.86 | 0.82 | 0.96 | 1.16 | 1.03 | 0.83 | 0.76 | 0.86 |
| 5.45 | 0.98 | 1.11 | 0.69 | 0.90 | 1.02 | 0.90 | 0.96 | 0.97 | 0.62 | 1.12 | 0.88 | 0.97 | 1.19 | 0.98 | 1.03 | 1.05 | 0.81 | 0.76 | 0.87 | 1.22 | 0.85 | 0.76 | 0.89 | 1.25 | 1.03 | 0.74 | 0.78 | 0.75 |
| 5.55 | 0.82 | 1.10 | 0.76 | 0.82 | 1.00 | 0.88 | 0.91 | 1.02 | 0.66 | 1.04 | 0.98 | 0.86 | 1.12 | 0.97 | 1.09 | 1.03 | 0.85 | 0.79 | 0.86 | 1.18 | 0.71 | 0.78 | 0.82 | 1.20 | 1.14 | 0.78 | 0.78 | 0.77 |
| 5.65 | 0.84 | 1.02 | 0.80 | 0.78 | 1.13 | 0.89 | 0.94 | 0.97 | 0.73 | 0.99 | 1.05 | 0.88 | 1.00 | 0.93 | 1.10 | 1.00 | 0.86 | 0.88 | 0.97 | 1.18 | 0.78 | 0.76 | 0.78 | 1.30 | 1.19 | 0.84 | 0.73 | 0.78 |
| 5.75 | 0.90 | 1.01 | 0.85 | 0.74 | 1.11 | 0.85 | 0.93 | 0.89 | 0.74 | 0.88 | 1.09 | 0.83 | 1.02 | 0.94 | 1.11 | 1.00 | 0.92 | 0.95 | 0.95 | 1.23 | 0.81 | 0.80 | 0.79 | 1.30 | 1.21 | 0.82 | 0.80 | 0.70 |
| 5.85 | 0.83 | 1.02 | 0.91 | 0.75 | 1.20 | 0.92 | 0.91 | 0.87 | 0.80 | 0.87 | 1.19 | 0.89 | 0.91 | 0.92 | 1.12 | 0.98 | 0.97 | 1.00 | 0.96 | 1.18 | 0.73 | 0.74 | 0.81 | 1.29 | 1.27 | 0.84 | 0.77 | 0.84 |
| 5.95 | 0.89 | 1.03 | 0.94 | 0.69 | 1.18 | 0.89 | 0.92 | 0.96 | 0.80 | 0.83 | 1.21 | 0.84 | 0.96 | 0.94 | 1.13 | 1.00 | 1.00 | 1.02 | 0.98 | 1.19 | 0.81 | 0.72 | 0.78 | 1.35 | 1.20 | 0.80 | 0.77 | 0.75 |

At 900 K:

| r (Å) | Rb–Rb | Rb–Cs | Rb–Cl | Rb–Au | Rb–F | Rb–Tl | Rb–K | Cs–Cs | Cs–Cl | Cs–Au | Cs–F | Cs–Tl | Cs–K | Cl–Cl | Cl–Au | Cl–F | Cl–Tl | Cl–K | Au–Au | Au–F | Au–Tl | Au–K | F–F | F–Tl | F–K | Tl–Tl | Tl–K | K–K |
| --- | --- | --- | --- | --- | --- | --- | --- | --- | --- | --- | --- | --- | --- | --- | --- | --- | --- | --- | --- | --- | --- | --- | --- | --- | --- | --- | --- | --- |
| 1.85 | 0 | 0 | 0 | 0 | 0 | 0 | 0 | 0 | 0 | 0 | 0 | 0 | 0 | 0 | 0 | 0 | 0 | 0 | 0 | 0.29 | 0 | 0 | 0 | 0 | 0 | 0 | 0 | 0 |
| 1.95 | 0 | 0 | 0 | 0 | 0 | 0 | 0 | 0 | 0 | 0 | 0 | 0 | 0 | 0 | 0 | 0 | 0 | 0 | 0 | 1.43 | 0 | 0 | 0 | 0.01 | 0 | 0 | 0 | 0 |
| 2.05 | 0 | 0 | 0 | 0 | 0 | 0 | 0 | 0 | 0 | 0 | 0 | 0 | 0 | 0 | 0.20 | 0 | 0 | 0 | 0 | 1.22 | 0 | 0 | 0 | 0.61 | 0.06 | 0 | 0 | 0 |
| 2.15 | 0 | 0 | 0 | 0 | 0.03 | 0 | 0 | 0 | 0 | 0 | 0 | 0 | 0 | 0 | 4.46 | 0 | 0 | 0 | 0 | 0.30 | 0 | 0 | 0 | 3.83 | 0.74 | 0 | 0 | 0 |
| 2.25 | 0 | 0 | 0 | 0 | 0.34 | 0 | 0 | 0 | 0 | 0 | 0.03 | 0 | 0 | 0 | 14.65 | 0 | 0 | 0 | 0 | 0.05 | 0 | 0 | 0 | 8.00 | 2.90 | 0 | 0 | 0 |
| 2.35 | 0 | 0 | 0 | 0 | 1.79 | 0 | 0 | 0 | 0 | 0 | 0.13 | 0 | 0 | 0 | 10.70 | 0 | 0.01 | 0 | 0 | 0.02 | 0 | 0 | 0.01 | 9.42 | 6.40 | 0 | 0 | 0 |
| 2.45 | 0 | 0 | 0 | 0 | 3.90 | 0 | 0 | 0 | 0 | 0 | 0.87 | 0 | 0 | 0 | 2.81 | 0 | 0.05 | 0 | 0.01 | 0.03 | 0 | 0 | 0.04 | 7.29 | 9.28 | 0 | 0 | 0 |
| 2.55 | 0 | 0 | 0 | 0 | 5.71 | 0 | 0 | 0 | 0 | 0 | 1.90 | 0 | 0 | 0 | 0.40 | 0 | 0.36 | 0.06 | 0.03 | 0.07 | 0.01 | 0 | 0.17 | 5.54 | 8.29 | 0 | 0 | 0 |
| 2.65 | 0 | 0 | 0.05 | 0 | 6.16 | 0 | 0 | 0 | 0 | 0 | 3.51 | 0 | 0 | 0 | 0.13 | 0.01 | 0.87 | 0.30 | 0.11 | 0.10 | 0.03 | 0.01 | 0.34 | 3.52 | 6.83 | 0 | 0 | 0 |
| 2.75 | 0 | 0 | 0.22 | 0 | 5.33 | 0 | 0 | 0 | 0.01 | 0 | 4.30 | 0 | 0 | 0 | 0.08 | 0.03 | 1.44 | 1.05 | 0.33 | 0.12 | 0.19 | 0.01 | 0.55 | 2.31 | 5.03 | 0 | 0 | 0 |
| 2.85 | 0 | 0 | 0.81 | 0.03 | 4.17 | 0 | 0 | 0 | 0.09 | 0 | 4.10 | 0 | 0 | 0.01 | 0.14 | 0.09 | 1.89 | 1.96 | 0.48 | 0.12 | 0.42 | 0.03 | 0.95 | 1.48 | 3.67 | 0 | 0.01 | 0.03 |
| 2.95 | 0.01 | 0 | 1.71 | 0.06 | 3.04 | 0 | 0.03 | 0 | 0.42 | 0.01 | 3.33 | 0 | 0 | 0.03 | 0.19 | 0.15 | 2.11 | 2.77 | 0.58 | 0.18 | 0.73 | 0.21 | 1.20 | 1.14 | 2.25 | 0.06 | 0.02 | 0.12 |
| 3.05 | 0.02 | 0 | 2.61 | 0.26 | 2.09 | 0.03 | 0.04 | 0 | 1.19 | 0.09 | 2.61 | 0 | 0 | 0.07 | 0.24 | 0.24 | 1.94 | 3.08 | 0.67 | 0.21 | 0.91 | 0.44 | 1.59 | 0.95 | 1.53 | 0.11 | 0.10 | 0.24 |
| 3.15 | 0.04 | 0 | 3.07 | 0.37 | 1.69 | 0.08 | 0.12 | 0.01 | 1.89 | 0.24 | 2.11 | 0.02 | 0.09 | 0.13 | 0.33 | 0.40 | 2.09 | 2.90 | 0.70 | 0.23 | 1.42 | 0.50 | 1.77 | 0.68 | 1.25 | 0.29 | 0.26 | 0.46 |
| 3.25 | 0.13 | 0.02 | 3.21 | 0.73 | 1.19 | 0.21 | 0.25 | 0 | 2.71 | 0.43 | 1.59 | 0.05 | 0.09 | 0.25 | 0.46 | 0.57 | 1.82 | 2.64 | 0.65 | 0.28 | 1.13 | 0.69 | 1.91 | 0.57 | 0.92 | 0.57 | 0.42 | 0.59 |
| 3.35 | 0.16 | 0.08 | 2.95 | 0.97 | 0.82 | 0.42 | 0.37 | 0.05 | 3.14 | 0.68 | 1.13 | 0.17 | 0.21 | 0.38 | 0.54 | 0.71 | 1.65 | 2.16 | 0.52 | 0.39 | 1.28 | 1.13 | 2.01 | 0.62 | 0.70 | 0.64 | 0.79 | 1.07 |
| 3.45 | 0.41 | 0.22 | 2.57 | 1.41 | 0.68 | 0.58 | 0.65 | 0.03 | 3.14 | 1.17 | 0.86 | 0.31 | 0.42 | 0.50 | 0.59 | 0.89 | 1.52 | 1.87 | 0.69 | 0.37 | 1.32 | 1.22 | 2.16 | 0.48 | 0.61 | 1.11 | 1.12 | 1.10 |
| 3.55 | 0.52 | 0.28 | 2.08 | 1.49 | 0.59 | 0.98 | 0.87 | 0.14 | 2.76 | 1.28 | 0.78 | 0.54 | 0.54 | 0.69 | 0.67 | 1.02 | 1.38 | 1.54 | 0.69 | 0.46 | 1.40 | 1.28 | 1.87 | 0.48 | 0.45 | 1.37 | 1.45 | 1.39 |
| 3.65 | 0.57 | 0.47 | 1.75 | 1.67 | 0.50 | 1.17 | 1.21 | 0.24 | 2.54 | 1.57 | 0.63 | 0.90 | 0.64 | 0.77 | 0.68 | 1.15 | 1.26 | 1.19 | 0.67 | 0.50 | 1.45 | 1.42 | 1.95 | 0.47 | 0.43 | 1.42 | 1.63 | 1.79 |
| 3.75 | 0.89 | 0.56 | 1.47 | 1.64 | 0.45 | 1.55 | 1.28 | 0.37 | 2.12 | 1.60 | 0.54 | 0.97 | 0.93 | 0.96 | 0.73 | 1.30 | 1.23 | 1.01 | 0.75 | 0.56 | 1.30 | 1.35 | 1.94 | 0.44 | 0.38 | 1.71 | 1.96 | 1.88 |
| 3.85 | 0.99 | 0.81 | 1.23 | 1.71 | 0.36 | 1.64 | 1.51 | 0.51 | 1.78 | 1.89 | 0.51 | 1.22 | 1.14 | 1.10 | 0.76 | 1.29 | 1.12 | 0.93 | 0.75 | 0.64 | 1.14 | 1.51 | 1.98 | 0.49 | 0.45 | 1.79 | 2.08 | 2.06 |
| 3.95 | 1.42 | 1.11 | 1.11 | 1.75 | 0.41 | 1.95 | 1.56 | 0.59 | 1.54 | 1.78 | 0.41 | 1.63 | 1.32 | 1.10 | 0.79 | 1.37 | 1.01 | 0.85 | 0.67 | 0.66 | 1.22 | 1.39 | 1.78 | 0.47 | 0.42 | 1.64 | 2.10 | 1.96 |
| 4.05 | 1.49 | 1.02 | 0.94 | 1.65 | 0.40 | 1.95 | 1.80 | 0.88 | 1.38 | 1.85 | 0.44 | 1.58 | 1.33 | 1.22 | 0.85 | 1.38 | 0.93 | 0.67 | 0.67 | 0.80 | 1.21 | 1.36 | 1.75 | 0.52 | 0.37 | 1.79 | 2.27 | 2.01 |
| 4.15 | 1.51 | 1.22 | 0.81 | 1.66 | 0.38 | 1.99 | 1.83 | 1.08 | 1.13 | 1.75 | 0.37 | 1.61 | 1.65 | 1.24 | 0.84 | 1.36 | 0.93 | 0.64 | 0.76 | 0.82 | 1.17 | 1.29 | 1.34 | 0.49 | 0.33 | 1.68 | 2.15 | 2.02 |
| 4.25 | 1.55 | 1.32 | 0.81 | 1.66 | 0.36 | 1.86 | 1.65 | 0.84 | 1.01 | 1.71 | 0.40 | 1.72 | 1.56 | 1.31 | 0.84 | 1.34 | 0.89 | 0.61 | 0.71 | 0.82 | 1.11 | 1.30 | 1.34 | 0.51 | 0.41 | 1.62 | 1.97 | 2.00 |
| 4.35 | 1.66 | 1.47 | 0.73 | 1.48 | 0.39 | 1.87 | 1.61 | 1.11 | 0.87 | 1.60 | 0.39 | 1.67 | 1.68 | 1.52 | 0.83 | 1.36 | 0.76 | 0.60 | 0.77 | 0.92 | 1.01 | 1.34 | 1.18 | 0.49 | 0.49 | 1.53 | 1.95 | 1.92 |
| 4.45 | 1.65 | 1.54 | 0.64 | 1.59 | 0.40 | 1.71 | 1.60 | 1.41 | 0.83 | 1.63 | 0.46 | 1.81 | 1.66 | 1.99 | 0.82 | 1.29 | 0.80 | 0.60 | 0.64 | 0.98 | 0.96 | 1.27 | 1.18 | 0.56 | 0.48 | 1.49 | 1.75 | 1.71 |
| 4.55 | 1.55 | 1.59 | 0.65 | 1.48 | 0.45 | 1.59 | 1.58 | 1.24 | 0.80 | 1.55 | 0.38 | 1.50 | 1.64 | 2.17 | 0.87 | 1.28 | 0.77 | 0.63 | 0.72 | 0.99 | 0.98 | 1.13 | 1.16 | 0.66 | 0.58 | 1.44 | 1.55 | 1.81 |
| 4.65 | 1.56 | 1.37 | 0.67 | 1.37 | 0.50 | 1.43 | 1.47 | 1.34 | 0.73 | 1.45 | 0.40 | 1.47 | 1.59 | 1.77 | 0.90 | 1.23 | 0.75 | 0.60 | 0.78 | 1.08 | 1.00 | 1.14 | 1.03 | 0.68 | 0.61 | 1.05 | 1.59 | 1.60 |
| 4.75 | 1.58 | 1.48 | 0.64 | 1.43 | 0.51 | 1.37 | 1.46 | 1.57 | 0.73 | 1.37 | 0.45 | 1.41 | 1.50 | 1.38 | 0.90 | 1.18 | 0.74 | 0.59 | 0.67 | 1.03 | 0.86 | 1.13 | 1.11 | 0.75 | 0.70 | 1.17 | 1.26 | 1.51 |
| 4.85 | 1.37 | 1.45 | 0.62 | 1.21 | 0.55 | 1.29 | 1.39 | 1.38 | 0.71 | 1.24 | 0.47 | 1.52 | 1.40 | 1.22 | 0.89 | 1.15 | 0.72 | 0.60 | 0.73 | 1.12 | 0.90 | 1.05 | 1.00 | 0.80 | 0.76 | 1.11 | 1.27 | 1.33 |
| 4.95 | 1.29 | 1.40 | 0.61 | 1.21 | 0.65 | 1.29 | 1.25 | 1.35 | 0.68 | 1.33 | 0.54 | 1.26 | 1.45 | 1.13 | 0.94 | 1.15 | 0.70 | 0.60 | 0.73 | 1.09 | 0.91 | 1.19 | 1.00 | 0.78 | 0.84 | 0.91 | 1.15 | 1.20 |
| 5.05 | 1.27 | 1.36 | 0.66 | 1.16 | 0.71 | 1.13 | 1.02 | 1.31 | 0.66 | 1.27 | 0.62 | 1.16 | 1.24 | 1.08 | 0.95 | 1.13 | 0.75 | 0.66 | 0.83 | 1.11 | 0.84 | 1.05 | 0.97 | 0.83 | 0.83 | 0.88 | 1.11 | 1.26 |
| 5.15 | 1.21 | 1.37 | 0.65 | 1.09 | 0.75 | 1.05 | 1.06 | 1.37 | 0.70 | 1.25 | 0.62 | 1.10 | 1.11 | 1.04 | 0.94 | 1.09 | 0.74 | 0.69 | 0.74 | 1.19 | 0.85 | 0.94 | 0.89 | 1.04 | 0.96 | 0.85 | 0.94 | 1.09 |
| 5.25 | 1.02 | 1.24 | 0.71 | 1.08 | 0.83 | 0.89 | 1.00 | 1.21 | 0.66 | 1.17 | 0.68 | 1.04 | 1.22 | 1.01 | 1.00 | 1.10 | 0.79 | 0.73 | 0.90 | 1.26 | 0.79 | 1.03 | 0.89 | 1.02 | 1.04 | 0.89 | 0.95 | 0.90 |
| 5.35 | 1.04 | 1.12 | 0.71 | 1.00 | 0.85 | 0.90 | 0.86 | 1.34 | 0.66 | 1.16 | 0.70 | 1.04 | 1.09 | 0.96 | 0.98 | 1.07 | 0.81 | 0.73 | 0.83 | 1.29 | 0.91 | 0.89 | 0.80 | 1.08 | 1.08 | 0.77 | 0.85 | 0.91 |
| 5.45 | 0.99 | 1.13 | 0.74 | 0.95 | 0.94 | 0.87 | 0.89 | 1.13 | 0.70 | 1.08 | 0.79 | 0.97 | 1.06 | 0.96 | 1.08 | 1.08 | 0.81 | 0.76 | 0.91 | 1.32 | 0.83 | 0.89 | 0.82 | 1.16 | 1.11 | 0.76 | 0.79 | 0.84 |
| 5.55 | 1.03 | 1.08 | 0.76 | 0.94 | 1.01 | 0.92 | 0.90 | 1.03 | 0.73 | 0.99 | 0.89 | 0.89 | 0.94 | 0.93 | 1.05 | 1.07 | 0.87 | 0.84 | 0.95 | 1.24 | 0.86 | 0.84 | 0.84 | 1.21 | 1.21 | 0.71 | 0.82 | 0.71 |
| 5.65 | 0.94 | 1.01 | 0.82 | 0.87 | 1.07 | 0.89 | 0.84 | 1.01 | 0.74 | 0.92 | 0.96 | 0.89 | 0.91 | 0.94 | 1.09 | 1.07 | 0.92 | 0.91 | 0.93 | 1.35 | 0.86 | 0.76 | 0.76 | 1.18 | 1.26 | 0.81 | 0.86 | 0.81 |
| 5.75 | 0.95 | 1.04 | 0.85 | 0.83 | 1.05 | 0.82 | 0.88 | 1.07 | 0.77 | 0.90 | 1.06 | 0.96 | 0.92 | 0.92 | 1.07 | 1.05 | 0.94 | 0.90 | 0.94 | 1.28 | 0.80 | 0.80 | 0.71 | 1.19 | 1.18 | 0.87 | 0.77 | 0.80 |
| 5.85 | 0.83 | 1.00 | 0.89 | 0.74 | 1.15 | 0.82 | 0.88 | 1.05 | 0.79 | 0.80 | 1.06 | 0.88 | 0.88 | 0.96 | 1.04 | 1.04 | 0.99 | 0.95 | 0.93 | 1.33 | 0.86 | 0.88 | 0.69 | 1.27 | 1.23 | 0.72 | 0.80 | 0.77 |
| 5.95 | 0.72 | 0.92 | 0.92 | 0.80 | 1.19 | 0.82 | 0.80 | 0.91 | 0.83 | 0.82 | 1.12 | 0.90 | 0.87 | 0.94 | 1.07 | 1.01 | 1.01 | 1.02 | 0.92 | 1.23 | 0.82 | 0.83 | 0.73 | 1.27 | 1.24 | 0.83 | 0.75 | 0.65 |

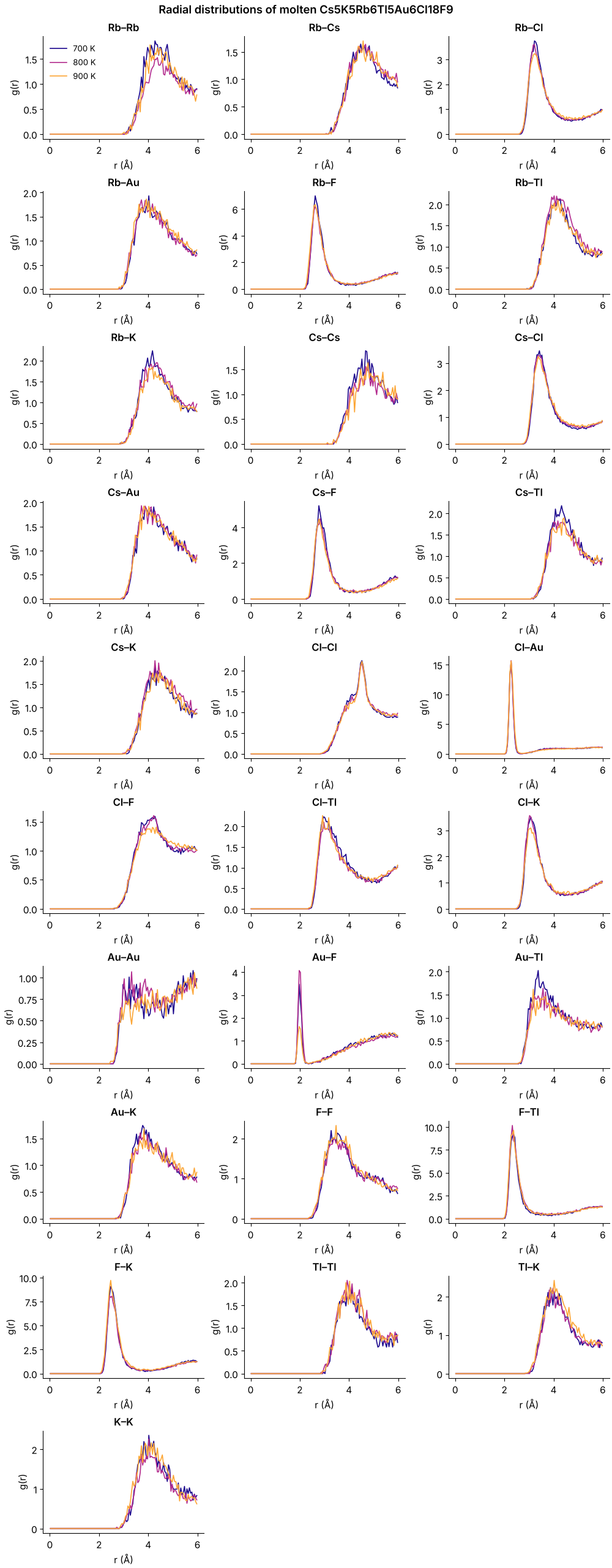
The radial distribution of each pair of elements in molten Cs5K5Rb6Tl5Au6Cl18F9, at 700, 800 and 900 K.

The number of neighbours is the integral of 4πr²ρ g(r) out to the minimum after the first peak, on the finer steps. A peak under 0.8 doesn't count, and a pair is left out unless g(r), smoothed, then falls to under 1 and under 0.6 of the peak within the range gathered.

| T (K) | Pair | Peak (Å) | Height | Minimum (Å) | Of the second round the first | Of the first round the second |
| --- | --- | --- | --- | --- | --- | --- |
| 800 | Rb–Rb | 4.38 | 1.5 | 5.60 | 1.90 | 1.90 |
| 700 | Rb–Cl | 3.23 | 3.7 | 4.75 | 4.62 | 1.54 |
| 800 | Rb–Cl | 3.23 | 3.6 | 4.70 | 4.37 | 1.46 |
| 900 | Rb–Cl | 3.23 | 3.2 | 4.85 | 4.43 | 1.48 |
| 700 | Rb–Au | 4.03 | 1.9 | 5.85 | 2.66 | 2.66 |
| 700 | Rb–F | 2.62 | 7.0 | 4.30 | 1.93 | 1.29 |
| 800 | Rb–F | 2.62 | 6.2 | 4.10 | 1.75 | 1.17 |
| 900 | Rb–F | 2.62 | 6.3 | 4.30 | 1.84 | 1.23 |
| 700 | Rb–Tl | 4.28 | 2.1 | 5.80 | 2.17 | 2.61 |
| 800 | Rb–Tl | 4.03 | 2.2 | 5.55 | 2.10 | 2.52 |
| 900 | Rb–Tl | 4.17 | 2.1 | 5.85 | 2.07 | 2.49 |
| 700 | Cs–Cs | 4.67 | 1.9 | 5.85 | 2.05 | 2.05 |
| 700 | Cs–Cl | 3.43 | 3.5 | 5.00 | 5.31 | 1.47 |
| 800 | Cs–Cl | 3.38 | 3.3 | 5.15 | 5.51 | 1.53 |
| 900 | Cs–Cl | 3.38 | 3.2 | 5.35 | 5.76 | 1.60 |
| 700 | Cs–Au | 3.88 | 1.9 | 5.80 | 2.79 | 2.32 |
| 700 | Cs–F | 2.78 | 5.2 | 4.35 | 1.83 | 1.02 |
| 800 | Cs–F | 2.83 | 4.5 | 4.35 | 1.69 | 0.94 |
| 900 | Cs–F | 2.78 | 4.5 | 4.20 | 1.52 | 0.85 |
| 700 | Cs–Tl | 4.33 | 2.2 | 5.65 | 2.11 | 2.11 |
| 800 | Cs–Tl | 4.38 | 1.8 | 5.75 | 1.96 | 1.96 |
| 900 | Cs–Tl | 4.42 | 1.9 | 5.65 | 1.79 | 1.79 |
| 700 | Cl–Cl | 4.53 | 2.2 | 5.60 | 6.72 | 6.72 |
| 800 | Cl–Cl | 4.53 | 2.2 | 5.75 | 6.93 | 6.93 |
| 900 | Cl–Cl | 4.53 | 2.2 | 5.75 | 6.59 | 6.59 |
| 700 | Cl–Au | 2.27 | 15.5 | 2.75 | 0.62 | 1.86 |
| 800 | Cl–Au | 2.27 | 15.7 | 2.75 | 0.61 | 1.83 |
| 900 | Cl–Au | 2.27 | 15.6 | 2.75 | 0.64 | 1.93 |
| 700 | Cl–Tl | 2.98 | 2.2 | 5.15 | 1.44 | 5.17 |
| 800 | Cl–Tl | 2.98 | 2.1 | 4.80 | 1.11 | 4.00 |
| 900 | Cl–Tl | 2.93 | 2.3 | 5.00 | 1.20 | 4.33 |
| 700 | Cl–K | 3.08 | 3.5 | 4.50 | 1.08 | 3.87 |
| 800 | Cl–K | 3.03 | 3.6 | 4.60 | 1.08 | 3.89 |
| 900 | Cl–K | 3.08 | 3.1 | 4.80 | 1.09 | 3.91 |
| 700 | Au–F | 1.98 | 3.5 | 2.40 | 0.14 | 0.10 |
| 800 | Au–F | 1.98 | 4.1 | 2.40 | 0.18 | 0.12 |
| 900 | Au–F | 1.98 | 1.6 | 2.40 | 0.07 | 0.05 |
| 700 | Au–Tl | 3.38 | 2.0 | 5.70 | 1.92 | 2.31 |
| 800 | Au–Tl | 3.58 | 1.6 | 5.60 | 1.64 | 1.97 |
| 900 | Au–K | 3.83 | 1.7 | 5.70 | 1.75 | 2.10 |
| 800 | F–F | 3.38 | 2.0 | 5.65 | 3.70 | 3.70 |
| 900 | F–F | 3.48 | 2.3 | 5.85 | 3.90 | 3.90 |
| 700 | F–Tl | 2.38 | 9.2 | 3.85 | 0.94 | 1.70 |
| 800 | F–Tl | 2.33 | 10.2 | 3.80 | 1.01 | 1.82 |
| 900 | F–Tl | 2.38 | 9.6 | 3.55 | 0.90 | 1.62 |
| 700 | F–K | 2.48 | 9.1 | 3.90 | 1.13 | 2.03 |
| 800 | F–K | 2.43 | 8.1 | 4.05 | 1.08 | 1.94 |
| 900 | F–K | 2.48 | 9.7 | 4.15 | 1.19 | 2.15 |
| 700 | Tl–Tl | 4.12 | 1.9 | 5.55 | 1.65 | 1.65 |
| 800 | Tl–Tl | 3.93 | 2.0 | 5.50 | 1.73 | 1.73 |
| 900 | Tl–Tl | 4.03 | 2.0 | 5.55 | 1.66 | 1.66 |
| 700 | Tl–K | 3.88 | 2.2 | 5.60 | 1.93 | 1.93 |
| 800 | Tl–K | 3.98 | 2.2 | 5.65 | 1.88 | 1.88 |
| 800 | K–K | 4.03 | 2.3 | 5.70 | 1.94 | 1.94 |

### Diffusion

The mean squared displacement of Rb, in Å²:

| Time (ps) | 700 K | 800 K | 900 K |
| --- | --- | --- | --- |
| 0.1 | 0.17 | 0.20 | 0.22 |
| 0.2 | 0.49 | 0.58 | 0.65 |
| 0.3 | 0.75 | 0.93 | 1.06 |
| 0.4 | 0.93 | 1.20 | 1.39 |
| 0.7 | 1.37 | 1.87 | 2.22 |
| 1.2 | 1.98 | 2.79 | 3.46 |
| 1.9 | 2.67 | 3.89 | 5.11 |
| 3.1 | 3.75 | 5.60 | 7.90 |
| 5.0 | 5.39 | 8.22 | 12.51 |
| 7.5 | 7.47 | 11.62 | 18.57 |
| 10.0 | 9.78 | 14.98 | 24.72 |
| 12.5 | 11.73 | 17.76 | 29.93 |
| 15.0 | 13.67 | 20.08 | 36.03 |
| 17.5 | 15.96 | 23.43 | 42.15 |
| 20.0 | 18.49 | 26.20 | 49.18 |

The mean squared displacement of Cs, in Å²:

| Time (ps) | 700 K | 800 K | 900 K |
| --- | --- | --- | --- |
| 0.1 | 0.12 | 0.14 | 0.15 |
| 0.2 | 0.38 | 0.44 | 0.50 |
| 0.3 | 0.65 | 0.78 | 0.88 |
| 0.4 | 0.88 | 1.09 | 1.24 |
| 0.7 | 1.36 | 1.78 | 2.10 |
| 1.2 | 1.96 | 2.71 | 3.25 |
| 1.9 | 2.63 | 3.82 | 4.68 |
| 3.1 | 3.60 | 5.60 | 7.03 |
| 5.0 | 5.10 | 8.16 | 10.74 |
| 7.5 | 6.97 | 11.52 | 15.49 |
| 10.0 | 8.98 | 15.13 | 20.79 |
| 12.5 | 10.99 | 18.27 | 26.04 |
| 15.0 | 12.83 | 21.89 | 31.53 |
| 17.5 | 14.66 | 25.53 | 37.11 |
| 20.0 | 16.37 | 28.71 | 43.36 |

The mean squared displacement of Cl, in Å²:

| Time (ps) | 700 K | 800 K | 900 K |
| --- | --- | --- | --- |
| 0.1 | 0.30 | 0.34 | 0.38 |
| 0.2 | 0.64 | 0.76 | 0.88 |
| 0.3 | 0.90 | 1.10 | 1.30 |
| 0.4 | 1.18 | 1.47 | 1.76 |
| 0.7 | 1.90 | 2.44 | 2.99 |
| 1.2 | 2.81 | 3.79 | 4.78 |
| 1.9 | 3.84 | 5.43 | 7.01 |
| 3.1 | 5.44 | 7.97 | 10.61 |
| 5.0 | 7.77 | 11.64 | 15.95 |
| 7.5 | 10.75 | 16.05 | 22.70 |
| 10.0 | 13.48 | 20.54 | 29.32 |
| 12.5 | 16.06 | 24.56 | 35.68 |
| 15.0 | 18.47 | 28.55 | 42.08 |
| 17.5 | 20.76 | 32.69 | 47.79 |
| 20.0 | 23.30 | 37.11 | 54.69 |

The mean squared displacement of Au, in Å²:

| Time (ps) | 700 K | 800 K | 900 K |
| --- | --- | --- | --- |
| 0.1 | 0.08 | 0.09 | 0.10 |
| 0.2 | 0.26 | 0.30 | 0.32 |
| 0.3 | 0.49 | 0.56 | 0.62 |
| 0.4 | 0.72 | 0.84 | 0.93 |
| 0.7 | 1.32 | 1.60 | 1.84 |
| 1.2 | 1.98 | 2.55 | 3.13 |
| 1.9 | 2.70 | 3.69 | 4.72 |
| 3.1 | 3.86 | 5.50 | 7.26 |
| 5.0 | 5.57 | 8.20 | 11.37 |
| 7.5 | 7.78 | 11.62 | 17.02 |
| 10.0 | 9.89 | 15.33 | 22.58 |
| 12.5 | 11.90 | 18.80 | 28.20 |
| 15.0 | 13.95 | 22.22 | 34.30 |
| 17.5 | 15.69 | 25.64 | 39.02 |
| 20.0 | 18.03 | 29.64 | 44.85 |

The mean squared displacement of F, in Å²:

| Time (ps) | 700 K | 800 K | 900 K |
| --- | --- | --- | --- |
| 0.1 | 0.39 | 0.46 | 0.53 |
| 0.2 | 0.61 | 0.78 | 0.91 |
| 0.3 | 0.82 | 1.07 | 1.23 |
| 0.4 | 1.02 | 1.35 | 1.54 |
| 0.7 | 1.53 | 2.14 | 2.43 |
| 1.2 | 2.20 | 3.28 | 3.83 |
| 1.9 | 2.94 | 4.69 | 5.61 |
| 3.1 | 4.15 | 6.95 | 8.56 |
| 5.0 | 5.93 | 10.24 | 13.30 |
| 7.5 | 8.26 | 14.57 | 19.62 |
| 10.0 | 10.48 | 19.20 | 25.70 |
| 12.5 | 12.75 | 23.75 | 31.19 |
| 15.0 | 15.15 | 28.55 | 36.80 |
| 17.5 | 17.70 | 33.15 | 41.74 |
| 20.0 | 20.48 | 37.99 | 46.93 |

The mean squared displacement of Tl, in Å²:

| Time (ps) | 700 K | 800 K | 900 K |
| --- | --- | --- | --- |
| 0.1 | 0.08 | 0.09 | 0.10 |
| 0.2 | 0.27 | 0.31 | 0.34 |
| 0.3 | 0.51 | 0.60 | 0.65 |
| 0.4 | 0.75 | 0.89 | 0.99 |
| 0.7 | 1.34 | 1.69 | 1.94 |
| 1.2 | 1.99 | 2.70 | 3.28 |
| 1.9 | 2.69 | 3.90 | 5.01 |
| 3.1 | 3.75 | 5.73 | 7.95 |
| 5.0 | 5.38 | 8.71 | 12.76 |
| 7.5 | 7.43 | 12.52 | 19.09 |
| 10.0 | 9.39 | 16.25 | 25.81 |
| 12.5 | 11.53 | 19.97 | 31.98 |
| 15.0 | 13.71 | 23.35 | 38.29 |
| 17.5 | 15.96 | 27.13 | 44.36 |
| 20.0 | 18.48 | 30.45 | 52.57 |

The mean squared displacement of K, in Å²:

| Time (ps) | 700 K | 800 K | 900 K |
| --- | --- | --- | --- |
| 0.1 | 0.30 | 0.36 | 0.39 |
| 0.2 | 0.62 | 0.77 | 0.87 |
| 0.3 | 0.80 | 1.02 | 1.18 |
| 0.4 | 0.96 | 1.25 | 1.45 |
| 0.7 | 1.38 | 1.88 | 2.23 |
| 1.2 | 1.96 | 2.81 | 3.41 |
| 1.9 | 2.63 | 3.95 | 4.98 |
| 3.1 | 3.71 | 5.75 | 7.73 |
| 5.0 | 5.44 | 8.66 | 12.09 |
| 7.5 | 7.57 | 12.46 | 17.51 |
| 10.0 | 10.02 | 16.48 | 22.79 |
| 12.5 | 12.18 | 20.37 | 27.41 |
| 15.0 | 14.74 | 24.08 | 31.77 |
| 17.5 | 17.14 | 28.09 | 36.96 |
| 20.0 | 19.56 | 32.37 | 41.33 |

D is a sixth of the slope between a tenth and four tenths of the run, with an error from resampling the atoms. The table has it in 10⁻⁵ cm²/s, which is a tenth of an Å²/ps.

| Element | 700 K | 800 K | 900 K |
| --- | --- | --- | --- |
| Rb | 1.43 ± 0.11 | 1.97 ± 0.15 | 4.01 ± 0.52 |
| Cs | 1.26 ± 0.14 | 2.30 ± 0.22 | 3.61 ± 0.38 |
| Cl | 1.70 ± 0.09 | 2.80 ± 0.15 | 4.27 ± 0.24 |
| Au | 1.36 ± 0.13 | 2.36 ± 0.21 | 3.72 ± 0.38 |
| F | 1.60 ± 0.12 | 3.09 ± 0.23 | 3.72 ± 0.29 |
| Tl | 1.45 ± 0.18 | 2.42 ± 0.28 | 4.34 ± 0.42 |
| K | 1.58 ± 0.22 | 2.62 ± 0.36 | 3.23 ± 0.26 |

### Ionic conductivity

If the ions moved independently with their nominal charges, σ would be Σ N q² D / (V kT), which is 16.02 S/cm when q is in e, D in Å²/ps, V in Å³ and kT in eV. At 700 K that is 16.02 × (48 × 1² × 0.1433 + 40 × 1² × 0.1263 + 144 × 1² × 0.1704 + 48 × 1² × 0.1363 + 72 × 1² × 0.1600 + 40 × 1² × 0.1445 + 40 × 1² × 0.1577)/(15063 × 0.0603) = 1.17 S/cm. Ions that are bound in a complex move together and carry less. So the second value uses the growth of the squared total dipole, Σ q r, between 1 and 3 ps, in the place of 6 t Σ N q² D. Its error is from five blocks.

| T (K) | Independent (S/cm) | Dipole's growth over 6 t V (e²/Å ps) | Together (S/cm) |
| --- | --- | --- | --- |
| 700 | 1.17 ± 0.04 | 2.89e-3 ± 4.86e-4 | 0.77 ± 0.13 |
| 800 | 1.66 ± 0.05 | 3.11e-3 ± 4.82e-4 | 0.72 ± 0.11 |
| 900 | 2.14 ± 0.07 | 4.59e-3 ± 1.39e-3 | 0.95 ± 0.29 |

### Viscosity

The viscosity is V/kT times the integral of a shear stress's correlation with itself. Five independent shear stresses were followed, each in two halves of the run, and the error is the standard error of those ten. The table has the integral in mPa s against its upper limit.

| Limit (ps) | 700 K | 800 K | 900 K |
| --- | --- | --- | --- |
| 0.2 | 0.78 ± 0.04 | 0.54 ± 0.03 | 0.51 ± 0.04 |
| 0.4 | 1.13 ± 0.09 | 0.72 ± 0.06 | 0.64 ± 0.07 |
| 0.6 | 1.40 ± 0.13 | 0.82 ± 0.07 | 0.74 ± 0.10 |
| 0.8 | 1.61 ± 0.16 | 0.89 ± 0.09 | 0.82 ± 0.11 |
| 1.0 | 1.78 ± 0.19 | 0.93 ± 0.11 | 0.88 ± 0.12 |
| 1.2 | 1.88 ± 0.24 | 0.98 ± 0.13 | 0.92 ± 0.14 |
| 1.4 | 1.96 ± 0.27 | 1.01 ± 0.15 | 0.94 ± 0.13 |
| 1.6 | 2.05 ± 0.30 | 1.02 ± 0.16 | 0.95 ± 0.14 |
| 1.8 | 2.12 ± 0.32 | 1.07 ± 0.19 | 0.98 ± 0.15 |
| 2.0 | 2.18 ± 0.35 | 1.12 ± 0.21 | 1.03 ± 0.18 |
| 2.2 | 2.27 ± 0.35 | 1.12 ± 0.23 | 1.08 ± 0.21 |
| 2.4 | 2.39 ± 0.35 | 1.15 ± 0.25 | 1.10 ± 0.21 |
| 2.6 | 2.49 ± 0.36 | 1.17 ± 0.26 | 1.12 ± 0.22 |
| 2.8 | 2.59 ± 0.38 | 1.19 ± 0.27 | 1.14 ± 0.23 |
| 3.0 | 2.68 ± 0.41 | 1.22 ± 0.29 | 1.19 ± 0.25 |
| 3.2 | 2.78 ± 0.44 | 1.23 ± 0.30 | 1.17 ± 0.26 |
| 3.4 | 2.85 ± 0.47 | 1.22 ± 0.30 | 1.19 ± 0.26 |
| 3.6 | 2.91 ± 0.50 | 1.22 ± 0.31 | 1.22 ± 0.26 |
| 3.8 | 2.97 ± 0.51 | 1.21 ± 0.32 | 1.25 ± 0.27 |
| 4.0 | 3.02 ± 0.52 | 1.24 ± 0.32 | 1.24 ± 0.29 |

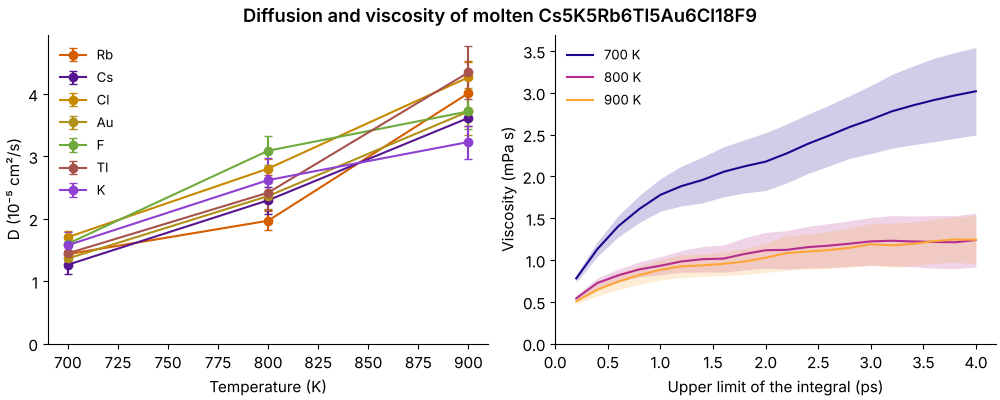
Each element's diffusion coefficient in molten Cs5K5Rb6Tl5Au6Cl18F9 against temperature (left), and the Green–Kubo integral of its shear stress with its standard error (right). Its noise grows with the limit, so a viscosity is read from the first stretch that rises by under 15%, if there is one, and leaves out any later drift.

Noise grows with the limit, so the value taken is the mean over the first stretch, from 0.6, 1, 1.4 or 2 ps to twice that, in which the integral rises by under 15%. Half that stretch's change is added to its error in quadrature. Failing such a stretch the last is used, and gives only a lower limit if the rise is larger than the error. At 700 K it is over 2.65 ± 0.60 mPa s, from 2 to 4 ps. At 800 K it is 1.19 ± 0.29 mPa s, from 2 to 4 ps. At 900 K it is 1.16 ± 0.26 mPa s, from 2 to 4 ps.

## Ion migration in Cs5K5Rb6Tl5Au6Cl18F9, polymorph F1

Barriers to a vacancy's hops by the climbing-image nudged elastic band, and its diffusion by molecular dynamics, in a learned interatomic potential that is given the cell's charge. It asks whether any ion moves easily enough to conduct. Only single vacancies are followed. Interstitials, the cost of making a vacancy, its trapping by dopants, grain boundaries and electronic conduction are left out, and the nuclei are classical. Runs with vacancies were made only for F, which needn't be the most mobile ion. One hop of F was checked in DFT.

Polymorph F1 has several orderings. Only F1-176 was run, and it stands for orderings that have 93% of the weight at 300 K. No run is long enough for the orderings to come to equilibrium, so each keeps the one that it began with unless atoms are seen to move.

### The cell

The hops below are between the numbered atoms of the cell as the potential relaxed it.

Relaxed again in the learned potential, the cell has 54 atoms, with a = 11.615, b = 12.625 and c = 12.938 Å, α = 63.7°, β = 69.5° and γ = 89.3°. Its volume is 29.066 Å³ per atom, 1.1% more than in r²SCAN+rVV10. This is the smallest cell with its shortest edges, and all directions below refer to it.

(This table is printed above, under “Molecular dynamics of Cs5K5Rb6Tl5Au6Cl18F9, polymorph F1”.)

### Hops of a K vacancy

Taking out one K ion leaves a cell of charge -1, by the nominal charges, and that was given to the potential. The box was 1×1×2 cells, with 108 sites and a width of 10.7 Å. All energies are differences at one charge. In P1 the cell's 5 K sites are of 5 kinds, with 9 distinct hops of up to 6.5 Å. All were calculated. A longer hop, or a way through another element's sites, can be easier, so the barriers below are upper bounds in that respect.

For each hop both ends were relaxed, and a band of seven images between them was relaxed with its highest image climbing to the saddle, until no nudged force was over 0.03 eV/Å. Each band follows, with the moving ion's fractional coordinates. Energies are measured from the lowest point of all the bands, which is the vacancy's lowest form and can lie between two sites. A band can settle on a ridge or fail to converge, so those that failed, and those within 0.25 eV of the highest crossing, were tried twice more from other starts. The lowest is kept.

Hop 1 takes the ion from the site of atom 50 in cell [0 0 0] to that of atom 42. At the highest image its neighbours are F at 2.48, F at 2.50, Cl at 2.98, Tl at 3.49, F at 3.57, F at 3.65 Å. The tries that converged had saddles at 0.359, 0.360 and 0.361 eV.

| Path (Å) | x | y | z | Energy (eV) |
| --- | --- | --- | --- | --- |
| 0.00 | 0.573 | 0.394 | 0.566 | 0.010 |
| 0.56 | 0.571 | 0.388 | 0.558 | 0.025 |
| 1.12 | 0.570 | 0.380 | 0.541 | 0.097 |
| 1.69 | 0.575 | 0.374 | 0.506 | 0.274 |
| 2.25 | 0.582 | 0.368 | 0.467 | 0.359 |
| 2.68 | 0.588 | 0.363 | 0.437 | 0.305 |
| 3.12 | 0.593 | 0.357 | 0.409 | 0.207 |
| 3.56 | 0.593 | 0.354 | 0.386 | 0.155 |
| 4.02 | 0.592 | 0.354 | 0.374 | 0.153 |

Hop 2 takes the ion from the site of atom 50 in cell [0 0 0] to that of atom 44. At the highest image its neighbours are F at 2.44, F at 2.50, F at 2.54, Cl at 3.17, Cl at 3.29, Cs at 3.66 Å. The tries that converged had saddles at 0.200, 0.197 and 0.217 eV.

| Path (Å) | x | y | z | Energy (eV) |
| --- | --- | --- | --- | --- |
| 0.00 | 0.574 | 0.405 | 0.582 | 0.002 |
| 0.79 | 0.571 | 0.423 | 0.586 | 0.036 |
| 1.57 | 0.568 | 0.461 | 0.589 | 0.135 |
| 2.35 | 0.567 | 0.503 | 0.591 | 0.153 |
| 3.14 | 0.572 | 0.544 | 0.577 | 0.160 |
| 3.95 | 0.579 | 0.599 | 0.543 | 0.197 |
| 4.75 | 0.591 | 0.644 | 0.509 | 0.182 |
| 5.54 | 0.604 | 0.681 | 0.477 | 0.152 |
| 6.33 | 0.614 | 0.702 | 0.459 | 0.149 |

Hop 3 takes the ion from the site of atom 44 in cell [0 0 0] to that of atom 36. At the highest image its neighbours are F at 2.38, F at 2.87, Cl at 2.95, Cl at 3.32, F at 3.38, Tl at 3.73 Å. The tries that converged had saddles at 0.588, 0.586 and 0.519 eV.

| Path (Å) | x | y | z | Energy (eV) |
| --- | --- | --- | --- | --- |
| 0.00 | 0.633 | 0.713 | 0.433 | 0.134 |
| 0.95 | 0.626 | 0.706 | 0.423 | 0.171 |
| 1.91 | 0.631 | 0.709 | 0.395 | 0.278 |
| 2.87 | 0.634 | 0.711 | 0.354 | 0.363 |
| 3.83 | 0.610 | 0.710 | 0.330 | 0.519 |
| 4.73 | 0.584 | 0.715 | 0.282 | 0.358 |
| 5.64 | 0.578 | 0.713 | 0.228 | 0.157 |
| 6.55 | 0.577 | 0.715 | 0.189 | 0.028 |
| 7.45 | 0.578 | 0.717 | 0.162 | 0.000 |

Hop 4 takes the ion from the site of atom 42 in cell [0 0 0] to that of atom 36. At the highest image its neighbours are F at 2.36, Cl at 2.93, Cl at 2.96, Tl at 3.47, Au at 3.61, F at 3.87 Å. The tries that converged had saddles at 0.628, 0.621 and 0.629 eV.

| Path (Å) | x | y | z | Energy (eV) |
| --- | --- | --- | --- | --- |
| 0.00 | 0.603 | 0.363 | 0.331 | 0.134 |
| 0.87 | 0.627 | 0.399 | 0.295 | 0.186 |
| 1.73 | 0.652 | 0.452 | 0.245 | 0.346 |
| 2.58 | 0.661 | 0.505 | 0.211 | 0.505 |
| 3.42 | 0.655 | 0.564 | 0.188 | 0.621 |
| 4.26 | 0.641 | 0.628 | 0.170 | 0.468 |
| 5.10 | 0.616 | 0.681 | 0.154 | 0.241 |
| 5.95 | 0.586 | 0.708 | 0.151 | 0.114 |
| 6.79 | 0.563 | 0.723 | 0.155 | 0.012 |

Hop 5 takes the ion from the site of atom 36 in cell [0 −1 1] to that of atom 30. At the highest image its neighbours are F at 2.54, Cl at 2.93, Cl at 2.95, Cl at 3.26, F at 3.81, Rb at 3.82 Å. The tries that converged had saddles at 0.393, 0.388 and 0.392 eV.

| Path (Å) | x | y | z | Energy (eV) |
| --- | --- | --- | --- | --- |
| 0.00 | 0.559 | -0.270 | 1.153 | 0.222 |
| 0.86 | 0.555 | -0.243 | 1.135 | 0.246 |
| 1.72 | 0.548 | -0.204 | 1.108 | 0.303 |
| 2.58 | 0.539 | -0.160 | 1.088 | 0.300 |
| 3.42 | 0.554 | -0.119 | 1.063 | 0.311 |
| 4.24 | 0.601 | -0.075 | 1.017 | 0.388 |
| 5.19 | 0.638 | -0.008 | 0.967 | 0.315 |
| 6.15 | 0.645 | 0.050 | 0.936 | 0.187 |
| 7.10 | 0.649 | 0.080 | 0.921 | 0.133 |

Hop 6 takes the ion from the site of atom 50 in cell [0 0 0] to that of atom 30. At the highest image its neighbours are F at 2.44, F at 2.62, F at 2.62, F at 2.77, Cl at 3.11, F at 3.41 Å. The tries that converged had saddles at 0.458, 0.458 and 0.455 eV.

| Path (Å) | x | y | z | Energy (eV) |
| --- | --- | --- | --- | --- |
| 0.00 | 0.572 | 0.403 | 0.576 | 0.222 |
| 1.90 | 0.575 | 0.383 | 0.588 | 0.342 |
| 3.80 | 0.553 | 0.349 | 0.625 | 0.455 |
| 5.52 | 0.539 | 0.295 | 0.666 | 0.326 |
| 7.23 | 0.586 | 0.201 | 0.727 | 0.200 |
| 8.92 | 0.630 | 0.156 | 0.771 | 0.014 |
| 10.60 | 0.639 | 0.130 | 0.800 | 0.195 |
| 12.27 | 0.649 | 0.100 | 0.892 | 0.231 |
| 13.93 | 0.652 | 0.090 | 0.923 | 0.149 |

Hop 7 takes the ion from the site of atom 50 in cell [0 0 0] to that of atom 36. At the highest image its neighbours are F at 2.51, F at 2.53, F at 2.57, K at 3.17, Cl at 3.17, Cl at 3.33 Å.

| Path (Å) | x | y | z | Energy (eV) |
| --- | --- | --- | --- | --- |
| 0.00 | 0.581 | 0.391 | 0.589 | 0.136 |
| 2.23 | 0.586 | 0.398 | 0.567 | 0.490 |
| 4.46 | 0.592 | 0.417 | 0.531 | 0.580 |
| 6.68 | 0.576 | 0.502 | 0.425 | 0.942 |
| 8.79 | 0.614 | 0.621 | 0.307 | 0.522 |
| 10.89 | 0.579 | 0.660 | 0.267 | 0.248 |
| 12.97 | 0.581 | 0.692 | 0.198 | 0.296 |
| 15.06 | 0.572 | 0.718 | 0.162 | 0.187 |
| 17.14 | 0.563 | 0.724 | 0.158 | 0.151 |

Hop 8 takes the ion from the site of atom 44 in cell [0 0 0] to that of atom 42. At the highest image its neighbours are F at 2.47, F at 2.59, F at 2.67, F at 2.89, K at 3.18, Cl at 3.24 Å.

| Path (Å) | x | y | z | Energy (eV) |
| --- | --- | --- | --- | --- |
| 0.00 | 0.624 | 0.720 | 0.456 | 0.013 |
| 1.52 | 0.625 | 0.722 | 0.440 | 0.303 |
| 3.04 | 0.611 | 0.718 | 0.427 | 0.468 |
| 4.57 | 0.567 | 0.679 | 0.406 | 0.726 |
| 6.10 | 0.548 | 0.613 | 0.397 | 1.239 |
| 7.63 | 0.536 | 0.539 | 0.384 | 1.405 |
| 11.05 | 0.599 | 0.376 | 0.341 | 0.305 |
| 14.47 | 0.595 | 0.363 | 0.330 | 0.159 |
| 17.92 | 0.589 | 0.344 | 0.339 | 0.002 |

Hop 9 takes the ion from the site of atom 44 in cell [0 −1 1] to that of atom 30. At the highest image its neighbours are F at 2.52, Cl at 2.82, K at 2.93, F at 2.98, Cl at 3.21, Rb at 3.63 Å.

| Path (Å) | x | y | z | Energy (eV) |
| --- | --- | --- | --- | --- |
| 0.00 | 0.622 | -0.289 | 1.454 | 0.216 |
| 1.77 | 0.597 | -0.307 | 1.449 | 0.345 |
| 3.54 | 0.590 | -0.300 | 1.404 | 0.944 |
| 5.32 | 0.635 | -0.250 | 1.294 | 1.474 |
| 7.11 | 0.638 | -0.159 | 1.181 | 1.827 |
| 8.63 | 0.620 | -0.073 | 1.091 | 1.236 |
| 10.17 | 0.645 | -0.007 | 1.011 | 0.739 |
| 11.72 | 0.660 | 0.066 | 0.945 | 0.145 |
| 13.28 | 0.655 | 0.092 | 0.911 | 0.000 |

A hop's forward barrier is its saddle less its start, and its backward one the saddle less its end. The last column is the furthest that any other atom ends from where it began, which is large when the hop rearranges its surroundings.

| Hop | Length (Å) | Start (eV) | Saddle (eV) | End (eV) | Forward (eV) | Back (eV) | Steps | Others move (Å) |
| --- | --- | --- | --- | --- | --- | --- | --- | --- |
| 1 | 3.36 | 0.010 | 0.359 | 0.153 | 0.349 | 0.206 | 63 | 0.50 |
| 2 | 3.53 | 0.002 | 0.197 | 0.149 | 0.195 | 0.048 | 65 | 0.87 |
| 3 | 3.98 | 0.134 | 0.519 | 0.000 | 0.385 | 0.519 | 80 | 1.19 |
| 4 | 4.16 | 0.134 | 0.621 | 0.012 | 0.488 | 0.610 | 71 | 0.95 |
| 5 | 4.20 | 0.222 | 0.388 | 0.133 | 0.166 | 0.255 | 71 | 0.87 |
| 6 | 4.76 | 0.222 | 0.455 | 0.149 | 0.233 | 0.306 | 215 | 0.51 |
| 7 | 5.23 | 0.136 | 0.942 | 0.151 | 0.805 | 0.791 | 207 | 0.97 |
| 8 | 5.28 | 0.013 | 1.405 | 0.002 | 1.392 | 1.403 | 349 | 0.94 |
| 9 | 6.23 | 0.216 | 1.827 | 0.000 | 1.611 | 1.827 | 147 | 0.93 |

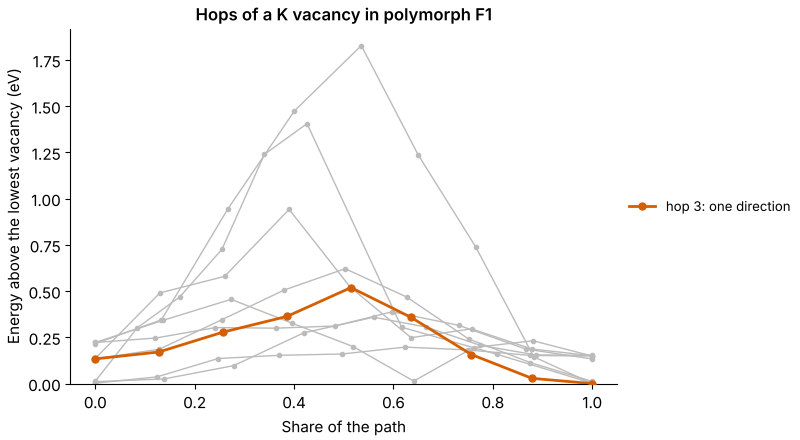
The energy along 9 hops of a K vacancy in polymorph F1, with a point for each image of the band. The coloured ones are those that first open a way across the crystal.

The ends also give a vacancy's energy on each kind of site. Where the lowest and highest differ, the vacancy can relax in more than one way.

| Atoms | Lowest end (eV) | Highest end (eV) |
| --- | --- | --- |
| 44 | 0.000 | 0.002 |
| 42 | 0.010 | 0.013 |
| 36 | 0.133 | 0.136 |
| 50 | 0.149 | 0.153 |
| 30 | 0.216 | 0.222 |

An easy hop may only rattle a vacancy between two sites. So the hops and their copies under the symmetry were added in order of their saddles, until they joined a site to its own image in another cell. That saddle, measured from the lowest vacancy, is the barrier to crossing the crystal.

| Crosses | Barrier (eV) | Set by hop |
| --- | --- | --- |
| along [0 1 −1] | 0.519 | 3 |

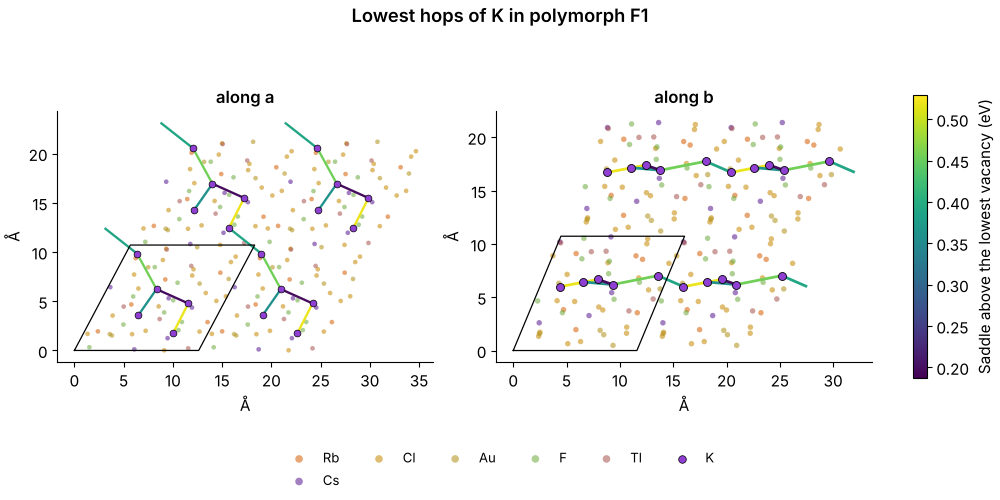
The K sites of polymorph F1 (outlined) and the hops between them whose saddles lie at most 0.52 eV above the lowest vacancy, drawn as straight lines and coloured by that height. They cross the crystal along [0 1 −1]. The black outline is the smallest cell (a, b, c = 11.61, 12.63, 12.94 Å; α, β, γ = 64°, 69°, 89°), whose axes needn't be the conventional cell's. Hops that overlap in projection may lie at different depths.

A vacancy's strain and charge reach its images, so the limiting hop was found again in 2×2×2 cells (432 sites, 21.4 Å wide). The largest of the changes in a hop's forward barrier, its backward barrier and its saddle's height above the band's lowest point is taken as the error, or 0.01 eV if it's less.

| Hop | The band's energies in the larger box (eV) | Forward and back there (eV) | In the first box (eV) |
| --- | --- | --- | --- |
| 3 | 0.000, 0.025, 0.123, 0.344, 0.392, 0.255, 0.071, -0.023, -0.038 | 0.392, 0.430 | 0.385, 0.519 |

A K vacancy crosses the crystal along [0 1 −1] over 0.52 ± 0.09 eV. The error is the change in the limiting hop's own barrier in a larger box,
  though a way in more directions may need an earlier row's hop too, and share its error. It leaves out any change in that hop's height above the lowest vacancy, and the potential's own error. No chain of the hops tried crosses it in another direction.

With no vacancies put in, no diffusion of K through the framework was resolved in 40 ps at up to 625 K.

### Hops of an F vacancy

Taking out one F ion leaves a cell of charge +1, by the nominal charges, and that was given to the potential. The box was 1×1×2 cells, with 108 sites and a width of 10.7 Å. All energies are differences at one charge. In P1 the cell's 9 F sites are of 9 kinds, with 27 distinct hops of up to 6.5 Å. All were calculated. A longer hop, or a way through another element's sites, can be easier, so the barriers below are upper bounds in that respect.

For each hop both ends were relaxed, and a band of seven images between them was relaxed with its highest image climbing to the saddle, until no nudged force was over 0.03 eV/Å. Each band follows, with the moving ion's fractional coordinates. Energies are measured from the lowest point of all the bands, which is the vacancy's lowest form and can lie between two sites. A band can settle on a ridge or fail to converge, so those that failed, and those within 0.25 eV of the highest crossing, were tried twice more from other starts. The lowest is kept.

Hop 1 takes the ion from the site of atom 28 in cell [0 0 −1] to that of atom 17. At the highest image its neighbours are Tl at 2.32, K at 2.51, Rb at 2.70, Rb at 3.05, Au at 3.50, Cl at 3.62 Å. The tries that converged had saddles at 0.257, 0.255 and 0.253 eV.

| Path (Å) | x | y | z | Energy (eV) |
| --- | --- | --- | --- | --- |
| 0.00 | 0.549 | 0.253 | -0.174 | 0.079 |
| 0.31 | 0.536 | 0.245 | -0.165 | 0.076 |
| 0.63 | 0.524 | 0.236 | -0.155 | 0.087 |
| 0.94 | 0.511 | 0.223 | -0.138 | 0.117 |
| 1.24 | 0.500 | 0.206 | -0.115 | 0.166 |
| 1.55 | 0.490 | 0.189 | -0.092 | 0.212 |
| 1.85 | 0.479 | 0.172 | -0.067 | 0.242 |
| 2.15 | 0.469 | 0.155 | -0.043 | 0.250 |
| 2.46 | 0.460 | 0.142 | -0.023 | 0.253 |

Hop 2 takes the ion from the site of atom 53 in cell [0 0 0] to that of atom 40. At the highest image its neighbours are Tl at 2.29, K at 2.48, Cs at 3.00, Cl at 3.62, K at 3.66, Tl at 3.73 Å. The tries that converged had saddles at 0.321, 0.321 and 0.325 eV.

| Path (Å) | x | y | z | Energy (eV) |
| --- | --- | --- | --- | --- |
| 0.00 | 0.686 | 0.255 | 0.473 | 0.269 |
| 0.43 | 0.691 | 0.254 | 0.457 | 0.272 |
| 0.86 | 0.699 | 0.247 | 0.433 | 0.306 |
| 1.27 | 0.708 | 0.239 | 0.408 | 0.321 |
| 1.78 | 0.722 | 0.233 | 0.375 | 0.280 |
| 2.28 | 0.742 | 0.236 | 0.339 | 0.194 |
| 2.77 | 0.767 | 0.253 | 0.304 | 0.124 |
| 3.24 | 0.789 | 0.271 | 0.275 | 0.064 |
| 3.71 | 0.801 | 0.278 | 0.260 | 0.052 |

Hop 3 takes the ion from the site of atom 51 in cell [0 0 0] to that of atom 22. At the highest image its neighbours are Tl at 2.32, K at 2.53, K at 2.54, F at 3.22, K at 3.33, F at 3.47 Å. The tries that converged had saddles at 0.283, 0.281 and 0.285 eV.

| Path (Å) | x | y | z | Energy (eV) |
| --- | --- | --- | --- | --- |
| 0.00 | 0.637 | 0.554 | 0.358 | 0.201 |
| 0.53 | 0.654 | 0.549 | 0.368 | 0.231 |
| 1.05 | 0.662 | 0.551 | 0.372 | 0.261 |
| 1.55 | 0.678 | 0.552 | 0.382 | 0.272 |
| 2.04 | 0.700 | 0.557 | 0.400 | 0.281 |
| 2.58 | 0.722 | 0.559 | 0.423 | 0.242 |
| 3.11 | 0.742 | 0.561 | 0.447 | 0.136 |
| 3.64 | 0.760 | 0.570 | 0.464 | 0.054 |
| 4.17 | 0.768 | 0.579 | 0.469 | 0.042 |

Hop 4 takes the ion from the site of atom 22 in cell [0 0 0] to that of atom 10. At the highest image its neighbours are Tl at 2.27, K at 2.47, Cs at 2.74, F at 3.14, Cl at 3.42, Rb at 3.81 Å. The tries that converged had saddles at 0.344, 0.343 and 0.343 eV.

| Path (Å) | x | y | z | Energy (eV) |
| --- | --- | --- | --- | --- |
| 0.00 | 0.779 | 0.597 | 0.479 | 0.000 |
| 0.62 | 0.786 | 0.597 | 0.472 | 0.036 |
| 1.26 | 0.791 | 0.600 | 0.463 | 0.144 |
| 1.90 | 0.798 | 0.609 | 0.454 | 0.198 |
| 2.55 | 0.822 | 0.645 | 0.415 | 0.278 |
| 3.20 | 0.841 | 0.685 | 0.363 | 0.343 |
| 3.75 | 0.855 | 0.716 | 0.320 | 0.301 |
| 4.31 | 0.869 | 0.740 | 0.282 | 0.212 |
| 4.86 | 0.880 | 0.748 | 0.266 | 0.199 |

Hop 5 takes the ion from the site of atom 51 in cell [0 0 0] to that of atom 15. At the highest image its neighbours are K at 2.45, K at 2.45, Cs at 2.68, F at 3.23, Cl at 3.43, Tl at 3.55 Å. The tries that converged had saddles at 0.487, 0.494 and 0.496 eV.

| Path (Å) | x | y | z | Energy (eV) |
| --- | --- | --- | --- | --- |
| 0.00 | 0.571 | 0.564 | 0.375 | 0.077 |
| 0.52 | 0.562 | 0.570 | 0.385 | 0.094 |
| 1.05 | 0.550 | 0.578 | 0.398 | 0.151 |
| 1.59 | 0.533 | 0.584 | 0.421 | 0.246 |
| 2.14 | 0.515 | 0.581 | 0.457 | 0.406 |
| 2.68 | 0.498 | 0.575 | 0.497 | 0.487 |
| 3.35 | 0.478 | 0.567 | 0.544 | 0.251 |
| 4.00 | 0.463 | 0.555 | 0.587 | 0.054 |
| 4.65 | 0.455 | 0.550 | 0.610 | 0.043 |

Hop 6 takes the ion from the site of atom 22 in cell [0 0 0] to that of atom 15. At the highest image its neighbours are K at 2.42, K at 2.47, Rb at 2.62, F at 3.21, Cl at 3.22, F at 3.32 Å. The tries that converged had saddles at 0.611, 0.611 and 0.604 eV.

| Path (Å) | x | y | z | Energy (eV) |
| --- | --- | --- | --- | --- |
| 0.00 | 0.779 | 0.572 | 0.479 | 0.073 |
| 0.84 | 0.767 | 0.560 | 0.491 | 0.081 |
| 1.70 | 0.750 | 0.561 | 0.501 | 0.134 |
| 2.56 | 0.717 | 0.559 | 0.525 | 0.357 |
| 3.43 | 0.668 | 0.560 | 0.573 | 0.604 |
| 4.37 | 0.614 | 0.560 | 0.606 | 0.311 |
| 5.31 | 0.555 | 0.557 | 0.620 | 0.306 |
| 6.26 | 0.501 | 0.554 | 0.616 | 0.232 |
| 7.23 | 0.472 | 0.550 | 0.615 | 0.200 |

Hop 7 takes the ion from the site of atom 28 in cell [0 0 0] to that of atom 15. At the highest image its neighbours are Tl at 2.33, K at 2.47, F at 2.99, Rb at 3.00, Tl at 3.26, Rb at 3.27 Å. The tries that converged had saddles at 0.330, 0.346 and 0.333 eV.

| Path (Å) | x | y | z | Energy (eV) |
| --- | --- | --- | --- | --- |
| 0.00 | 0.596 | 0.297 | 0.788 | 0.076 |
| 0.98 | 0.564 | 0.303 | 0.795 | 0.166 |
| 1.96 | 0.514 | 0.337 | 0.795 | 0.330 |
| 2.82 | 0.462 | 0.365 | 0.796 | 0.229 |
| 3.68 | 0.432 | 0.381 | 0.794 | 0.203 |
| 4.52 | 0.431 | 0.421 | 0.777 | 0.228 |
| 5.36 | 0.429 | 0.466 | 0.737 | 0.270 |
| 6.18 | 0.442 | 0.514 | 0.678 | 0.270 |
| 6.98 | 0.449 | 0.539 | 0.647 | 0.253 |

Hop 8 takes the ion from the site of atom 53 in cell [0 0 0] to that of atom 28. At the highest image its neighbours are K at 2.46, K at 2.51, Rb at 2.67, Tl at 3.55, Cl at 3.61, F at 3.63 Å. The tries that converged had saddles at 0.378, 0.371 and 0.376 eV.

| Path (Å) | x | y | z | Energy (eV) |
| --- | --- | --- | --- | --- |
| 0.00 | 0.673 | 0.246 | 0.521 | 0.253 |
| 0.99 | 0.680 | 0.241 | 0.558 | 0.294 |
| 1.98 | 0.694 | 0.229 | 0.616 | 0.312 |
| 2.97 | 0.713 | 0.254 | 0.643 | 0.266 |
| 3.98 | 0.679 | 0.251 | 0.685 | 0.371 |
| 4.61 | 0.647 | 0.252 | 0.718 | 0.348 |
| 5.25 | 0.617 | 0.261 | 0.751 | 0.246 |
| 5.89 | 0.602 | 0.279 | 0.777 | 0.071 |
| 6.54 | 0.605 | 0.290 | 0.783 | 0.052 |

Hop 9 takes the ion from the site of atom 53 in cell [0 0 0] to that of atom 51. At the highest image its neighbours are Tl at 2.34, K at 2.36, K at 2.41, F at 3.01, F at 3.41, Cl at 3.67 Å. The tries that converged had saddles at 0.582, 0.590 and 0.586 eV.

| Path (Å) | x | y | z | Energy (eV) |
| --- | --- | --- | --- | --- |
| 0.00 | 0.679 | 0.243 | 0.509 | 0.044 |
| 0.82 | 0.711 | 0.298 | 0.477 | 0.113 |
| 1.64 | 0.732 | 0.348 | 0.439 | 0.194 |
| 2.46 | 0.723 | 0.395 | 0.402 | 0.408 |
| 3.25 | 0.694 | 0.446 | 0.376 | 0.582 |
| 3.99 | 0.664 | 0.491 | 0.357 | 0.451 |
| 4.71 | 0.635 | 0.528 | 0.347 | 0.221 |
| 5.43 | 0.608 | 0.554 | 0.353 | 0.079 |
| 6.13 | 0.584 | 0.563 | 0.361 | 0.056 |

Hop 10 takes the ion from the site of atom 28 in cell [0 0 0] to that of atom 22. At the highest image its neighbours are Tl at 2.31, K at 2.49, Rb at 2.50, F at 2.84, F at 3.23, K at 3.29 Å. The tries that converged had saddles at 0.650, 0.649 and 0.650 eV.

| Path (Å) | x | y | z | Energy (eV) |
| --- | --- | --- | --- | --- |
| 0.00 | 0.607 | 0.297 | 0.790 | 0.201 |
| 1.26 | 0.625 | 0.313 | 0.780 | 0.271 |
| 2.52 | 0.650 | 0.342 | 0.761 | 0.463 |
| 3.79 | 0.666 | 0.396 | 0.733 | 0.649 |
| 5.46 | 0.682 | 0.481 | 0.654 | 0.486 |
| 7.15 | 0.745 | 0.517 | 0.539 | 0.284 |
| 8.85 | 0.763 | 0.545 | 0.507 | 0.163 |
| 10.56 | 0.778 | 0.571 | 0.488 | 0.090 |
| 12.27 | 0.779 | 0.572 | 0.483 | 0.251 |

Hop 11 takes the ion from the site of atom 51 in cell [0 0 0] to that of atom 23. At the highest image its neighbours are K at 2.43, K at 2.51, Cs at 2.72, F at 3.32, Cl at 3.52, Rb at 3.64 Å. The tries that converged had saddles at 0.419, 0.419 and 0.423 eV.

| Path (Å) | x | y | z | Energy (eV) |
| --- | --- | --- | --- | --- |
| 0.00 | 0.580 | 0.560 | 0.364 | 0.072 |
| 0.84 | 0.553 | 0.566 | 0.372 | 0.096 |
| 1.67 | 0.520 | 0.600 | 0.372 | 0.281 |
| 2.50 | 0.486 | 0.649 | 0.359 | 0.419 |
| 3.35 | 0.452 | 0.699 | 0.343 | 0.304 |
| 4.19 | 0.432 | 0.718 | 0.328 | 0.287 |
| 5.03 | 0.392 | 0.721 | 0.300 | 0.261 |
| 5.87 | 0.354 | 0.729 | 0.275 | 0.081 |
| 6.72 | 0.324 | 0.740 | 0.271 | 0.043 |

Hop 12 takes the ion from the site of atom 23 in cell [0 −1 0] to that of atom 17. At the highest image its neighbours are Rb at 2.58, K at 2.65, Rb at 2.87, Cs at 2.93, Cl at 3.22, K at 3.25 Å. The tries that converged had saddles at 0.440, 0.441 and 0.445 eV.

| Path (Å) | x | y | z | Energy (eV) |
| --- | --- | --- | --- | --- |
| 0.00 | 0.331 | -0.253 | 0.273 | 0.079 |
| 0.88 | 0.343 | -0.229 | 0.249 | 0.121 |
| 1.76 | 0.368 | -0.178 | 0.191 | 0.336 |
| 2.65 | 0.402 | -0.123 | 0.132 | 0.422 |
| 3.54 | 0.401 | -0.068 | 0.088 | 0.440 |
| 4.46 | 0.392 | -0.031 | 0.066 | 0.432 |
| 5.41 | 0.410 | 0.034 | 0.049 | 0.399 |
| 6.36 | 0.425 | 0.083 | 0.042 | 0.104 |
| 7.32 | 0.431 | 0.107 | 0.037 | 0.067 |

Hop 13 takes the ion from the site of atom 53 in cell [0 0 0] to that of atom 22. At the highest image its neighbours are Tl at 2.26, K at 2.44, Rb at 2.70, F at 3.16, F at 3.28, K at 3.30 Å. The tries that converged had saddles at 0.473, 0.469 and 0.471 eV.

| Path (Å) | x | y | z | Energy (eV) |
| --- | --- | --- | --- | --- |
| 0.00 | 0.672 | 0.235 | 0.514 | 0.201 |
| 0.86 | 0.698 | 0.282 | 0.497 | 0.255 |
| 1.72 | 0.737 | 0.340 | 0.472 | 0.275 |
| 2.59 | 0.759 | 0.370 | 0.469 | 0.324 |
| 3.47 | 0.768 | 0.400 | 0.465 | 0.374 |
| 4.37 | 0.763 | 0.453 | 0.473 | 0.469 |
| 5.34 | 0.764 | 0.512 | 0.483 | 0.329 |
| 6.31 | 0.774 | 0.554 | 0.483 | 0.139 |
| 7.29 | 0.781 | 0.584 | 0.477 | 0.059 |

Hop 14 takes the ion from the site of atom 23 in cell [1 0 0] to that of atom 10. At the highest image its neighbours are Cs at 2.67, Rb at 2.80, Cs at 2.88, Cl at 2.89, Rb at 3.20, Tl at 3.40 Å. The tries that converged had saddles at 0.509, 0.511 and 0.512 eV.

| Path (Å) | x | y | z | Energy (eV) |
| --- | --- | --- | --- | --- |
| 0.00 | 1.342 | 0.739 | 0.266 | 0.002 |
| 1.06 | 1.294 | 0.750 | 0.271 | 0.089 |
| 2.12 | 1.248 | 0.786 | 0.244 | 0.329 |
| 3.19 | 1.224 | 0.835 | 0.188 | 0.437 |
| 4.28 | 1.171 | 0.854 | 0.148 | 0.509 |
| 5.39 | 1.107 | 0.843 | 0.129 | 0.302 |
| 6.49 | 1.044 | 0.792 | 0.162 | 0.174 |
| 7.59 | 1.006 | 0.759 | 0.183 | 0.136 |
| 8.68 | 0.992 | 0.751 | 0.190 | 0.073 |

Hop 15 takes the ion from the site of atom 51 in cell [0 0 0] to that of atom 10. At the highest image its neighbours are Tl at 2.38, Tl at 2.47, K at 2.54, F at 2.82, K at 3.10, Cl at 3.17 Å. The tries that converged had saddles at 0.643, 0.637 and 0.663 eV.

| Path (Å) | x | y | z | Energy (eV) |
| --- | --- | --- | --- | --- |
| 0.00 | 0.611 | 0.568 | 0.351 | 0.000 |
| 0.98 | 0.634 | 0.585 | 0.337 | 0.049 |
| 1.97 | 0.672 | 0.632 | 0.304 | 0.384 |
| 2.95 | 0.725 | 0.693 | 0.260 | 0.536 |
| 3.93 | 0.781 | 0.730 | 0.246 | 0.637 |
| 4.81 | 0.840 | 0.755 | 0.249 | 0.446 |
| 5.69 | 0.885 | 0.758 | 0.242 | 0.297 |
| 6.57 | 0.942 | 0.750 | 0.215 | 0.139 |
| 7.45 | 0.989 | 0.742 | 0.191 | 0.043 |

Hop 16 takes the ion from the site of atom 51 in cell [0 0 0] to that of atom 40. At the highest image its neighbours are K at 2.37, Tl at 2.47, Cs at 2.81, F at 3.42, Cl at 3.61, K at 3.76 Å.

| Path (Å) | x | y | z | Energy (eV) |
| --- | --- | --- | --- | --- |
| 0.00 | 0.570 | 0.561 | 0.365 | 0.265 |
| 1.05 | 0.612 | 0.554 | 0.344 | 0.343 |
| 2.10 | 0.650 | 0.534 | 0.312 | 0.570 |
| 3.16 | 0.699 | 0.514 | 0.256 | 0.860 |
| 4.20 | 0.751 | 0.466 | 0.234 | 0.989 |
| 5.15 | 0.788 | 0.409 | 0.255 | 0.777 |
| 6.10 | 0.810 | 0.349 | 0.252 | 0.416 |
| 7.06 | 0.815 | 0.295 | 0.244 | 0.095 |
| 8.00 | 0.818 | 0.279 | 0.242 | 0.041 |

Hop 17 takes the ion from the site of atom 23 in cell [0 0 0] to that of atom 15. At the highest image its neighbours are K at 2.41, K at 2.49, Cs at 2.61, F at 3.25, Cl at 3.29, F at 3.51 Å.

| Path (Å) | x | y | z | Energy (eV) |
| --- | --- | --- | --- | --- |
| 0.00 | 0.318 | 0.745 | 0.273 | 0.078 |
| 1.45 | 0.366 | 0.733 | 0.285 | 0.230 |
| 2.90 | 0.428 | 0.725 | 0.336 | 0.473 |
| 4.36 | 0.450 | 0.694 | 0.375 | 0.647 |
| 5.84 | 0.489 | 0.619 | 0.427 | 0.823 |
| 7.31 | 0.477 | 0.577 | 0.518 | 0.953 |
| 8.66 | 0.458 | 0.558 | 0.608 | 0.388 |
| 10.00 | 0.452 | 0.537 | 0.649 | 0.115 |
| 11.34 | 0.451 | 0.536 | 0.650 | 0.069 |

Hop 19 takes the ion from the site of atom 51 in cell [0 0 0] to that of atom 28. At the highest image its neighbours are K at 2.31, Rb at 2.45, K at 2.48, F at 2.79, F at 2.96, Tl at 3.43 Å.

| Path (Å) | x | y | z | Energy (eV) |
| --- | --- | --- | --- | --- |
| 0.00 | 0.586 | 0.559 | 0.364 | 0.251 |
| 1.52 | 0.582 | 0.556 | 0.369 | 0.126 |
| 3.04 | 0.601 | 0.539 | 0.390 | 0.214 |
| 4.55 | 0.635 | 0.503 | 0.435 | 0.559 |
| 6.07 | 0.686 | 0.472 | 0.514 | 1.022 |
| 7.60 | 0.671 | 0.456 | 0.618 | 1.363 |
| 9.40 | 0.627 | 0.412 | 0.746 | 0.689 |
| 11.20 | 0.620 | 0.328 | 0.786 | 0.260 |
| 13.00 | 0.594 | 0.293 | 0.795 | 0.042 |

Hop 20 takes the ion from the site of atom 17 in cell [0 0 1] to that of atom 15. At the highest image its neighbours are Tl at 2.24, Rb at 2.49, K at 2.63, F at 2.64, Cl at 3.48, K at 3.52 Å.

| Path (Å) | x | y | z | Energy (eV) |
| --- | --- | --- | --- | --- |
| 0.00 | 0.434 | 0.104 | 1.025 | 0.077 |
| 1.52 | 0.427 | 0.146 | 0.948 | 0.434 |
| 3.04 | 0.412 | 0.233 | 0.846 | 0.816 |
| 4.12 | 0.394 | 0.297 | 0.815 | 0.694 |
| 5.20 | 0.395 | 0.359 | 0.797 | 0.299 |
| 6.29 | 0.404 | 0.399 | 0.775 | 0.123 |
| 7.39 | 0.415 | 0.446 | 0.760 | 0.075 |
| 8.51 | 0.433 | 0.498 | 0.713 | 0.081 |
| 9.65 | 0.445 | 0.538 | 0.648 | 0.080 |

Hop 21 takes the ion from the site of atom 40 in cell [0 0 0] to that of atom 22. At the highest image its neighbours are Tl at 2.34, Tl at 2.39, K at 2.57, F at 2.66, K at 2.78, F at 2.97 Å.

| Path (Å) | x | y | z | Energy (eV) |
| --- | --- | --- | --- | --- |
| 0.00 | 0.808 | 0.289 | 0.243 | 0.200 |
| 1.38 | 0.814 | 0.307 | 0.245 | 0.301 |
| 2.76 | 0.826 | 0.387 | 0.254 | 0.533 |
| 4.15 | 0.812 | 0.404 | 0.319 | 0.866 |
| 5.54 | 0.781 | 0.400 | 0.420 | 1.164 |
| 7.17 | 0.786 | 0.416 | 0.481 | 0.869 |
| 8.79 | 0.783 | 0.434 | 0.485 | 0.779 |
| 10.38 | 0.767 | 0.516 | 0.484 | 0.526 |
| 11.99 | 0.780 | 0.579 | 0.473 | 0.274 |

Hop 22 takes the ion from the site of atom 53 in cell [0 0 −1] to that of atom 17. At the highest image its neighbours are K at 2.45, Rb at 2.48, K at 2.56, F at 2.71, Tl at 3.28, Cl at 3.46 Å.

| Path (Å) | x | y | z | Energy (eV) |
| --- | --- | --- | --- | --- |
| 0.00 | 0.672 | 0.244 | -0.483 | 0.078 |
| 0.99 | 0.665 | 0.214 | -0.428 | 0.227 |
| 1.99 | 0.645 | 0.181 | -0.364 | 0.444 |
| 2.99 | 0.584 | 0.165 | -0.308 | 0.661 |
| 4.02 | 0.535 | 0.157 | -0.258 | 0.822 |
| 5.05 | 0.495 | 0.171 | -0.201 | 1.040 |
| 6.26 | 0.453 | 0.167 | -0.113 | 0.685 |
| 7.47 | 0.434 | 0.127 | -0.024 | 0.224 |
| 8.68 | 0.435 | 0.109 | 0.027 | 0.053 |

Hop 23 takes the ion from the site of atom 40 in cell [0 0 0] to that of atom 10. At the highest image its neighbours are Tl at 2.41, Cs at 2.70, Cs at 2.75, F at 3.23, Tl at 3.42, Cl at 3.61 Å.

| Path (Å) | x | y | z | Energy (eV) |
| --- | --- | --- | --- | --- |
| 0.00 | 0.807 | 0.283 | 0.251 | 0.003 |
| 1.81 | 0.823 | 0.322 | 0.244 | 0.236 |
| 3.63 | 0.841 | 0.435 | 0.256 | 0.291 |
| 5.46 | 0.905 | 0.477 | 0.230 | 0.645 |
| 7.31 | 0.998 | 0.510 | 0.197 | 0.619 |
| 9.16 | 1.014 | 0.599 | 0.133 | 0.878 |
| 11.30 | 1.029 | 0.684 | 0.049 | 0.600 |
| 13.45 | 0.988 | 0.735 | 0.145 | 0.493 |
| 15.60 | 0.978 | 0.748 | 0.194 | 0.270 |

Hop 24 takes the ion from the site of atom 23 in cell [1 0 0] to that of atom 22. At the highest image its neighbours are Tl at 2.34, Rb at 2.55, Cs at 2.65, F at 3.12, Cl at 3.35, Cl at 3.71 Å.

| Path (Å) | x | y | z | Energy (eV) |
| --- | --- | --- | --- | --- |
| 0.00 | 1.324 | 0.743 | 0.275 | 0.201 |
| 2.05 | 1.287 | 0.735 | 0.296 | 0.459 |
| 4.09 | 1.211 | 0.689 | 0.345 | 1.129 |
| 6.13 | 1.090 | 0.574 | 0.438 | 1.459 |
| 8.15 | 1.038 | 0.570 | 0.454 | 1.433 |
| 10.16 | 0.931 | 0.588 | 0.466 | 1.553 |
| 11.76 | 0.826 | 0.605 | 0.477 | 1.016 |
| 13.35 | 0.786 | 0.589 | 0.475 | 0.276 |
| 14.91 | 0.785 | 0.577 | 0.474 | 0.065 |

Hop 25 takes the ion from the site of atom 17 in cell [1 1 0] to that of atom 10. At the highest image its neighbours are Rb at 2.53, Rb at 2.58, Cs at 2.68, Cl at 2.92, F at 3.17, Cl at 3.55 Å.

| Path (Å) | x | y | z | Energy (eV) |
| --- | --- | --- | --- | --- |
| 0.00 | 1.431 | 1.107 | 0.034 | 0.007 |
| 1.39 | 1.414 | 1.071 | 0.032 | 0.173 |
| 2.78 | 1.386 | 0.981 | 0.046 | 0.621 |
| 4.16 | 1.297 | 0.931 | 0.087 | 0.941 |
| 5.37 | 1.213 | 0.896 | 0.127 | 0.801 |
| 6.60 | 1.136 | 0.883 | 0.107 | 0.530 |
| 7.83 | 1.064 | 0.839 | 0.136 | 0.332 |
| 9.06 | 1.002 | 0.777 | 0.176 | 0.180 |
| 10.30 | 0.981 | 0.754 | 0.190 | 0.077 |

Hop 26 takes the ion from the site of atom 53 in cell [0 0 0] to that of atom 10. At the highest image its neighbours are Tl at 2.36, Cs at 2.77, Cs at 2.77, Cl at 3.33, Tl at 3.36, Cl at 3.79 Å.

| Path (Å) | x | y | z | Energy (eV) |
| --- | --- | --- | --- | --- |
| 0.00 | 0.755 | 0.364 | 0.446 | 0.000 |
| 1.50 | 0.786 | 0.413 | 0.389 | 0.056 |
| 2.99 | 0.856 | 0.470 | 0.277 | 0.266 |
| 4.49 | 0.953 | 0.536 | 0.208 | 0.717 |
| 5.98 | 0.994 | 0.625 | 0.136 | 0.922 |
| 7.37 | 1.019 | 0.685 | 0.071 | 0.716 |
| 8.78 | 1.003 | 0.708 | 0.111 | 0.520 |
| 10.19 | 0.981 | 0.732 | 0.179 | 0.106 |
| 11.60 | 0.980 | 0.746 | 0.196 | 0.051 |

Hop 27 takes the ion from the site of atom 15 in cell [0 0 0] to that of atom 10. At the highest image its neighbours are Tl at 2.29, K at 2.37, K at 2.53, F at 2.75, F at 3.13, Cl at 3.15 Å.

| Path (Å) | x | y | z | Energy (eV) |
| --- | --- | --- | --- | --- |
| 0.00 | 0.439 | 0.552 | 0.637 | 0.002 |
| 2.57 | 0.457 | 0.576 | 0.579 | 0.474 |
| 5.14 | 0.536 | 0.614 | 0.410 | 0.915 |
| 7.68 | 0.584 | 0.614 | 0.372 | 0.958 |
| 10.19 | 0.605 | 0.640 | 0.345 | 0.812 |
| 12.71 | 0.660 | 0.721 | 0.298 | 1.410 |
| 14.63 | 0.784 | 0.759 | 0.242 | 0.772 |
| 16.54 | 0.878 | 0.765 | 0.240 | 0.157 |
| 18.45 | 0.976 | 0.747 | 0.198 | 0.077 |

A hop's forward barrier is its saddle less its start, and its backward one the saddle less its end. The last column is the furthest that any other atom ends from where it began, which is large when the hop rearranges its surroundings.

| Hop | Length (Å) | Start (eV) | Saddle (eV) | End (eV) | Forward (eV) | Back (eV) | Steps | Others move (Å) |
| --- | --- | --- | --- | --- | --- | --- | --- | --- |
| 1 | 2.86 | 0.079 | 0.253 | 0.253 | 0.175 | 0.000 | 49 | 0.42 |
| 2 | 3.03 | 0.269 | 0.321 | 0.052 | 0.052 | 0.269 | 51 | 0.50 |
| 3 | 3.18 | 0.201 | 0.281 | 0.042 | 0.081 | 0.239 | 50 | 1.29 |
| 4 | 3.26 | 0.000 | 0.343 | 0.199 | 0.343 | 0.143 | 87 | 1.59 |
| 5 | 3.32 | 0.077 | 0.487 | 0.043 | 0.410 | 0.444 | 79 | 0.97 |
| 6 | 3.62 | 0.073 | 0.604 | 0.200 | 0.531 | 0.404 | 77 | 1.14 |
| 7 | 3.66 | 0.076 | 0.330 | 0.253 | 0.254 | 0.077 | 84 | 0.68 |
| 8 | 3.72 | 0.253 | 0.371 | 0.052 | 0.118 | 0.318 | 73 | 0.57 |
| 9 | 3.89 | 0.044 | 0.582 | 0.056 | 0.537 | 0.525 | 86 | 0.61 |
| 10 | 3.93 | 0.201 | 0.649 | 0.251 | 0.449 | 0.398 | 246 | 1.16 |
| 11 | 3.94 | 0.072 | 0.419 | 0.043 | 0.347 | 0.376 | 74 | 0.73 |
| 12 | 4.13 | 0.079 | 0.440 | 0.067 | 0.361 | 0.373 | 85 | 0.57 |
| 13 | 4.24 | 0.201 | 0.469 | 0.059 | 0.268 | 0.410 | 81 | 1.17 |
| 14 | 4.49 | 0.002 | 0.509 | 0.073 | 0.507 | 0.435 | 115 | 1.51 |
| 15 | 4.49 | 0.000 | 0.637 | 0.043 | 0.637 | 0.594 | 71 | 1.47 |
| 16 | 4.73 | 0.265 | 0.989 | 0.041 | 0.725 | 0.948 | 72 | 0.66 |
| 17 | 5.02 | 0.078 | 0.953 | 0.069 | 0.875 | 0.884 | 259 | 0.62 |
| 18 | 5.11 | did not converge |  |  |  |  |  |  |
| 19 | 5.11 | 0.251 | 1.363 | 0.042 | 1.111 | 1.320 | 109 | 0.59 |
| 20 | 5.50 | 0.077 | 0.816 | 0.080 | 0.739 | 0.736 | 82 | 0.70 |
| 21 | 5.69 | 0.200 | 1.164 | 0.274 | 0.963 | 0.890 | 102 | 1.19 |
| 22 | 5.70 | 0.078 | 1.040 | 0.053 | 0.961 | 0.987 | 64 | 0.69 |
| 23 | 5.94 | 0.003 | 0.878 | 0.270 | 0.875 | 0.609 | 333 | 1.40 |
| 24 | 5.97 | 0.201 | 1.553 | 0.065 | 1.352 | 1.488 | 398 | 1.30 |
| 25 | 6.05 | 0.007 | 0.941 | 0.077 | 0.934 | 0.864 | 89 | 1.42 |
| 26 | 6.15 | 0.000 | 0.922 | 0.051 | 0.922 | 0.871 | 194 | 0.41 |
| 27 | 6.39 | 0.002 | 1.410 | 0.077 | 1.409 | 1.334 | 311 | 1.50 |

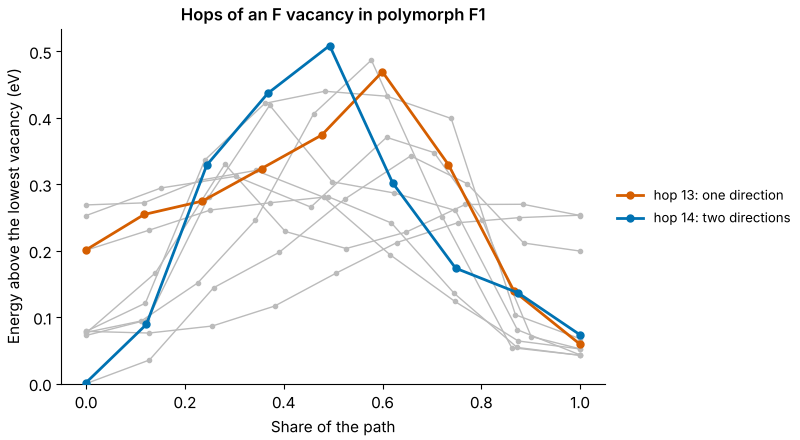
The energy along the ten lowest hops of an F vacancy in polymorph F1, and 1 more that opens a way across, with a point for each image of the band. The coloured ones are those that first open a way across the crystal.

The ends also give a vacancy's energy on each kind of site. Where the lowest and highest differ, the vacancy can relax in more than one way.

| Atoms | Lowest end (eV) | Highest end (eV) |
| --- | --- | --- |
| 10 | 0.000 | 0.007 |
| 51 | 0.041 | 0.044 |
| 53 | 0.051 | 0.059 |
| 23 | 0.065 | 0.073 |
| 15 | 0.073 | 0.078 |
| 17 | 0.077 | 0.080 |
| 22 | 0.199 | 0.201 |
| 28 | 0.251 | 0.253 |
| 40 | 0.265 | 0.274 |

An easy hop may only rattle a vacancy between two sites. So the hops and their copies under the symmetry were added in order of their saddles, until they joined a site to its own image in another cell. That saddle, measured from the lowest vacancy, is the barrier to crossing the crystal.

| Crosses | Barrier (eV) | Set by hop |
| --- | --- | --- |
| along [0 1 −1] | 0.469 | 13 |
| within the (0 1 1) planes | 0.509 | 14 |

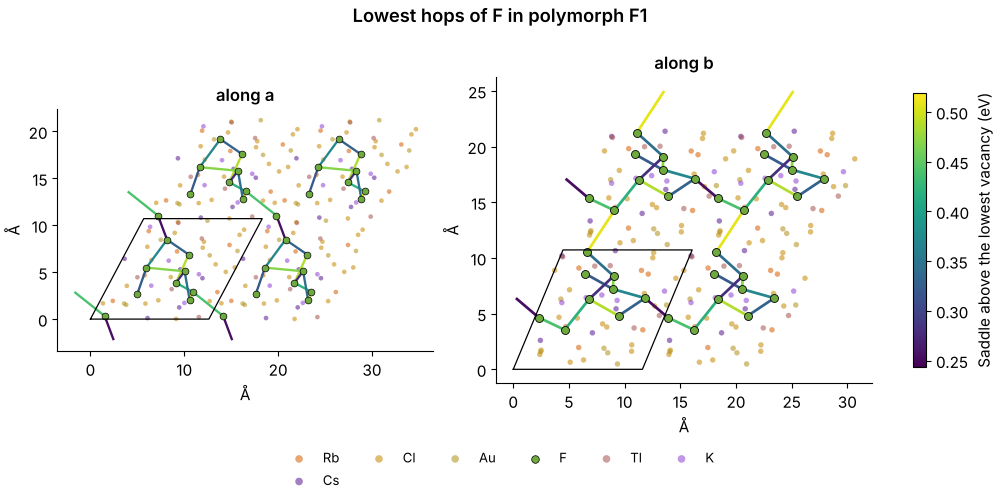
The F sites of polymorph F1 (outlined) and the hops between them whose saddles lie at most 0.51 eV above the lowest vacancy, drawn as straight lines and coloured by that height. They cross the crystal within the (0 1 1) planes. The black outline is the smallest cell (a, b, c = 11.61, 12.63, 12.94 Å; α, β, γ = 64°, 69°, 89°), whose axes needn't be the conventional cell's. Hops that overlap in projection may lie at different depths.

A vacancy's strain and charge reach its images, so the limiting hops were found again in 2×2×2 cells (432 sites, 21.4 Å wide). The largest of the changes in a hop's forward barrier, its backward barrier and its saddle's height above the band's lowest point is taken as the error, or 0.01 eV if it's less.

| Hop | The band's energies in the larger box (eV) | Forward and back there (eV) | In the first box (eV) |
| --- | --- | --- | --- |
| 13 | 0.000, -0.048, 0.002, -0.037, 0.018, 0.135, -0.052, -0.279, -0.247 | 0.135, 0.382 | 0.268, 0.410 |
| 14 | 0.000, 0.047, 0.239, 0.308, 0.327, 0.278, 0.169, 0.008, 0.006 | 0.327, 0.321 | 0.507, 0.435 |

In hop 13 the difference between the ends, or the band's dip below its start, changes by over 0.1 eV, so the vacancy relaxed differently in the larger box.

An F vacancy crosses the crystal along [0 1 −1] over 0.47 ± 0.13 eV and within the (0 1 1) planes over 0.51 ± 0.18 eV. The error is the change in the limiting hop's own barrier in a larger box,
  though a way in more directions may need an earlier row's hop too, and share its error. It leaves out any change in that hop's height above the lowest vacancy, and the potential's own error. No chain of the hops tried crosses it in the third direction. Of the 27 bands, 1 did not converge and is left out, so an easier way may exist.

With no vacancies put in, the molecular dynamics of the perfect crystal resolved a D for F at 550 K (only as an upper limit at 550 K). At 550 K it was at most 1.6 × 10⁻⁶ cm²/s, with 14 of 72 atoms beyond 2 Å and 0 beyond 6 Å. Of the other atoms 3% went beyond 2 Å.



### Hops of a Cs vacancy

Taking out one Cs ion leaves a cell of charge -1, by the nominal charges, and that was given to the potential. The box was 1×1×2 cells, with 108 sites and a width of 10.7 Å. All energies are differences at one charge. In P1 the cell's 5 Cs sites are of 5 kinds, with 6 distinct hops of up to 6.5 Å. All were calculated. A longer hop, or a way through another element's sites, can be easier, so the barriers below are upper bounds in that respect.

For each hop both ends were relaxed, and a band of seven images between them was relaxed with its highest image climbing to the saddle, until no nudged force was over 0.03 eV/Å. Each band follows, with the moving ion's fractional coordinates. Energies are measured from the lowest point of all the bands, which is the vacancy's lowest form and can lie between two sites. A band can settle on a ridge or fail to converge, so those that failed, and those within 0.25 eV of the highest crossing, were tried twice more from other starts. The lowest is kept.

Hop 1 takes the ion from the site of atom 20 in cell [−1 0 0] to that of atom 6. At the highest image its neighbours are F at 2.76, F at 2.90, Cl at 3.18, Cl at 3.35, Tl at 3.82, F at 3.92 Å. The tries that converged had saddles at 0.306, 0.305 and 0.305 eV.

| Path (Å) | x | y | z | Energy (eV) |
| --- | --- | --- | --- | --- |
| 0.00 | 0.030 | 0.755 | 0.389 | 0.099 |
| 0.80 | 0.038 | 0.745 | 0.376 | 0.115 |
| 1.59 | 0.069 | 0.737 | 0.334 | 0.217 |
| 2.37 | 0.104 | 0.735 | 0.275 | 0.305 |
| 3.05 | 0.136 | 0.735 | 0.225 | 0.239 |
| 3.74 | 0.169 | 0.733 | 0.184 | 0.136 |
| 4.44 | 0.199 | 0.730 | 0.158 | 0.081 |
| 5.13 | 0.222 | 0.725 | 0.141 | 0.042 |
| 5.82 | 0.237 | 0.708 | 0.128 | 0.041 |

Hop 2 takes the ion from the site of atom 49 in cell [0 0 0] to that of atom 6. At the highest image its neighbours are F at 2.59, Cl at 3.21, Cl at 3.32, Cl at 3.49, K at 3.73, Rb at 3.82 Å. The tries that converged had saddles at 1.002, 1.006 and 1.003 eV.

| Path (Å) | x | y | z | Energy (eV) |
| --- | --- | --- | --- | --- |
| 0.00 | 0.298 | 0.530 | 0.504 | 0.098 |
| 1.21 | 0.299 | 0.534 | 0.481 | 0.159 |
| 2.41 | 0.296 | 0.533 | 0.434 | 0.451 |
| 3.62 | 0.281 | 0.532 | 0.371 | 0.783 |
| 4.82 | 0.251 | 0.562 | 0.292 | 1.002 |
| 5.81 | 0.230 | 0.610 | 0.229 | 0.793 |
| 6.81 | 0.225 | 0.653 | 0.170 | 0.457 |
| 7.80 | 0.232 | 0.676 | 0.131 | 0.274 |
| 8.79 | 0.236 | 0.687 | 0.115 | 0.241 |

Hop 3 takes the ion from the site of atom 49 in cell [1 0 0] to that of atom 20. At the highest image its neighbours are F at 2.65, Cl at 3.16, Cl at 3.42, Au at 3.42, Rb at 3.95, Rb at 3.98 Å. The tries that converged had saddles at 0.926, 0.933 and 0.920 eV.

| Path (Å) | x | y | z | Energy (eV) |
| --- | --- | --- | --- | --- |
| 0.00 | 1.305 | 0.540 | 0.493 | 0.041 |
| 0.85 | 1.291 | 0.543 | 0.493 | 0.076 |
| 1.71 | 1.243 | 0.551 | 0.493 | 0.296 |
| 2.58 | 1.194 | 0.585 | 0.475 | 0.695 |
| 3.46 | 1.148 | 0.631 | 0.449 | 0.920 |
| 4.24 | 1.108 | 0.674 | 0.421 | 0.741 |
| 5.04 | 1.067 | 0.709 | 0.400 | 0.418 |
| 5.85 | 1.034 | 0.735 | 0.396 | 0.264 |
| 6.66 | 1.019 | 0.753 | 0.396 | 0.238 |

Hop 4 takes the ion from the site of atom 38 in cell [−1 0 0] to that of atom 6. At the highest image its neighbours are F at 2.96, Cl at 3.35, Cl at 3.36, Cl at 3.40, Tl at 3.55, Tl at 3.85 Å. The tries that converged had saddles at 0.611, 0.614 and 0.612 eV.

| Path (Å) | x | y | z | Energy (eV) |
| --- | --- | --- | --- | --- |
| 0.00 | -0.046 | 0.482 | 0.010 | 0.100 |
| 0.97 | -0.029 | 0.502 | 0.013 | 0.158 |
| 1.93 | 0.008 | 0.554 | 0.007 | 0.423 |
| 2.89 | 0.044 | 0.605 | 0.004 | 0.569 |
| 3.84 | 0.081 | 0.627 | 0.030 | 0.611 |
| 4.81 | 0.129 | 0.637 | 0.067 | 0.526 |
| 5.78 | 0.183 | 0.655 | 0.093 | 0.285 |
| 6.77 | 0.223 | 0.686 | 0.110 | 0.043 |
| 7.77 | 0.241 | 0.695 | 0.112 | 0.014 |

Hop 5 takes the ion from the site of atom 6 in cell [0 −1 1] to that of atom 2. At the highest image its neighbours are Cl at 3.15, Cl at 3.27, Au at 3.47, Cl at 3.52, Tl at 3.60, Cl at 3.86 Å. The tries that converged had saddles at 0.961, 0.959 and 0.977 eV.

| Path (Å) | x | y | z | Energy (eV) |
| --- | --- | --- | --- | --- |
| 0.00 | 0.243 | -0.305 | 1.119 | 0.000 |
| 1.03 | 0.249 | -0.299 | 1.098 | 0.083 |
| 2.06 | 0.281 | -0.297 | 1.044 | 0.491 |
| 3.09 | 0.321 | -0.287 | 0.970 | 0.849 |
| 4.12 | 0.370 | -0.259 | 0.886 | 0.959 |
| 5.54 | 0.442 | -0.206 | 0.784 | 0.776 |
| 6.97 | 0.474 | -0.125 | 0.704 | 0.539 |
| 8.41 | 0.488 | -0.026 | 0.628 | 0.207 |
| 9.87 | 0.506 | 0.016 | 0.602 | 0.101 |

Hop 6 takes the ion from the site of atom 49 in cell [1 0 −1] to that of atom 38. At the highest image its neighbours are F at 2.93, Cl at 3.28, Cl at 3.36, Cl at 3.47, Cl at 3.52, Au at 3.58 Å. The tries that converged had saddles at 0.642, 0.642 and 0.725 eV.

| Path (Å) | x | y | z | Energy (eV) |
| --- | --- | --- | --- | --- |
| 0.00 | 1.303 | 0.533 | -0.505 | 0.014 |
| 1.84 | 1.284 | 0.525 | -0.477 | 0.110 |
| 3.67 | 1.223 | 0.476 | -0.388 | 0.430 |
| 5.52 | 1.178 | 0.429 | -0.304 | 0.510 |
| 7.37 | 1.144 | 0.399 | -0.196 | 0.523 |
| 9.21 | 1.090 | 0.415 | -0.115 | 0.642 |
| 11.31 | 0.985 | 0.448 | -0.025 | 0.384 |
| 13.40 | 0.964 | 0.462 | -0.009 | 0.281 |
| 15.48 | 0.954 | 0.480 | 0.007 | 0.235 |

A hop's forward barrier is its saddle less its start, and its backward one the saddle less its end. The last column is the furthest that any other atom ends from where it began, which is large when the hop rearranges its surroundings.

| Hop | Length (Å) | Start (eV) | Saddle (eV) | End (eV) | Forward (eV) | Back (eV) | Steps | Others move (Å) |
| --- | --- | --- | --- | --- | --- | --- | --- | --- |
| 1 | 4.27 | 0.099 | 0.305 | 0.041 | 0.206 | 0.264 | 64 | 0.96 |
| 2 | 4.72 | 0.098 | 1.002 | 0.241 | 0.903 | 0.760 | 97 | 0.93 |
| 3 | 4.73 | 0.041 | 0.920 | 0.238 | 0.879 | 0.682 | 91 | 0.62 |
| 4 | 5.29 | 0.100 | 0.611 | 0.014 | 0.511 | 0.597 | 75 | 0.93 |
| 5 | 5.69 | 0.000 | 0.959 | 0.101 | 0.959 | 0.858 | 91 | 1.12 |
| 6 | 6.20 | 0.014 | 0.642 | 0.235 | 0.629 | 0.407 | 231 | 0.72 |

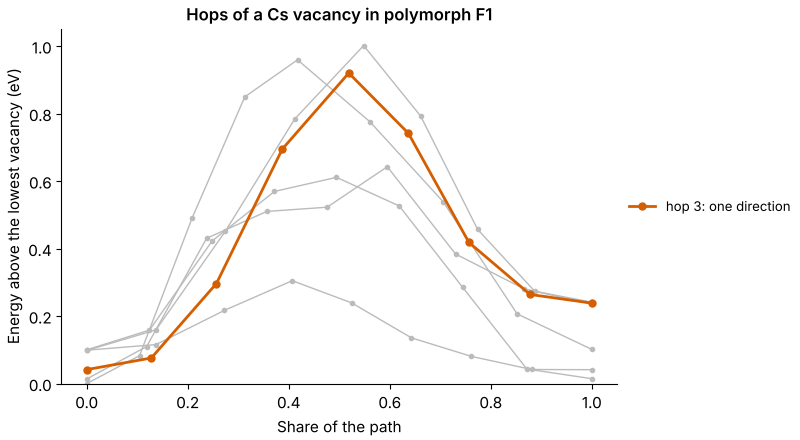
The energy along 6 hops of a Cs vacancy in polymorph F1, with a point for each image of the band. The coloured ones are those that first open a way across the crystal.

The ends also give a vacancy's energy on each kind of site. Where the lowest and highest differ, the vacancy can relax in more than one way.

| Atoms | Lowest end (eV) | Highest end (eV) |
| --- | --- | --- |
| 2 | 0.000 | 0.000 |
| 38 | 0.014 | 0.014 |
| 20 | 0.041 | 0.041 |
| 6 | 0.098 | 0.101 |
| 49 | 0.235 | 0.241 |

An easy hop may only rattle a vacancy between two sites. So the hops and their copies under the symmetry were added in order of their saddles, until they joined a site to its own image in another cell. That saddle, measured from the lowest vacancy, is the barrier to crossing the crystal.

| Crosses | Barrier (eV) | Set by hop |
| --- | --- | --- |
| along [0 0 1] | 0.920 | 3 |

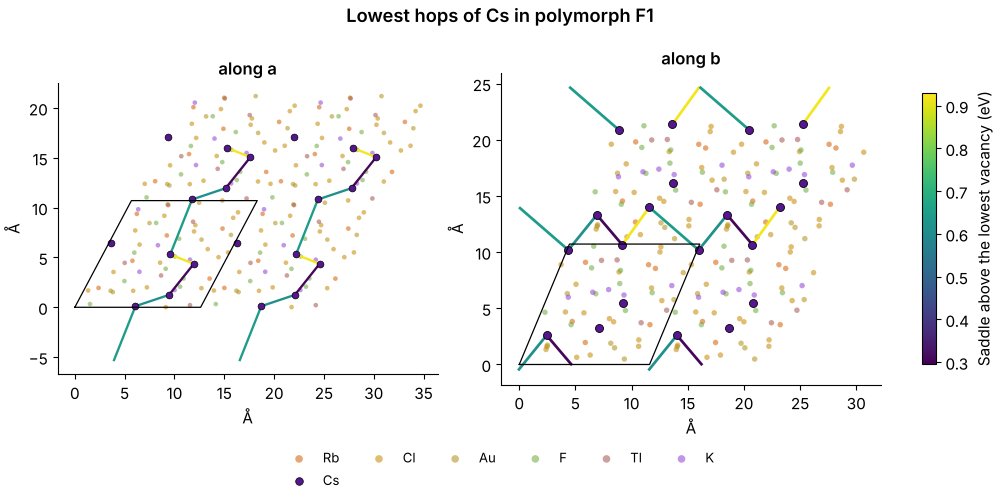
The Cs sites of polymorph F1 (outlined) and the hops between them whose saddles lie at most 0.92 eV above the lowest vacancy, drawn as straight lines and coloured by that height. They cross the crystal along [0 0 1]. The black outline is the smallest cell (a, b, c = 11.61, 12.63, 12.94 Å; α, β, γ = 64°, 69°, 89°), whose axes needn't be the conventional cell's. Hops that overlap in projection may lie at different depths.

A vacancy's strain and charge reach its images, so the limiting hop was found again in 2×2×2 cells (432 sites, 21.4 Å wide). The largest of the changes in a hop's forward barrier, its backward barrier and its saddle's height above the band's lowest point is taken as the error, or 0.01 eV if it's less.

| Hop | The band's energies in the larger box (eV) | Forward and back there (eV) | In the first box (eV) |
| --- | --- | --- | --- |
| 3 | 0.000, 0.018, 0.235, 0.629, 0.850, 0.679, 0.389, 0.237, 0.203 | 0.850, 0.646 | 0.879, 0.682 |

A Cs vacancy crosses the crystal along [0 0 1] over 0.92 ± 0.04 eV. The error is the change in the limiting hop's own barrier in a larger box,
  though a way in more directions may need an earlier row's hop too, and share its error. It leaves out any change in that hop's height above the lowest vacancy, and the potential's own error. No chain of the hops tried crosses it in another direction.

With no vacancies put in, no diffusion of Cs through the framework was resolved in 40 ps at up to 625 K.

### Hops of an Rb vacancy

Taking out one Rb ion leaves a cell of charge -1, by the nominal charges, and that was given to the potential. The box was 1×1×2 cells, with 108 sites and a width of 10.7 Å. All energies are differences at one charge. In P1 the cell's 6 Rb sites are of 6 kinds, with 12 distinct hops of up to 6.5 Å. All were calculated. A longer hop, or a way through another element's sites, can be easier, so the barriers below are upper bounds in that respect.

For each hop both ends were relaxed, and a band of seven images between them was relaxed with its highest image climbing to the saddle, until no nudged force was over 0.03 eV/Å. Each band follows, with the moving ion's fractional coordinates. Energies are measured from the lowest point of all the bands, which is the vacancy's lowest form and can lie between two sites. A band can settle on a ridge or fail to converge, so those that failed, and those within 0.25 eV of the highest crossing, were tried twice more from other starts. The lowest is kept.

Hop 1 takes the ion from the site of atom 54 in cell [0 1 −1] to that of atom 43. At the highest image its neighbours are F at 2.54, Cl at 3.10, Cl at 3.14, Cl at 3.43, F at 3.49, Cs at 3.72 Å. The tries that converged had saddles at 0.798, 0.789 and 0.786 eV.

| Path (Å) | x | y | z | Energy (eV) |
| --- | --- | --- | --- | --- |
| 0.00 | 0.317 | 1.086 | -0.121 | 0.556 |
| 0.87 | 0.317 | 1.047 | -0.081 | 0.653 |
| 1.74 | 0.314 | 0.995 | -0.022 | 0.786 |
| 2.66 | 0.320 | 0.956 | 0.038 | 0.687 |
| 3.56 | 0.332 | 0.946 | 0.086 | 0.660 |
| 4.46 | 0.346 | 0.939 | 0.137 | 0.602 |
| 5.35 | 0.353 | 0.939 | 0.198 | 0.384 |
| 6.25 | 0.358 | 0.945 | 0.248 | 0.078 |
| 7.14 | 0.357 | 0.949 | 0.273 | 0.003 |

Hop 2 takes the ion from the site of atom 24 in cell [−1 0 0] to that of atom 1. At the highest image its neighbours are F at 2.88, Cl at 2.96, Cl at 3.05, Tl at 3.32, Cl at 3.42, Au at 3.73 Å. The tries that converged had saddles at 1.185, 1.206 and 1.176 eV.

| Path (Å) | x | y | z | Energy (eV) |
| --- | --- | --- | --- | --- |
| 0.00 | -0.169 | 0.423 | 0.671 | 0.342 |
| 1.24 | -0.175 | 0.386 | 0.654 | 0.385 |
| 2.47 | -0.169 | 0.347 | 0.630 | 0.539 |
| 3.68 | -0.122 | 0.311 | 0.592 | 0.975 |
| 4.89 | -0.048 | 0.272 | 0.553 | 1.176 |
| 5.93 | 0.032 | 0.261 | 0.531 | 0.975 |
| 6.96 | 0.107 | 0.256 | 0.505 | 0.434 |
| 7.99 | 0.158 | 0.257 | 0.462 | 0.152 |
| 9.01 | 0.182 | 0.260 | 0.440 | 0.109 |

Hop 3 takes the ion from the site of atom 43 in cell [0 −1 0] to that of atom 1. At the highest image its neighbours are Cl at 3.02, Cl at 3.15, F at 3.17, Au at 3.25, Cl at 3.42, Au at 3.78 Å. The tries that converged had saddles at 1.307, 1.301 and 1.296 eV.

| Path (Å) | x | y | z | Energy (eV) |
| --- | --- | --- | --- | --- |
| 0.00 | 0.353 | -0.048 | 0.274 | 0.341 |
| 1.13 | 0.326 | -0.034 | 0.286 | 0.403 |
| 2.26 | 0.293 | 0.015 | 0.298 | 0.763 |
| 3.37 | 0.274 | 0.085 | 0.296 | 1.132 |
| 4.48 | 0.264 | 0.162 | 0.302 | 1.296 |
| 5.45 | 0.245 | 0.209 | 0.336 | 1.138 |
| 6.42 | 0.226 | 0.242 | 0.378 | 0.791 |
| 7.38 | 0.206 | 0.256 | 0.412 | 0.594 |
| 8.33 | 0.189 | 0.261 | 0.431 | 0.555 |

Hop 4 takes the ion from the site of atom 43 in cell [0 −1 0] to that of atom 13. At the highest image its neighbours are Cl at 2.93, Cl at 3.06, Cl at 3.15, Au at 3.20, Cl at 3.28, F at 3.65 Å. The tries that converged had saddles at 1.421, 1.423 and 1.417 eV.

| Path (Å) | x | y | z | Energy (eV) |
| --- | --- | --- | --- | --- |
| 0.00 | 0.357 | -0.050 | 0.268 | 0.085 |
| 1.37 | 0.403 | -0.049 | 0.275 | 0.234 |
| 2.74 | 0.472 | -0.028 | 0.282 | 0.866 |
| 4.12 | 0.558 | 0.003 | 0.307 | 1.417 |
| 5.06 | 0.612 | 0.034 | 0.303 | 1.256 |
| 6.00 | 0.670 | 0.058 | 0.282 | 1.045 |
| 6.94 | 0.740 | 0.078 | 0.246 | 0.777 |
| 7.89 | 0.798 | 0.093 | 0.218 | 0.570 |
| 8.84 | 0.832 | 0.105 | 0.197 | 0.557 |

Hop 5 takes the ion from the site of atom 31 in cell [0 0 0] to that of atom 24. At the highest image its neighbours are Cl at 3.09, Cl at 3.17, Cl at 3.20, F at 3.23, Cl at 3.53, Cs at 3.75 Å. The tries that converged had saddles at 0.812, 0.808 and 0.810 eV.

| Path (Å) | x | y | z | Energy (eV) |
| --- | --- | --- | --- | --- |
| 0.00 | 0.802 | 0.845 | 0.741 | 0.109 |
| 1.13 | 0.801 | 0.829 | 0.741 | 0.137 |
| 2.25 | 0.809 | 0.783 | 0.734 | 0.314 |
| 3.37 | 0.800 | 0.719 | 0.728 | 0.577 |
| 4.49 | 0.777 | 0.658 | 0.704 | 0.808 |
| 5.94 | 0.746 | 0.585 | 0.690 | 0.691 |
| 7.38 | 0.751 | 0.526 | 0.704 | 0.514 |
| 8.82 | 0.808 | 0.469 | 0.682 | 0.378 |
| 10.26 | 0.830 | 0.431 | 0.673 | 0.260 |

Hop 6 takes the ion from the site of atom 54 in cell [1 0 −1] to that of atom 13. At the highest image its neighbours are F at 2.84, Cl at 3.08, Cl at 3.29, Au at 3.37, Tl at 3.41, Cl at 3.48 Å. The tries that converged had saddles at 0.978, 0.982 and 0.974 eV.

| Path (Å) | x | y | z | Energy (eV) |
| --- | --- | --- | --- | --- |
| 0.00 | 1.332 | 0.105 | -0.126 | 0.083 |
| 1.20 | 1.285 | 0.096 | -0.104 | 0.150 |
| 2.40 | 1.231 | 0.080 | -0.063 | 0.398 |
| 3.61 | 1.156 | 0.052 | -0.009 | 0.769 |
| 4.80 | 1.065 | 0.044 | 0.028 | 0.974 |
| 6.04 | 0.969 | 0.053 | 0.086 | 0.737 |
| 7.29 | 0.906 | 0.078 | 0.141 | 0.357 |
| 8.53 | 0.870 | 0.101 | 0.166 | 0.066 |
| 9.76 | 0.852 | 0.112 | 0.175 | 0.003 |

Hop 7 takes the ion from the site of atom 31 in cell [−1 −1 0] to that of atom 1. At the highest image its neighbours are Cl at 3.04, Cl at 3.07, Tl at 3.32, Cl at 3.41, Au at 3.47, Cl at 3.92 Å. The tries that converged had saddles at 1.461, 1.447 and 1.448 eV.

| Path (Å) | x | y | z | Energy (eV) |
| --- | --- | --- | --- | --- |
| 0.00 | -0.200 | -0.160 | 0.735 | 0.341 |
| 1.30 | -0.190 | -0.126 | 0.730 | 0.425 |
| 2.58 | -0.166 | -0.059 | 0.712 | 0.666 |
| 3.86 | -0.114 | 0.023 | 0.656 | 1.168 |
| 5.12 | -0.041 | 0.104 | 0.593 | 1.447 |
| 6.32 | 0.047 | 0.167 | 0.550 | 1.088 |
| 7.51 | 0.122 | 0.209 | 0.506 | 0.533 |
| 8.69 | 0.159 | 0.238 | 0.465 | 0.294 |
| 9.87 | 0.179 | 0.257 | 0.443 | 0.259 |

Hop 8 takes the ion from the site of atom 54 in cell [0 0 0] to that of atom 1. At the highest image its neighbours are Cl at 2.88, Au at 3.11, Cl at 3.13, Au at 3.18, Cl at 3.31, Tl at 3.72 Å. The tries that converged had saddles at 1.381, 1.381 and 1.380 eV.

| Path (Å) | x | y | z | Energy (eV) |
| --- | --- | --- | --- | --- |
| 0.00 | 0.324 | 0.090 | 0.884 | 0.342 |
| 1.11 | 0.280 | 0.089 | 0.869 | 0.520 |
| 2.22 | 0.233 | 0.088 | 0.836 | 0.912 |
| 3.33 | 0.195 | 0.091 | 0.781 | 1.264 |
| 4.44 | 0.168 | 0.109 | 0.711 | 1.380 |
| 5.56 | 0.159 | 0.152 | 0.623 | 1.088 |
| 6.69 | 0.158 | 0.205 | 0.539 | 0.449 |
| 7.82 | 0.170 | 0.240 | 0.473 | 0.113 |
| 8.95 | 0.179 | 0.262 | 0.433 | 0.005 |

Hop 9 takes the ion from the site of atom 24 in cell [0 0 −1] to that of atom 13. At the highest image its neighbours are Cl at 2.99, Cl at 3.04, Cl at 3.25, Au at 3.35, Cl at 3.64, K at 3.95 Å. The tries that converged had saddles at 1.133, 1.134 and 1.133 eV.

| Path (Å) | x | y | z | Energy (eV) |
| --- | --- | --- | --- | --- |
| 0.00 | 0.827 | 0.428 | -0.320 | 0.086 |
| 1.69 | 0.849 | 0.413 | -0.324 | 0.267 |
| 3.41 | 0.877 | 0.402 | -0.315 | 0.584 |
| 5.13 | 0.967 | 0.369 | -0.269 | 0.747 |
| 6.86 | 0.954 | 0.278 | -0.144 | 1.133 |
| 8.38 | 0.923 | 0.197 | -0.026 | 0.781 |
| 9.90 | 0.880 | 0.158 | 0.090 | 0.403 |
| 11.43 | 0.866 | 0.142 | 0.120 | 0.392 |
| 12.97 | 0.850 | 0.116 | 0.166 | 0.115 |

Hop 10 takes the ion from the site of atom 54 in cell [0 0 0] to that of atom 24. At the highest image its neighbours are F at 2.69, F at 2.69, F at 2.69, K at 3.19, K at 3.20, Cl at 3.37 Å. The tries that converged had saddles at 1.180 and 1.180 eV.

| Path (Å) | x | y | z | Energy (eV) |
| --- | --- | --- | --- | --- |
| 0.00 | 0.335 | 0.106 | 0.875 | 0.113 |
| 1.58 | 0.347 | 0.116 | 0.872 | 0.275 |
| 3.16 | 0.386 | 0.132 | 0.848 | 0.375 |
| 4.73 | 0.510 | 0.164 | 0.786 | 0.897 |
| 6.30 | 0.629 | 0.210 | 0.756 | 1.180 |
| 7.86 | 0.709 | 0.313 | 0.708 | 0.906 |
| 9.41 | 0.777 | 0.381 | 0.674 | 0.564 |
| 10.96 | 0.813 | 0.410 | 0.671 | 0.076 |
| 12.52 | 0.830 | 0.424 | 0.674 | 0.000 |

Hop 11 takes the ion from the site of atom 31 in cell [0 −1 0] to that of atom 13. At the highest image its neighbours are F at 2.78, Cl at 2.99, Cl at 3.16, Tl at 3.24, F at 3.39, Cs at 3.69 Å. The tries that converged had saddles at 1.522, 1.527 and 1.515 eV.

| Path (Å) | x | y | z | Energy (eV) |
| --- | --- | --- | --- | --- |
| 0.00 | 0.793 | -0.158 | 0.739 | 0.082 |
| 2.43 | 0.793 | -0.173 | 0.759 | 0.112 |
| 4.86 | 0.801 | -0.081 | 0.686 | 0.520 |
| 7.29 | 0.825 | 0.040 | 0.500 | 1.515 |
| 8.67 | 0.837 | 0.065 | 0.390 | 1.204 |
| 10.05 | 0.814 | 0.067 | 0.306 | 0.750 |
| 11.45 | 0.818 | 0.079 | 0.241 | 0.453 |
| 12.85 | 0.841 | 0.101 | 0.195 | 0.343 |
| 14.26 | 0.857 | 0.120 | 0.161 | 0.259 |

Hop 12 takes the ion from the site of atom 54 in cell [0 1 0] to that of atom 31. At the highest image its neighbours are F at 2.65, F at 2.65, Cl at 3.03, F at 3.19, K at 3.20, Cl at 3.45 Å. The tries that converged had saddles at 1.336, 1.330 and 1.302 eV.

| Path (Å) | x | y | z | Energy (eV) |
| --- | --- | --- | --- | --- |
| 0.00 | 0.315 | 1.094 | 0.885 | 0.257 |
| 1.65 | 0.402 | 1.109 | 0.844 | 0.532 |
| 3.30 | 0.509 | 1.103 | 0.791 | 1.051 |
| 4.96 | 0.635 | 1.080 | 0.758 | 1.302 |
| 6.16 | 0.691 | 1.076 | 0.716 | 1.215 |
| 7.35 | 0.741 | 1.033 | 0.689 | 0.972 |
| 8.53 | 0.777 | 0.958 | 0.709 | 0.530 |
| 9.71 | 0.787 | 0.872 | 0.735 | 0.099 |
| 10.91 | 0.803 | 0.831 | 0.740 | 0.004 |

A hop's forward barrier is its saddle less its start, and its backward one the saddle less its end. The last column is the furthest that any other atom ends from where it began, which is large when the hop rearranges its surroundings.

| Hop | Length (Å) | Start (eV) | Saddle (eV) | End (eV) | Forward (eV) | Back (eV) | Steps | Others move (Å) |
| --- | --- | --- | --- | --- | --- | --- | --- | --- |
| 1 | 4.71 | 0.556 | 0.786 | 0.003 | 0.230 | 0.782 | 68 | 0.69 |
| 2 | 5.24 | 0.342 | 1.176 | 0.109 | 0.834 | 1.068 | 115 | 0.72 |
| 3 | 5.34 | 0.341 | 1.296 | 0.555 | 0.956 | 0.741 | 86 | 0.68 |
| 4 | 5.61 | 0.085 | 1.417 | 0.557 | 1.331 | 0.860 | 112 | 0.83 |
| 5 | 5.63 | 0.109 | 0.808 | 0.260 | 0.699 | 0.548 | 109 | 0.74 |
| 6 | 5.64 | 0.083 | 0.974 | 0.003 | 0.891 | 0.971 | 132 | 0.57 |
| 7 | 5.77 | 0.341 | 1.447 | 0.259 | 1.106 | 1.188 | 139 | 0.54 |
| 8 | 5.99 | 0.342 | 1.380 | 0.005 | 1.039 | 1.376 | 69 | 0.44 |
| 9 | 6.09 | 0.086 | 1.133 | 0.115 | 1.047 | 1.018 | 144 | 0.71 |
| 10 | 6.16 | 0.113 | 1.180 | 0.000 | 1.066 | 1.180 | 249 | 0.77 |
| 11 | 6.25 | 0.082 | 1.515 | 0.259 | 1.433 | 1.256 | 285 | 0.53 |
| 12 | 6.41 | 0.257 | 1.302 | 0.004 | 1.045 | 1.298 | 102 | 0.67 |

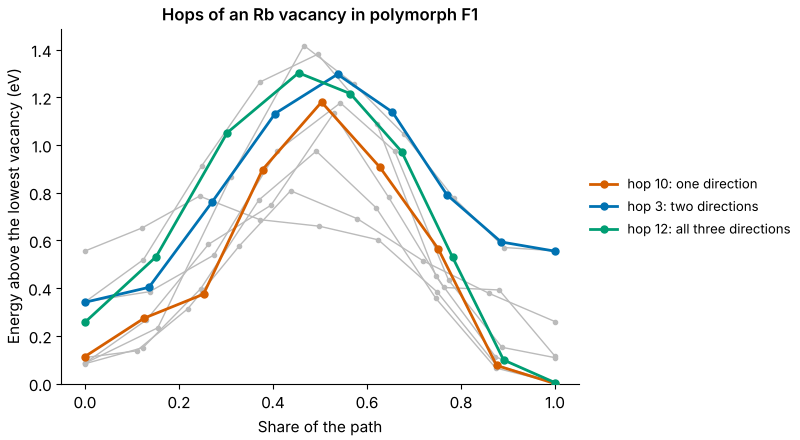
The energy along the ten lowest hops of an Rb vacancy in polymorph F1, with a point for each image of the band. The coloured ones are those that first open a way across the crystal.

The ends also give a vacancy's energy on each kind of site. Where the lowest and highest differ, the vacancy can relax in more than one way.

| Atoms | Lowest end (eV) | Highest end (eV) |
| --- | --- | --- |
| 54 | 0.000 | 0.005 |
| 13 | 0.082 | 0.086 |
| 24 | 0.109 | 0.115 |
| 31 | 0.257 | 0.260 |
| 1 | 0.341 | 0.342 |
| 43 | 0.555 | 0.557 |

An easy hop may only rattle a vacancy between two sites. So the hops and their copies under the symmetry were added in order of their saddles, until they joined a site to its own image in another cell. That saddle, measured from the lowest vacancy, is the barrier to crossing the crystal.

| Crosses | Barrier (eV) | Set by hop |
| --- | --- | --- |
| along [1 0 0] | 1.180 | 10 |
| within the (0 1 0) planes | 1.296 | 3 |
| in all three directions | 1.302 | 12 |

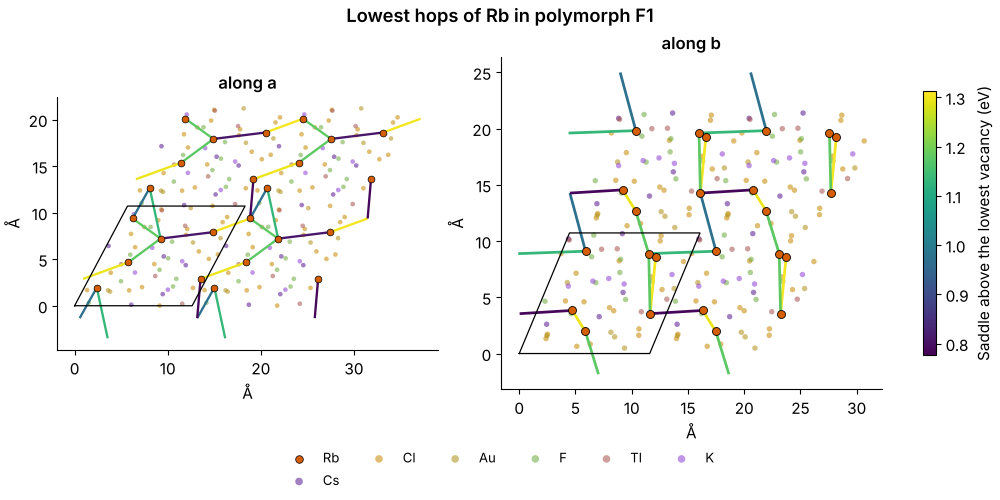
The Rb sites of polymorph F1 (outlined) and the hops between them whose saddles lie at most 1.30 eV above the lowest vacancy, drawn as straight lines and coloured by that height. They cross the crystal in all three directions. The black outline is the smallest cell (a, b, c = 11.61, 12.63, 12.94 Å; α, β, γ = 64°, 69°, 89°), whose axes needn't be the conventional cell's. Hops that overlap in projection may lie at different depths.

A vacancy's strain and charge reach its images, so the limiting hops were found again in 2×2×2 cells (432 sites, 21.4 Å wide). The largest of the changes in a hop's forward barrier, its backward barrier and its saddle's height above the band's lowest point is taken as the error, or 0.01 eV if it's less.

| Hop | The band's energies in the larger box (eV) | Forward and back there (eV) | In the first box (eV) |
| --- | --- | --- | --- |
| 3 | 0.000, 0.037, 0.319, 0.758, 1.000, 0.804, 0.419, 0.198, 0.163 | 1.000, 0.838 | 0.956, 0.741 |
| 10 | 0.000, 0.341, 0.949, 1.042, 1.133, 1.037, 0.387, -0.020, -0.146 | 1.133, 1.279 | 1.066, 1.180 |
| 12 | 0.000, 0.068, 0.442, 0.841, 1.034, 0.898, 0.548, -0.109, -0.245 | 1.034, 1.279 | 1.045, 1.298 |

An Rb vacancy crosses the crystal along [1 0 0] over 1.18 ± 0.10 eV, within the (0 1 0) planes over 1.30 ± 0.10 eV and in all three directions over 1.30 ± 0.02 eV. The error is the change in the limiting hop's own barrier in a larger box,
  though a way in more directions may need an earlier row's hop too, and share its error. It leaves out any change in that hop's height above the lowest vacancy, and the potential's own error.

With no vacancies put in, no diffusion of Rb through the framework was resolved in 40 ps at up to 625 K.

### Hops of a Tl vacancy

Taking out one Tl ion leaves a cell of charge -1, by the nominal charges, and that was given to the potential. The box was 1×1×2 cells, with 108 sites and a width of 10.7 Å. All energies are differences at one charge. In P1 the cell's 5 Tl sites are of 5 kinds, with 3 distinct hops of up to 6.5 Å. All were calculated. A longer hop, or a way through another element's sites, can be easier, so the barriers below are upper bounds in that respect.

For each hop both ends were relaxed, and a band of seven images between them was relaxed with its highest image climbing to the saddle, until no nudged force was over 0.03 eV/Å. Each band follows, with the moving ion's fractional coordinates. Energies are measured from the lowest point of all the bands, which is the vacancy's lowest form and can lie between two sites. A band can settle on a ridge or fail to converge, so those that failed, and those within 0.25 eV of the highest crossing, were tried twice more from other starts. The lowest is kept.

Hop 1 takes the ion from the site of atom 14 in cell [0 0 0] to that of atom 12. At the highest image its neighbours are F at 2.27, Cl at 3.09, Cl at 3.40, Au at 3.47, Cl at 3.67, Cl at 3.84 Å. The tries that converged had saddles at 0.417, 0.418 and 0.417 eV.

| Path (Å) | x | y | z | Energy (eV) |
| --- | --- | --- | --- | --- |
| 0.00 | 0.441 | 0.377 | 0.885 | 0.000 |
| 0.55 | 0.435 | 0.389 | 0.875 | 0.012 |
| 1.10 | 0.427 | 0.406 | 0.862 | 0.059 |
| 1.65 | 0.415 | 0.431 | 0.847 | 0.167 |
| 2.18 | 0.394 | 0.461 | 0.840 | 0.355 |
| 2.71 | 0.375 | 0.494 | 0.831 | 0.417 |
| 3.12 | 0.363 | 0.522 | 0.821 | 0.395 |
| 3.53 | 0.354 | 0.545 | 0.812 | 0.372 |
| 3.94 | 0.350 | 0.558 | 0.807 | 0.367 |

Hop 2 takes the ion from the site of atom 25 in cell [0 0 0] to that of atom 19. At the highest image its neighbours are F at 2.35, F at 2.52, F at 3.13, Cl at 3.27, K at 3.50, Cl at 3.60 Å. The tries that converged had saddles at 0.584, 0.590 and 0.587 eV.

| Path (Å) | x | y | z | Energy (eV) |
| --- | --- | --- | --- | --- |
| 0.00 | 0.872 | 0.215 | 0.417 | 0.340 |
| 0.90 | 0.881 | 0.250 | 0.414 | 0.341 |
| 1.80 | 0.877 | 0.305 | 0.398 | 0.470 |
| 2.70 | 0.865 | 0.373 | 0.375 | 0.584 |
| 3.67 | 0.859 | 0.437 | 0.351 | 0.494 |
| 4.64 | 0.860 | 0.482 | 0.332 | 0.377 |
| 5.62 | 0.862 | 0.516 | 0.318 | 0.301 |
| 6.62 | 0.863 | 0.524 | 0.313 | 0.399 |
| 7.61 | 0.868 | 0.543 | 0.301 | 0.426 |

Hop 3 takes the ion from the site of atom 32 in cell [0 0 0] to that of atom 19. At the highest image its neighbours are F at 2.39, Cl at 3.10, Cl at 3.11, Cl at 3.41, K at 3.96, F at 4.05 Å. The tries that converged had saddles at 0.553, 0.542 and 0.544 eV.

| Path (Å) | x | y | z | Energy (eV) |
| --- | --- | --- | --- | --- |
| 0.00 | 0.943 | 0.914 | 0.007 | 0.339 |
| 1.21 | 0.939 | 0.908 | -0.006 | 0.300 |
| 2.42 | 0.922 | 0.866 | 0.023 | 0.364 |
| 3.60 | 0.899 | 0.786 | 0.106 | 0.542 |
| 4.52 | 0.870 | 0.735 | 0.176 | 0.468 |
| 5.43 | 0.867 | 0.684 | 0.221 | 0.409 |
| 6.35 | 0.880 | 0.633 | 0.248 | 0.356 |
| 7.26 | 0.879 | 0.592 | 0.272 | 0.244 |
| 8.17 | 0.875 | 0.563 | 0.289 | 0.208 |

A hop's forward barrier is its saddle less its start, and its backward one the saddle less its end. The last column is the furthest that any other atom ends from where it began, which is large when the hop rearranges its surroundings.

| Hop | Length (Å) | Start (eV) | Saddle (eV) | End (eV) | Forward (eV) | Back (eV) | Steps | Others move (Å) |
| --- | --- | --- | --- | --- | --- | --- | --- | --- |
| 1 | 3.54 | 0.000 | 0.417 | 0.367 | 0.417 | 0.050 | 56 | 0.90 |
| 2 | 3.90 | 0.340 | 0.584 | 0.426 | 0.244 | 0.159 | 79 | 0.74 |
| 3 | 4.17 | 0.339 | 0.542 | 0.208 | 0.203 | 0.334 | 112 | 1.08 |

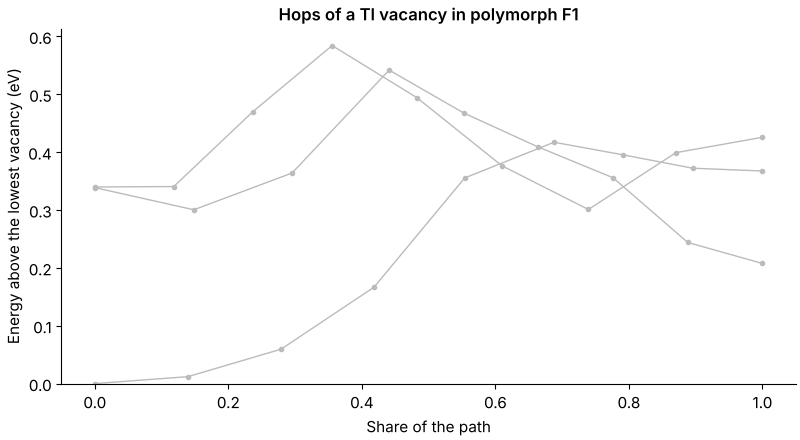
The energy along 3 hops of a Tl vacancy in polymorph F1, with a point for each image of the band.

The ends also give a vacancy's energy on each kind of site. Where the lowest and highest differ, the vacancy can relax in more than one way.

| Atoms | Lowest end (eV) | Highest end (eV) |
| --- | --- | --- |
| 12 | 0.000 | 0.000 |
| 32 | 0.208 | 0.208 |
| 19 | 0.339 | 0.340 |
| 14 | 0.367 | 0.367 |
| 25 | 0.426 | 0.426 |

An easy hop may only rattle a vacancy between two sites. So the hops and their copies under the symmetry were added in order of their saddles, until they joined a site to its own image in another cell. That saddle, measured from the lowest vacancy, is the barrier to crossing the crystal.

Hops of up to 6.5 Å don't join the Tl sites into any path across the crystal. Longer ones weren't tried.

With no vacancies put in, no diffusion of Tl through the framework was resolved in 40 ps at up to 625 K.

### Hops of an Au vacancy

Taking out one Au ion leaves a cell of charge -1, by the nominal charges, and that was given to the potential. The box was 1×1×2 cells, with 108 sites and a width of 10.7 Å. All energies are differences at one charge. In P1 the cell's 6 Au sites are of 6 kinds, with 10 distinct hops of up to 6.5 Å. All were calculated. A longer hop, or a way through another element's sites, can be easier, so the barriers below are upper bounds in that respect.

For each hop both ends were relaxed, and a band of seven images between them was relaxed with its highest image climbing to the saddle, until no nudged force was over 0.03 eV/Å. Each band follows, with the moving ion's fractional coordinates. Energies are measured from the lowest point of all the bands, which is the vacancy's lowest form and can lie between two sites. A band can settle on a ridge or fail to converge, so those that failed, and those within 0.25 eV of the highest crossing, were tried twice more from other starts. The lowest is kept.

Hop 1 takes the ion from the site of atom 48 in cell [0 0 0] to that of atom 7. At the highest image its neighbours are Cl at 2.37, Cl at 2.45, Cl at 2.52, Rb at 3.51, Cl at 3.81, Cs at 3.93 Å. The tries that converged had saddles at 0.610 and 0.571 eV.

| Path (Å) | x | y | z | Energy (eV) |
| --- | --- | --- | --- | --- |
| 0.00 | 0.172 | 0.735 | 0.631 | 0.318 |
| 0.77 | 0.177 | 0.760 | 0.622 | 0.349 |
| 1.55 | 0.174 | 0.815 | 0.593 | 0.571 |
| 2.23 | 0.196 | 0.865 | 0.565 | 0.360 |
| 2.92 | 0.203 | 0.893 | 0.559 | 0.285 |
| 3.60 | 0.204 | 0.893 | 0.581 | 0.390 |
| 4.29 | 0.181 | 0.899 | 0.625 | 0.404 |
| 4.98 | 0.153 | 0.918 | 0.657 | 0.046 |
| 5.67 | 0.150 | 0.926 | 0.670 | 0.034 |

Hop 2 takes the ion from the site of atom 37 in cell [0 0 1] to that of atom 8. At the highest image its neighbours are Cl at 2.34, Cl at 2.43, Cl at 2.63, Tl at 2.93, K at 3.33, F at 3.61 Å. The tries that converged had saddles at 0.509, 0.511 and 0.510 eV.

| Path (Å) | x | y | z | Energy (eV) |
| --- | --- | --- | --- | --- |
| 0.00 | 0.590 | 0.230 | 1.150 | 0.223 |
| 0.83 | 0.585 | 0.248 | 1.145 | 0.268 |
| 1.66 | 0.572 | 0.302 | 1.126 | 0.509 |
| 2.49 | 0.588 | 0.367 | 1.084 | 0.192 |
| 3.32 | 0.603 | 0.408 | 1.054 | 0.099 |
| 4.14 | 0.593 | 0.445 | 1.033 | 0.248 |
| 4.95 | 0.580 | 0.500 | 0.988 | 0.407 |
| 5.78 | 0.556 | 0.545 | 0.969 | 0.058 |
| 6.62 | 0.539 | 0.564 | 0.963 | 0.000 |

Hop 3 takes the ion from the site of atom 26 in cell [0 1 0] to that of atom 7. At the highest image its neighbours are Cl at 2.27, Cl at 2.28, Rb at 3.30, Cl at 3.77, Cl at 3.78, Rb at 3.84 Å.

| Path (Å) | x | y | z | Energy (eV) |
| --- | --- | --- | --- | --- |
| 0.00 | 0.043 | 1.236 | 0.793 | 0.315 |
| 1.55 | 0.073 | 1.223 | 0.766 | 0.524 |
| 3.11 | 0.123 | 1.183 | 0.688 | 0.637 |
| 4.68 | 0.121 | 1.193 | 0.689 | 0.650 |
| 6.24 | 0.117 | 1.180 | 0.687 | 0.619 |
| 7.79 | 0.083 | 1.064 | 0.756 | 0.549 |
| 9.32 | 0.067 | 1.015 | 0.762 | 0.378 |
| 10.83 | 0.116 | 0.967 | 0.689 | 0.451 |
| 12.33 | 0.139 | 0.934 | 0.670 | 0.197 |

Hop 4 takes the ion from the site of atom 37 in cell [0 0 0] to that of atom 18. At the highest image its neighbours are Cl at 2.33, Tl at 2.67, Cl at 2.73, Au at 2.75, Cl at 3.15, K at 3.53 Å. The tries that converged had saddles at 1.331, 1.329 and 1.333 eV.

| Path (Å) | x | y | z | Energy (eV) |
| --- | --- | --- | --- | --- |
| 0.00 | 0.596 | 0.229 | 0.143 | 0.311 |
| 1.34 | 0.549 | 0.265 | 0.140 | 0.587 |
| 2.69 | 0.461 | 0.320 | 0.142 | 1.329 |
| 4.09 | 0.351 | 0.296 | 0.179 | 0.661 |
| 5.49 | 0.296 | 0.269 | 0.206 | 0.420 |
| 6.90 | 0.266 | 0.273 | 0.198 | 0.534 |
| 8.31 | 0.198 | 0.230 | 0.173 | 0.621 |
| 9.72 | 0.150 | 0.224 | 0.154 | 0.111 |
| 11.13 | 0.133 | 0.218 | 0.146 | 0.000 |

Hop 5 takes the ion from the site of atom 26 in cell [0 0 −1] to that of atom 18. At the highest image its neighbours are Cl at 2.32, Cl at 2.62, Tl at 2.70, Rb at 3.36, Rb at 3.50, Cl at 3.92 Å.

| Path (Å) | x | y | z | Energy (eV) |
| --- | --- | --- | --- | --- |
| 0.00 | 0.044 | 0.236 | -0.210 | 0.310 |
| 1.31 | 0.017 | 0.196 | -0.200 | 0.436 |
| 2.60 | 0.015 | 0.137 | -0.123 | 0.950 |
| 3.88 | 0.053 | 0.136 | -0.069 | 1.230 |
| 5.30 | 0.108 | 0.201 | -0.049 | 0.606 |
| 6.72 | 0.138 | 0.227 | -0.018 | 0.488 |
| 8.14 | 0.150 | 0.237 | 0.022 | 0.446 |
| 9.56 | 0.148 | 0.250 | 0.102 | 0.454 |
| 10.96 | 0.145 | 0.218 | 0.158 | 0.197 |

Hop 6 takes the ion from the site of atom 18 in cell [0 0 1] to that of atom 8. At the highest image its neighbours are Cl at 2.35, Tl at 2.60, Cl at 2.71, Tl at 3.33, Cl at 3.41, F at 3.73 Å. The tries that converged had saddles at 1.000 and 0.999 eV.

| Path (Å) | x | y | z | Energy (eV) |
| --- | --- | --- | --- | --- |
| 0.00 | 0.148 | 0.211 | 1.154 | 0.225 |
| 0.91 | 0.155 | 0.236 | 1.152 | 0.289 |
| 1.81 | 0.196 | 0.270 | 1.120 | 0.651 |
| 2.71 | 0.256 | 0.314 | 1.075 | 0.999 |
| 4.06 | 0.303 | 0.377 | 1.063 | 0.842 |
| 5.40 | 0.339 | 0.414 | 1.066 | 0.710 |
| 6.72 | 0.386 | 0.426 | 1.074 | 0.797 |
| 8.05 | 0.473 | 0.498 | 1.013 | 0.783 |
| 9.38 | 0.544 | 0.554 | 0.970 | 0.310 |

Hop 7 takes the ion from the site of atom 48 in cell [0 0 0] to that of atom 26. At the highest image its neighbours are Cl at 2.38, Cl at 2.40, Cl at 2.63, Tl at 3.09, Cs at 3.37, Cs at 3.48 Å.

| Path (Å) | x | y | z | Energy (eV) |
| --- | --- | --- | --- | --- |
| 0.00 | 0.185 | 0.720 | 0.632 | 0.196 |
| 1.26 | 0.166 | 0.683 | 0.654 | 0.377 |
| 2.51 | 0.160 | 0.591 | 0.715 | 1.018 |
| 4.05 | 0.108 | 0.495 | 0.764 | 0.483 |
| 5.59 | 0.092 | 0.445 | 0.782 | 0.376 |
| 7.11 | 0.076 | 0.406 | 0.783 | 0.499 |
| 8.63 | 0.036 | 0.367 | 0.753 | 0.876 |
| 10.16 | 0.048 | 0.265 | 0.801 | 0.243 |
| 11.68 | 0.036 | 0.226 | 0.795 | 0.032 |

A hop's forward barrier is its saddle less its start, and its backward one the saddle less its end. The last column is the furthest that any other atom ends from where it began, which is large when the hop rearranges its surroundings.

| Hop | Length (Å) | Start (eV) | Saddle (eV) | End (eV) | Forward (eV) | Back (eV) | Steps | Others move (Å) |
| --- | --- | --- | --- | --- | --- | --- | --- | --- |
| 1 | 3.00 | 0.318 | 0.571 | 0.034 | 0.253 | 0.538 | 103 | 0.47 |
| 2 | 3.67 | 0.223 | 0.509 | 0.000 | 0.286 | 0.509 | 82 | 0.94 |
| 3 | 4.64 | 0.315 | 0.650 | 0.197 | 0.335 | 0.453 | 373 | 0.67 |
| 4 | 5.06 | 0.311 | 1.329 | 0.000 | 1.019 | 1.329 | 142 | 1.24 |
| 5 | 5.16 | 0.310 | 1.230 | 0.197 | 0.920 | 1.033 | 328 | 0.75 |
| 6 | 5.30 | 0.225 | 0.999 | 0.310 | 0.774 | 0.689 | 135 | 0.63 |
| 7 | 5.55 | 0.196 | 1.018 | 0.032 | 0.823 | 0.986 | 115 | 0.78 |
| 8 | 5.66 | did not converge |  |  |  |  |  |  |
| 9 | 6.05 | did not converge |  |  |  |  |  |  |
| 10 | 6.45 | did not converge |  |  |  |  |  |  |

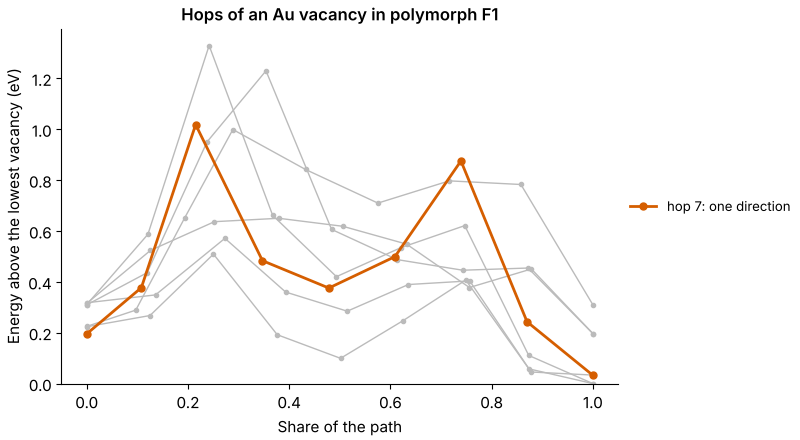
The energy along 7 hops of an Au vacancy in polymorph F1, with a point for each image of the band. The coloured ones are those that first open a way across the crystal.

The ends also give a vacancy's energy on each kind of site. Where the lowest and highest differ, the vacancy can relax in more than one way.

| Atoms | Lowest end (eV) | Highest end (eV) |
| --- | --- | --- |
| 37 | 0.000 | 0.000 |
| 48 | 0.032 | 0.034 |
| 26 | 0.196 | 0.197 |
| 8 | 0.223 | 0.225 |
| 18 | 0.310 | 0.311 |
| 7 | 0.315 | 0.318 |

An easy hop may only rattle a vacancy between two sites. So the hops and their copies under the symmetry were added in order of their saddles, until they joined a site to its own image in another cell. That saddle, measured from the lowest vacancy, is the barrier to crossing the crystal.

| Crosses | Barrier (eV) | Set by hop |
| --- | --- | --- |
| along [0 1 0] | 1.018 | 7 |

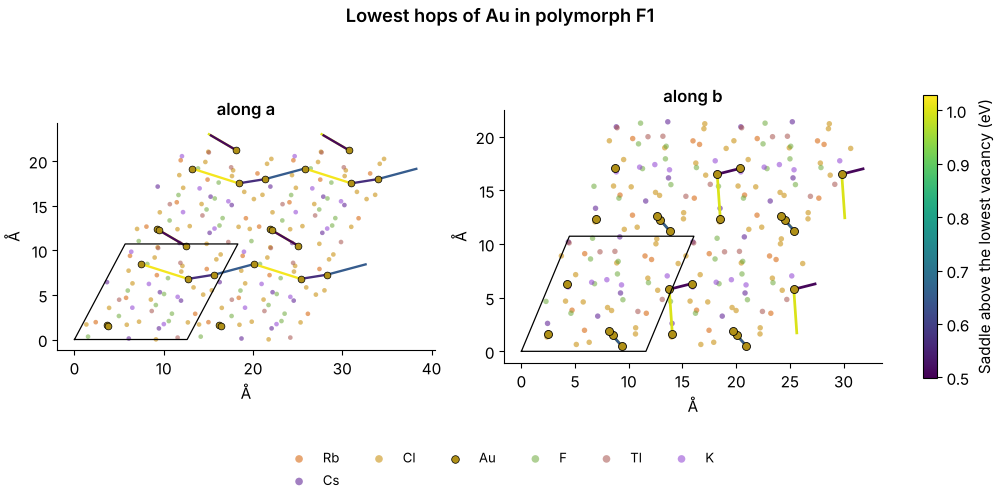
The Au sites of polymorph F1 (outlined) and the hops between them whose saddles lie at most 1.02 eV above the lowest vacancy, drawn as straight lines and coloured by that height. They cross the crystal along [0 1 0]. The black outline is the smallest cell (a, b, c = 11.61, 12.63, 12.94 Å; α, β, γ = 64°, 69°, 89°), whose axes needn't be the conventional cell's. Hops that overlap in projection may lie at different depths.

A vacancy's strain and charge reach its images, so the limiting hop was found again in 2×2×2 cells (432 sites, 21.4 Å wide). The largest of the changes in a hop's forward barrier, its backward barrier and its saddle's height above the band's lowest point is taken as the error, or 0.01 eV if it's less.

| Hop | The band's energies in the larger box (eV) | Forward and back there (eV) | In the first box (eV) |
| --- | --- | --- | --- |
| 7 | 0.000, 0.144, 0.798, 0.421, 0.357, 0.612, 0.643, 0.110, 0.004 | 0.798, 0.795 | 0.823, 0.986 |

In hop 7 the difference between the ends, or the band's dip below its start, changes by over 0.1 eV, so the vacancy relaxed differently in the larger box.

An Au vacancy crosses the crystal along [0 1 0] over 1.02 ± 0.19 eV. The error is the change in the limiting hop's own barrier in a larger box,
  though a way in more directions may need an earlier row's hop too, and share its error. It leaves out any change in that hop's height above the lowest vacancy, and the potential's own error. The barrier in another direction isn't known, as the bands that would join the sites that way did not converge. Of the 10 bands, 3 did not converge and are left out, so an easier way may exist.

With no vacancies put in, no diffusion of Au through the framework was resolved in 40 ps at up to 625 K.

### Hops of a Cl vacancy

Taking out one Cl ion leaves a cell of charge +1, by the nominal charges, and that was given to the potential. The box was 1×1×2 cells, with 108 sites and a width of 10.7 Å. All energies are differences at one charge. In P1 the cell's 18 Cl sites are of 18 kinds, with 117 distinct hops of up to 6.5 Å. The shortest, and any others needed to join the sites, were calculated, 48 in all. A longer hop, or a way through another element's sites, can be easier, so the barriers below are upper bounds in that respect.

For each hop both ends were relaxed, and a band of seven images between them was relaxed with its highest image climbing to the saddle, until no nudged force was over 0.03 eV/Å. Each band follows, with the moving ion's fractional coordinates. Energies are measured from the lowest point of all the bands, which is the vacancy's lowest form and can lie between two sites. A band can settle on a ridge or fail to converge, so those that failed, and those within 0.25 eV of the highest crossing, were tried twice more from other starts. The lowest is kept.

Hop 2 takes the ion from the site of atom 45 in cell [0 0 0] to that of atom 29. At the highest image its neighbours are Au at 2.25, K at 3.06, Rb at 3.29, Au at 3.33, Cl at 3.54, Tl at 3.83 Å. The tries that converged had saddles at 1.057, 1.055 and 1.055 eV.

| Path (Å) | x | y | z | Energy (eV) |
| --- | --- | --- | --- | --- |
| 0.00 | 0.421 | 0.159 | 0.327 | 0.598 |
| 0.79 | 0.420 | 0.174 | 0.319 | 0.630 |
| 1.57 | 0.417 | 0.205 | 0.297 | 0.790 |
| 2.34 | 0.426 | 0.225 | 0.277 | 0.982 |
| 3.11 | 0.428 | 0.274 | 0.250 | 1.034 |
| 3.88 | 0.433 | 0.328 | 0.226 | 1.055 |
| 4.84 | 0.448 | 0.368 | 0.190 | 0.888 |
| 5.79 | 0.456 | 0.419 | 0.176 | 0.701 |
| 6.74 | 0.465 | 0.470 | 0.157 | 0.641 |

Hop 3 takes the ion from the site of atom 52 in cell [0 0 0] to that of atom 9. At the highest image its neighbours are Au at 2.68, Rb at 3.08, Rb at 3.17, Cs at 3.44, Tl at 3.75, Cl at 3.83 Å.

| Path (Å) | x | y | z | Energy (eV) |
| --- | --- | --- | --- | --- |
| 0.00 | 0.968 | 0.641 | 0.714 | 0.261 |
| 1.27 | 0.999 | 0.652 | 0.704 | 0.382 |
| 2.53 | 0.996 | 0.643 | 0.702 | 1.062 |
| 3.80 | 0.900 | 0.628 | 0.726 | 1.195 |
| 5.07 | 0.806 | 0.607 | 0.758 | 1.282 |
| 6.35 | 0.734 | 0.588 | 0.814 | 1.459 |
| 8.18 | 0.769 | 0.603 | 0.784 | 1.074 |
| 10.02 | 0.774 | 0.596 | 0.775 | 1.112 |
| 11.87 | 0.691 | 0.590 | 0.771 | 1.082 |

Hop 4 takes the ion from the site of atom 45 in cell [0 0 0] to that of atom 3. At the highest image its neighbours are K at 2.91, Rb at 2.97, Cs at 3.24, Cl at 3.59, F at 3.62, Au at 3.94 Å. The tries that converged had saddles at 1.007, 1.019 and 1.006 eV.

| Path (Å) | x | y | z | Energy (eV) |
| --- | --- | --- | --- | --- |
| 0.00 | 0.424 | 0.164 | 0.347 | 0.126 |
| 1.10 | 0.426 | 0.174 | 0.349 | 0.174 |
| 2.20 | 0.434 | 0.198 | 0.342 | 0.510 |
| 3.30 | 0.431 | 0.191 | 0.363 | 0.866 |
| 4.38 | 0.404 | 0.218 | 0.426 | 1.006 |
| 5.01 | 0.392 | 0.238 | 0.462 | 0.928 |
| 5.63 | 0.381 | 0.252 | 0.501 | 0.769 |
| 6.25 | 0.372 | 0.252 | 0.542 | 0.658 |
| 6.87 | 0.366 | 0.248 | 0.566 | 0.637 |

Hop 5 takes the ion from the site of atom 41 in cell [0 0 −1] to that of atom 21. At the highest image its neighbours are Au at 2.29, Au at 2.48, Rb at 3.18, Rb at 3.41, Tl at 3.60, Cl at 3.81 Å. The tries that converged had saddles at 0.834 and 0.856 eV.

| Path (Å) | x | y | z | Energy (eV) |
| --- | --- | --- | --- | --- |
| 0.00 | 0.203 | 0.311 | -0.172 | 0.698 |
| 0.70 | 0.189 | 0.270 | -0.137 | 0.732 |
| 1.41 | 0.167 | 0.222 | -0.095 | 0.770 |
| 2.11 | 0.147 | 0.182 | -0.052 | 0.760 |
| 2.79 | 0.136 | 0.156 | -0.033 | 0.767 |
| 3.47 | 0.131 | 0.165 | -0.040 | 0.834 |
| 4.80 | 0.120 | 0.159 | -0.017 | 0.175 |
| 6.13 | 0.117 | 0.086 | 0.075 | 0.081 |
| 7.44 | 0.116 | 0.044 | 0.149 | 0.005 |

Hop 6 takes the ion from the site of atom 27 in cell [0 0 0] to that of atom 16. At the highest image its neighbours are Tl at 3.01, Rb at 3.14, Tl at 3.16, Cs at 3.33, F at 3.86, F at 3.93 Å. The tries that converged had saddles at 1.314, 1.311 and 1.401 eV.

| Path (Å) | x | y | z | Energy (eV) |
| --- | --- | --- | --- | --- |
| 0.00 | 0.058 | 0.483 | 0.409 | 1.220 |
| 1.11 | 0.058 | 0.485 | 0.409 | 1.165 |
| 2.22 | 0.045 | 0.464 | 0.379 | 1.188 |
| 3.33 | 0.046 | 0.443 | 0.311 | 1.311 |
| 4.20 | 0.067 | 0.433 | 0.255 | 1.277 |
| 5.08 | 0.101 | 0.416 | 0.218 | 1.063 |
| 5.96 | 0.123 | 0.426 | 0.196 | 0.551 |
| 6.84 | 0.135 | 0.419 | 0.182 | 0.147 |
| 7.72 | 0.149 | 0.402 | 0.169 | 0.114 |

Hop 7 takes the ion from the site of atom 46 in cell [0 −1 0] to that of atom 45. At the highest image its neighbours are Au at 3.08, K at 3.12, Rb at 3.16, Cs at 3.24, Cl at 3.82, Cl at 3.91 Å.

| Path (Å) | x | y | z | Energy (eV) |
| --- | --- | --- | --- | --- |
| 0.00 | 0.391 | -0.176 | 0.534 | 0.638 |
| 1.09 | 0.393 | -0.151 | 0.525 | 0.674 |
| 2.17 | 0.384 | -0.137 | 0.526 | 0.957 |
| 3.25 | 0.417 | -0.107 | 0.506 | 1.648 |
| 4.32 | 0.454 | -0.043 | 0.456 | 1.762 |
| 5.81 | 0.466 | 0.077 | 0.388 | 1.612 |
| 7.30 | 0.478 | 0.153 | 0.325 | 1.421 |
| 8.78 | 0.441 | 0.148 | 0.342 | 0.886 |
| 10.25 | 0.430 | 0.145 | 0.343 | 0.832 |

Hop 8 takes the ion from the site of atom 35 in cell [1 0 0] to that of atom 5. At the highest image its neighbours are Rb at 3.21, Rb at 3.26, Tl at 3.33, Cs at 3.41, Cs at 3.49, K at 3.51 Å.

| Path (Å) | x | y | z | Energy (eV) |
| --- | --- | --- | --- | --- |
| 0.00 | 1.081 | 0.986 | 0.509 | 0.211 |
| 1.51 | 1.101 | 0.963 | 0.510 | 0.424 |
| 3.03 | 1.085 | 0.958 | 0.496 | 1.047 |
| 4.51 | 1.061 | 0.968 | 0.478 | 0.991 |
| 6.00 | 0.966 | 0.994 | 0.454 | 1.040 |
| 7.49 | 0.860 | 0.979 | 0.463 | 0.834 |
| 8.98 | 0.808 | 0.952 | 0.465 | 0.799 |
| 10.47 | 0.789 | 0.932 | 0.468 | 0.814 |
| 11.95 | 0.776 | 0.935 | 0.470 | 1.123 |

Hop 10 takes the ion from the site of atom 9 in cell [0 0 0] to that of atom 5. At the highest image its neighbours are Au at 2.83, Tl at 2.94, Rb at 3.21, K at 3.31, F at 3.45, Cs at 3.68 Å. The tries that converged had saddles at 0.922, 0.926 and 0.922 eV.

| Path (Å) | x | y | z | Energy (eV) |
| --- | --- | --- | --- | --- |
| 0.00 | 0.646 | 0.723 | 0.681 | 0.211 |
| 0.94 | 0.619 | 0.702 | 0.710 | 0.251 |
| 1.89 | 0.596 | 0.681 | 0.739 | 0.432 |
| 2.82 | 0.586 | 0.692 | 0.737 | 0.922 |
| 4.19 | 0.619 | 0.728 | 0.677 | 0.565 |
| 5.55 | 0.672 | 0.769 | 0.618 | 0.493 |
| 6.91 | 0.726 | 0.851 | 0.532 | 0.532 |
| 8.28 | 0.760 | 0.898 | 0.486 | 0.346 |
| 9.64 | 0.771 | 0.915 | 0.472 | 0.262 |

Hop 11 takes the ion from the site of atom 41 in cell [0 0 0] to that of atom 3. At the highest image its neighbours are Au at 2.27, Rb at 3.16, Cs at 3.48, F at 3.53, K at 3.73, Tl at 4.28 Å. The tries that converged had saddles at 0.130, 0.127 and 0.126 eV.

| Path (Å) | x | y | z | Energy (eV) |
| --- | --- | --- | --- | --- |
| 0.00 | 0.187 | 0.315 | 0.823 | 0.122 |
| 0.50 | 0.199 | 0.304 | 0.805 | 0.117 |
| 1.00 | 0.216 | 0.293 | 0.784 | 0.123 |
| 1.49 | 0.234 | 0.281 | 0.762 | 0.126 |
| 1.98 | 0.252 | 0.267 | 0.740 | 0.116 |
| 2.48 | 0.269 | 0.253 | 0.716 | 0.086 |
| 2.99 | 0.287 | 0.240 | 0.689 | 0.038 |
| 3.51 | 0.304 | 0.234 | 0.659 | 0.004 |
| 4.03 | 0.320 | 0.237 | 0.637 | 0.006 |

Hop 12 takes the ion from the site of atom 52 in cell [−1 0 0] to that of atom 35. At the highest image its neighbours are Au at 2.24, Rb at 3.42, Rb at 3.46, Cs at 3.48, Cs at 3.52, Cl at 3.62 Å. The tries that converged had saddles at 1.125, 1.125 and 1.119 eV.

| Path (Å) | x | y | z | Energy (eV) |
| --- | --- | --- | --- | --- |
| 0.00 | -0.037 | 0.638 | 0.709 | 1.119 |
| 0.62 | -0.047 | 0.635 | 0.714 | 1.119 |
| 2.24 | -0.046 | 0.638 | 0.714 | 0.355 |
| 3.87 | -0.021 | 0.669 | 0.702 | 0.232 |
| 5.49 | 0.005 | 0.727 | 0.687 | 0.403 |
| 7.11 | 0.012 | 0.767 | 0.677 | 0.871 |
| 8.72 | 0.028 | 0.885 | 0.600 | 0.908 |
| 10.34 | 0.046 | 0.977 | 0.556 | 0.806 |
| 11.94 | 0.031 | 0.991 | 0.551 | 1.079 |

Hop 13 takes the ion from the site of atom 35 in cell [1 −1 0] to that of atom 33. At the highest image its neighbours are Au at 2.29, K at 3.25, Rb at 3.45, Rb at 3.61, Tl at 3.79, Rb at 3.90 Å. The tries that converged had saddles at 1.119, 1.123 and 1.124 eV.

| Path (Å) | x | y | z | Energy (eV) |
| --- | --- | --- | --- | --- |
| 0.00 | 1.068 | -0.003 | 0.530 | 0.518 |
| 1.78 | 1.004 | 0.040 | 0.614 | 0.549 |
| 3.55 | 0.944 | 0.097 | 0.677 | 0.471 |
| 5.33 | 0.942 | 0.140 | 0.692 | 0.617 |
| 7.10 | 0.959 | 0.139 | 0.701 | 0.511 |
| 8.84 | 0.970 | 0.088 | 0.681 | 0.549 |
| 10.59 | 0.951 | 0.094 | 0.697 | 0.383 |
| 12.33 | 0.934 | 0.139 | 0.723 | 0.381 |
| 14.07 | 0.934 | 0.142 | 0.720 | 1.119 |

Hop 14 takes the ion from the site of atom 52 in cell [0 0 0] to that of atom 11. At the highest image its neighbours are Rb at 3.08, Rb at 3.16, Cs at 3.24, Cl at 3.73, Au at 3.77, Au at 3.96 Å.

| Path (Å) | x | y | z | Energy (eV) |
| --- | --- | --- | --- | --- |
| 0.00 | 0.980 | 0.626 | 0.718 | 0.707 |
| 1.39 | 0.972 | 0.622 | 0.722 | 0.769 |
| 2.79 | 0.976 | 0.628 | 0.722 | 1.325 |
| 4.18 | 0.928 | 0.591 | 0.747 | 2.055 |
| 5.57 | 0.828 | 0.535 | 0.826 | 2.259 |
| 7.16 | 0.789 | 0.507 | 0.863 | 1.292 |
| 8.76 | 0.787 | 0.428 | 0.902 | 1.291 |
| 10.35 | 0.783 | 0.348 | 0.940 | 1.170 |
| 11.93 | 0.770 | 0.294 | 0.960 | 1.081 |

Hop 15 takes the ion from the site of atom 34 in cell [0 0 0] to that of atom 4. At the highest image its neighbours are Rb at 3.12, Cs at 3.24, Cs at 3.29, Tl at 3.70, Tl at 4.12, Cl at 4.26 Å. The tries that converged had saddles at 1.158, 1.135 and 1.162 eV.

| Path (Å) | x | y | z | Energy (eV) |
| --- | --- | --- | --- | --- |
| 0.00 | 0.521 | 0.897 | 0.889 | 0.506 |
| 0.85 | 0.497 | 0.897 | 0.874 | 0.558 |
| 1.70 | 0.453 | 0.881 | 0.857 | 0.737 |
| 2.53 | 0.390 | 0.874 | 0.851 | 1.005 |
| 3.36 | 0.325 | 0.878 | 0.854 | 1.135 |
| 4.35 | 0.259 | 0.888 | 0.861 | 1.064 |
| 5.35 | 0.231 | 0.883 | 0.849 | 0.970 |
| 6.33 | 0.230 | 0.879 | 0.846 | 0.431 |
| 7.33 | 0.224 | 0.884 | 0.840 | 0.380 |

Hop 16 takes the ion from the site of atom 33 in cell [−1 0 0] to that of atom 27. At the highest image its neighbours are Rb at 3.08, Rb at 3.10, Tl at 3.53, Cs at 3.72, Au at 3.93, K at 3.97 Å. The tries that converged had saddles at 0.808, 0.808 and 0.813 eV.

| Path (Å) | x | y | z | Energy (eV) |
| --- | --- | --- | --- | --- |
| 0.00 | -0.062 | 0.192 | 0.693 | 0.118 |
| 0.76 | -0.063 | 0.206 | 0.682 | 0.127 |
| 1.51 | -0.060 | 0.211 | 0.682 | 0.438 |
| 2.27 | -0.048 | 0.235 | 0.674 | 0.662 |
| 3.00 | -0.046 | 0.264 | 0.643 | 0.762 |
| 3.74 | -0.027 | 0.313 | 0.593 | 0.808 |
| 4.66 | -0.002 | 0.379 | 0.525 | 0.735 |
| 5.59 | 0.028 | 0.440 | 0.465 | 0.580 |
| 6.52 | 0.050 | 0.475 | 0.430 | 0.518 |

Hop 18 takes the ion from the site of atom 46 in cell [0 0 0] to that of atom 35. At the highest image its neighbours are Au at 2.25, Au at 3.06, K at 3.26, Rb at 3.29, F at 3.31, Tl at 3.49 Å. The tries that converged had saddles at 1.124, 1.124 and 1.123 eV.

| Path (Å) | x | y | z | Energy (eV) |
| --- | --- | --- | --- | --- |
| 0.00 | 0.365 | 0.817 | 0.529 | 1.123 |
| 1.04 | 0.346 | 0.816 | 0.541 | 0.874 |
| 2.08 | 0.331 | 0.820 | 0.532 | 0.810 |
| 3.12 | 0.290 | 0.857 | 0.526 | 0.894 |
| 4.16 | 0.239 | 0.907 | 0.513 | 0.964 |
| 5.21 | 0.185 | 0.947 | 0.506 | 0.857 |
| 6.26 | 0.130 | 0.971 | 0.513 | 0.712 |
| 7.31 | 0.090 | 0.982 | 0.531 | 0.680 |
| 8.38 | 0.086 | 0.996 | 0.517 | 0.830 |

Hop 19 takes the ion from the site of atom 11 in cell [0 0 0] to that of atom 9. At the highest image its neighbours are Au at 2.34, Au at 2.35, Rb at 3.30, Cl at 3.35, F at 3.44, Tl at 3.46 Å.

| Path (Å) | x | y | z | Energy (eV) |
| --- | --- | --- | --- | --- |
| 0.00 | 0.763 | 0.293 | 0.970 | 0.262 |
| 2.70 | 0.769 | 0.289 | 0.968 | 0.686 |
| 5.39 | 0.762 | 0.280 | 0.981 | 0.764 |
| 8.08 | 0.758 | 0.341 | 0.963 | 0.720 |
| 10.76 | 0.727 | 0.421 | 0.937 | 0.939 |
| 13.96 | 0.689 | 0.532 | 0.863 | 0.822 |
| 17.17 | 0.699 | 0.513 | 0.895 | 0.503 |
| 20.38 | 0.653 | 0.575 | 0.801 | 0.318 |
| 23.60 | 0.639 | 0.598 | 0.794 | 0.707 |

Hop 20 takes the ion from the site of atom 39 in cell [−1 0 1] to that of atom 4. At the highest image its neighbours are Au at 2.30, Tl at 2.97, Cs at 3.48, Rb at 3.57, F at 3.66, Cl at 4.01 Å. The tries that converged had saddles at 0.508, 0.506 and 0.507 eV.

| Path (Å) | x | y | z | Energy (eV) |
| --- | --- | --- | --- | --- |
| 0.00 | -0.063 | 0.775 | 0.920 | 0.506 |
| 0.52 | -0.026 | 0.775 | 0.916 | 0.497 |
| 1.02 | 0.011 | 0.774 | 0.915 | 0.473 |
| 1.53 | 0.049 | 0.774 | 0.912 | 0.430 |
| 2.04 | 0.086 | 0.778 | 0.904 | 0.393 |
| 2.56 | 0.121 | 0.794 | 0.888 | 0.374 |
| 3.09 | 0.155 | 0.823 | 0.867 | 0.358 |
| 3.62 | 0.186 | 0.855 | 0.850 | 0.329 |
| 4.17 | 0.202 | 0.881 | 0.842 | 0.317 |

Hop 21 takes the ion from the site of atom 47 in cell [0 0 0] to that of atom 39. At the highest image its neighbours are Tl at 2.75, K at 2.94, K at 3.09, F at 3.57, Rb at 3.95, Cl at 4.00 Å. The tries that converged had saddles at 0.663, 0.662 and 0.659 eV.

| Path (Å) | x | y | z | Energy (eV) |
| --- | --- | --- | --- | --- |
| 0.00 | 0.687 | 0.919 | 0.167 | 0.324 |
| 0.69 | 0.713 | 0.910 | 0.155 | 0.325 |
| 1.38 | 0.740 | 0.902 | 0.127 | 0.398 |
| 2.09 | 0.762 | 0.890 | 0.083 | 0.565 |
| 2.81 | 0.777 | 0.871 | 0.040 | 0.659 |
| 3.55 | 0.791 | 0.847 | 0.003 | 0.608 |
| 4.30 | 0.807 | 0.804 | -0.003 | 0.559 |
| 5.04 | 0.821 | 0.758 | 0.001 | 0.481 |
| 5.79 | 0.829 | 0.734 | 0.002 | 0.473 |

Hop 22 takes the ion from the site of atom 41 in cell [1 0 0] to that of atom 11. At the highest image its neighbours are Au at 2.50, Rb at 3.30, Rb at 3.51, Rb at 3.62, Cs at 3.69, Cl at 3.84 Å. The tries that converged had saddles at 1.191 and 1.192 eV.

| Path (Å) | x | y | z | Energy (eV) |
| --- | --- | --- | --- | --- |
| 0.00 | 1.063 | 0.300 | 0.884 | 0.705 |
| 0.92 | 1.059 | 0.291 | 0.872 | 0.786 |
| 1.85 | 1.049 | 0.286 | 0.871 | 1.191 |
| 3.14 | 1.022 | 0.292 | 0.886 | 0.824 |
| 4.44 | 0.987 | 0.268 | 0.900 | 1.002 |
| 5.75 | 0.935 | 0.263 | 0.911 | 1.099 |
| 7.06 | 0.835 | 0.278 | 0.946 | 1.011 |
| 8.37 | 0.799 | 0.302 | 0.953 | 0.117 |
| 9.68 | 0.779 | 0.298 | 0.963 | 0.000 |

Hop 23 takes the ion from the site of atom 35 in cell [0 −1 0] to that of atom 21. At the highest image its neighbours are Rb at 3.25, Rb at 3.29, Cs at 3.38, Rb at 3.56, Tl at 3.69, Cl at 3.85 Å.

| Path (Å) | x | y | z | Energy (eV) |
| --- | --- | --- | --- | --- |
| 0.00 | 0.085 | -0.013 | 0.506 | 0.697 |
| 1.33 | 0.097 | -0.039 | 0.516 | 1.003 |
| 2.67 | 0.093 | -0.030 | 0.466 | 1.874 |
| 4.02 | 0.082 | 0.026 | 0.375 | 1.943 |
| 5.07 | 0.106 | 0.065 | 0.296 | 1.936 |
| 6.12 | 0.123 | 0.074 | 0.224 | 1.929 |
| 7.18 | 0.130 | 0.068 | 0.192 | 1.865 |
| 8.23 | 0.132 | 0.051 | 0.175 | 1.214 |
| 9.27 | 0.126 | 0.033 | 0.163 | 1.122 |

Hop 24 takes the ion from the site of atom 52 in cell [0 0 −1] to that of atom 39. At the highest image its neighbours are Tl at 3.02, Au at 3.13, Au at 3.15, Rb at 3.19, Cs at 3.25, Cl at 3.64 Å.

| Path (Å) | x | y | z | Energy (eV) |
| --- | --- | --- | --- | --- |
| 0.00 | 0.966 | 0.633 | -0.279 | 0.316 |
| 1.00 | 0.958 | 0.650 | -0.255 | 0.352 |
| 2.00 | 0.949 | 0.674 | -0.209 | 0.513 |
| 3.00 | 0.944 | 0.697 | -0.157 | 0.606 |
| 4.01 | 0.936 | 0.713 | -0.109 | 0.582 |
| 5.00 | 0.960 | 0.731 | -0.123 | 0.733 |
| 6.00 | 0.938 | 0.740 | -0.102 | 1.485 |
| 7.14 | 0.872 | 0.739 | -0.048 | 1.200 |
| 8.28 | 0.830 | 0.746 | -0.016 | 1.079 |

Hop 25 takes the ion from the site of atom 47 in cell [0 −1 1] to that of atom 11. At the highest image its neighbours are Au at 2.78, Tl at 3.09, Rb at 3.12, K at 3.18, F at 3.23, F at 3.38 Å. The tries that converged had saddles at 1.311, 1.291 and 1.286 eV.

| Path (Å) | x | y | z | Energy (eV) |
| --- | --- | --- | --- | --- |
| 0.00 | 0.669 | -0.049 | 1.147 | 0.707 |
| 1.41 | 0.666 | -0.004 | 1.094 | 0.753 |
| 2.81 | 0.652 | 0.078 | 1.048 | 0.976 |
| 4.21 | 0.666 | 0.169 | 1.017 | 1.286 |
| 5.17 | 0.698 | 0.199 | 0.986 | 1.131 |
| 6.12 | 0.723 | 0.216 | 0.972 | 0.741 |
| 7.09 | 0.739 | 0.239 | 0.970 | 0.629 |
| 8.07 | 0.753 | 0.270 | 0.967 | 0.523 |
| 9.06 | 0.761 | 0.293 | 0.965 | 0.479 |

Hop 26 takes the ion from the site of atom 4 in cell [0 −1 0] to that of atom 3. At the highest image its neighbours are Au at 2.95, Tl at 3.12, Rb at 3.12, Cs at 3.31, Au at 3.37, Cl at 3.79 Å. The tries that converged had saddles at 0.785, 0.785 and 0.784 eV.

| Path (Å) | x | y | z | Energy (eV) |
| --- | --- | --- | --- | --- |
| 0.00 | 0.207 | -0.101 | 0.831 | 0.123 |
| 0.79 | 0.208 | -0.072 | 0.817 | 0.149 |
| 1.57 | 0.207 | -0.033 | 0.797 | 0.329 |
| 2.36 | 0.207 | -0.001 | 0.778 | 0.743 |
| 3.14 | 0.211 | 0.023 | 0.763 | 0.784 |
| 4.62 | 0.237 | 0.093 | 0.703 | 0.714 |
| 6.08 | 0.305 | 0.200 | 0.636 | 0.511 |
| 7.54 | 0.349 | 0.246 | 0.592 | 0.446 |
| 8.98 | 0.349 | 0.247 | 0.594 | 0.506 |

Hop 29 takes the ion from the site of atom 47 in cell [0 0 0] to that of atom 46. At the highest image its neighbours are K at 2.87, Rb at 3.07, Cs at 3.44, Cl at 3.70, F at 3.86, F at 3.87 Å.

| Path (Å) | x | y | z | Energy (eV) |
| --- | --- | --- | --- | --- |
| 0.00 | 0.659 | 0.930 | 0.181 | 0.835 |
| 0.99 | 0.628 | 0.925 | 0.216 | 0.902 |
| 1.98 | 0.589 | 0.910 | 0.276 | 1.141 |
| 2.98 | 0.541 | 0.895 | 0.348 | 1.392 |
| 3.98 | 0.476 | 0.866 | 0.427 | 1.601 |
| 4.80 | 0.423 | 0.835 | 0.484 | 1.443 |
| 5.64 | 0.400 | 0.830 | 0.509 | 0.835 |
| 6.48 | 0.396 | 0.824 | 0.525 | 0.517 |
| 7.32 | 0.384 | 0.811 | 0.541 | 0.470 |

Hop 30 takes the ion from the site of atom 41 in cell [0 0 −1] to that of atom 16. At the highest image its neighbours are Au at 2.28, Au at 2.96, Tl at 3.49, Cs at 3.54, F at 3.69, Rb at 3.70 Å. The tries that converged had saddles at 1.230, 1.222 and 1.223 eV.

| Path (Å) | x | y | z | Energy (eV) |
| --- | --- | --- | --- | --- |
| 0.00 | 0.145 | 0.334 | -0.137 | 1.222 |
| 1.23 | 0.162 | 0.359 | -0.156 | 0.891 |
| 2.47 | 0.164 | 0.375 | -0.160 | 0.643 |
| 3.73 | 0.158 | 0.397 | -0.170 | 0.176 |
| 5.00 | 0.167 | 0.423 | -0.147 | 0.151 |
| 6.27 | 0.174 | 0.441 | -0.082 | 0.199 |
| 7.55 | 0.174 | 0.448 | 0.003 | 0.126 |
| 8.83 | 0.168 | 0.431 | 0.086 | 0.027 |
| 10.12 | 0.164 | 0.403 | 0.142 | 0.006 |

Hop 31 takes the ion from the site of atom 21 in cell [1 1 0] to that of atom 5. At the highest image its neighbours are Rb at 2.97, Tl at 3.18, Cs at 3.26, Cl at 3.26, F at 3.91, Rb at 4.05 Å. The tries that converged had saddles at 1.304, 1.303 and 1.263 eV.

| Path (Å) | x | y | z | Energy (eV) |
| --- | --- | --- | --- | --- |
| 0.00 | 1.118 | 1.028 | 0.172 | 0.212 |
| 1.42 | 1.123 | 1.050 | 0.149 | 0.498 |
| 2.82 | 1.116 | 1.035 | 0.159 | 0.869 |
| 4.22 | 1.076 | 1.051 | 0.236 | 1.078 |
| 5.62 | 0.980 | 1.023 | 0.334 | 1.263 |
| 6.64 | 0.898 | 0.992 | 0.399 | 1.071 |
| 7.65 | 0.830 | 0.969 | 0.443 | 0.811 |
| 8.67 | 0.799 | 0.948 | 0.459 | 0.724 |
| 9.69 | 0.779 | 0.929 | 0.469 | 0.699 |

Hop 32 takes the ion from the site of atom 47 in cell [0 0 0] to that of atom 5. At the highest image its neighbours are K at 2.96, Rb at 3.04, Cs at 3.45, Cs at 3.82, Tl at 3.91, Cl at 4.00 Å. The tries that converged had saddles at 0.569, 0.566 and 0.576 eV.

| Path (Å) | x | y | z | Energy (eV) |
| --- | --- | --- | --- | --- |
| 0.00 | 0.667 | 0.923 | 0.195 | 0.212 |
| 0.84 | 0.676 | 0.922 | 0.207 | 0.249 |
| 1.68 | 0.696 | 0.912 | 0.234 | 0.360 |
| 2.53 | 0.720 | 0.911 | 0.279 | 0.505 |
| 3.37 | 0.719 | 0.924 | 0.332 | 0.566 |
| 4.19 | 0.729 | 0.930 | 0.377 | 0.551 |
| 5.01 | 0.746 | 0.934 | 0.407 | 0.516 |
| 5.83 | 0.760 | 0.934 | 0.436 | 0.472 |
| 6.65 | 0.760 | 0.925 | 0.455 | 0.474 |

Hop 33 takes the ion from the site of atom 29 in cell [0 0 0] to that of atom 27. At the highest image its neighbours are Rb at 2.98, Cs at 3.15, Cs at 3.23, F at 3.25, Cl at 3.44, K at 3.69 Å.

| Path (Å) | x | y | z | Energy (eV) |
| --- | --- | --- | --- | --- |
| 0.00 | 0.423 | 0.484 | 0.207 | 0.107 |
| 1.48 | 0.426 | 0.475 | 0.214 | 0.747 |
| 2.94 | 0.403 | 0.481 | 0.238 | 0.868 |
| 4.42 | 0.352 | 0.489 | 0.263 | 1.043 |
| 5.90 | 0.237 | 0.500 | 0.305 | 1.430 |
| 6.80 | 0.161 | 0.500 | 0.343 | 1.196 |
| 7.70 | 0.098 | 0.495 | 0.383 | 0.810 |
| 8.60 | 0.071 | 0.490 | 0.408 | 0.638 |
| 9.50 | 0.060 | 0.492 | 0.418 | 0.598 |

Hop 34 takes the ion from the site of atom 46 in cell [0 0 0] to that of atom 5. At the highest image its neighbours are Tl at 2.89, K at 2.92, Cs at 3.19, F at 3.46, Rb at 3.62, Cl at 3.63 Å. The tries that converged had saddles at 1.382, 1.376 and 1.380 eV.

| Path (Å) | x | y | z | Energy (eV) |
| --- | --- | --- | --- | --- |
| 0.00 | 0.378 | 0.800 | 0.548 | 0.212 |
| 0.95 | 0.394 | 0.818 | 0.546 | 0.253 |
| 1.92 | 0.402 | 0.835 | 0.543 | 0.362 |
| 2.90 | 0.418 | 0.846 | 0.536 | 1.019 |
| 3.88 | 0.470 | 0.863 | 0.517 | 1.291 |
| 4.84 | 0.532 | 0.884 | 0.496 | 1.376 |
| 6.50 | 0.646 | 0.883 | 0.504 | 1.150 |
| 8.14 | 0.742 | 0.909 | 0.483 | 0.875 |
| 9.79 | 0.773 | 0.925 | 0.467 | 0.823 |

Hop 35 takes the ion from the site of atom 39 in cell [0 0 1] to that of atom 34. At the highest image its neighbours are K at 2.95, K at 3.00, Rb at 3.03, Tl at 3.52, Au at 3.83, Cl at 3.86 Å. The tries that converged had saddles at 0.620, 0.621 and 0.619 eV.

| Path (Å) | x | y | z | Energy (eV) |
| --- | --- | --- | --- | --- |
| 0.00 | 0.821 | 0.737 | 0.990 | 0.374 |
| 0.68 | 0.803 | 0.758 | 0.982 | 0.399 |
| 1.34 | 0.780 | 0.797 | 0.965 | 0.482 |
| 2.00 | 0.750 | 0.832 | 0.949 | 0.530 |
| 2.64 | 0.712 | 0.845 | 0.939 | 0.580 |
| 3.28 | 0.668 | 0.854 | 0.927 | 0.619 |
| 4.08 | 0.614 | 0.863 | 0.914 | 0.539 |
| 4.88 | 0.569 | 0.876 | 0.903 | 0.379 |
| 5.68 | 0.539 | 0.892 | 0.896 | 0.315 |

Hop 36 takes the ion from the site of atom 29 in cell [0 0 0] to that of atom 3. At the highest image its neighbours are K at 2.86, Rb at 3.04, Cs at 3.16, F at 3.36, K at 3.38, K at 3.49 Å. The tries that converged had saddles at 1.262, 1.261 and 1.263 eV.

| Path (Å) | x | y | z | Energy (eV) |
| --- | --- | --- | --- | --- |
| 0.00 | 0.419 | 0.489 | 0.199 | 0.123 |
| 1.17 | 0.420 | 0.468 | 0.225 | 0.266 |
| 2.33 | 0.425 | 0.473 | 0.215 | 1.008 |
| 3.48 | 0.406 | 0.469 | 0.249 | 0.971 |
| 4.64 | 0.401 | 0.455 | 0.296 | 1.104 |
| 5.79 | 0.407 | 0.413 | 0.374 | 1.261 |
| 6.95 | 0.398 | 0.341 | 0.459 | 1.049 |
| 8.12 | 0.375 | 0.287 | 0.536 | 0.732 |
| 9.28 | 0.358 | 0.255 | 0.580 | 0.597 |

Hop 38 takes the ion from the site of atom 45 in cell [0 0 1] to that of atom 11. At the highest image its neighbours are Au at 2.27, Rb at 3.22, Tl at 3.35, Rb at 3.36, Cl at 3.37, K at 3.44 Å. The tries that converged had saddles at 0.887, 0.884 and 0.888 eV.

| Path (Å) | x | y | z | Energy (eV) |
| --- | --- | --- | --- | --- |
| 0.00 | 0.520 | 0.167 | 1.265 | 0.707 |
| 0.90 | 0.547 | 0.178 | 1.219 | 0.746 |
| 1.80 | 0.576 | 0.187 | 1.155 | 0.779 |
| 2.70 | 0.600 | 0.199 | 1.109 | 0.884 |
| 3.69 | 0.581 | 0.186 | 1.132 | 0.777 |
| 4.67 | 0.613 | 0.203 | 1.100 | 0.784 |
| 5.63 | 0.671 | 0.246 | 1.042 | 0.766 |
| 6.58 | 0.726 | 0.282 | 0.997 | 0.659 |
| 7.52 | 0.756 | 0.289 | 0.979 | 0.640 |

Hop 39 takes the ion from the site of atom 33 in cell [−1 0 0] to that of atom 3. At the highest image its neighbours are Au at 2.49, Rb at 3.07, Cs at 3.50, Au at 3.56, Cl at 3.69, Cl at 3.79 Å. The tries that converged had saddles at 1.049, 1.050 and 1.049 eV.

| Path (Å) | x | y | z | Energy (eV) |
| --- | --- | --- | --- | --- |
| 0.00 | -0.069 | 0.159 | 0.711 | 0.124 |
| 1.01 | -0.045 | 0.168 | 0.707 | 0.174 |
| 2.01 | -0.003 | 0.194 | 0.688 | 0.583 |
| 3.01 | 0.039 | 0.232 | 0.672 | 0.933 |
| 4.03 | 0.124 | 0.228 | 0.655 | 1.049 |
| 4.92 | 0.192 | 0.211 | 0.654 | 0.936 |
| 5.82 | 0.256 | 0.207 | 0.645 | 0.745 |
| 6.72 | 0.319 | 0.230 | 0.612 | 0.578 |
| 7.61 | 0.352 | 0.246 | 0.590 | 0.520 |

Hop 40 takes the ion from the site of atom 21 in cell [0 0 0] to that of atom 16. At the highest image its neighbours are Au at 2.31, Rb at 3.14, Cs at 3.39, Rb at 3.54, Rb at 3.59, F at 3.73 Å. The tries that converged had saddles at 1.221, 1.227 and 1.222 eV.

| Path (Å) | x | y | z | Energy (eV) |
| --- | --- | --- | --- | --- |
| 0.00 | 0.103 | 0.047 | 0.180 | 1.221 |
| 0.88 | 0.114 | 0.048 | 0.196 | 1.109 |
| 1.75 | 0.119 | 0.070 | 0.211 | 0.667 |
| 2.62 | 0.114 | 0.101 | 0.219 | 0.604 |
| 3.49 | 0.122 | 0.153 | 0.216 | 0.639 |
| 4.36 | 0.123 | 0.213 | 0.204 | 0.710 |
| 5.23 | 0.121 | 0.279 | 0.184 | 0.750 |
| 6.09 | 0.128 | 0.343 | 0.163 | 0.727 |
| 6.94 | 0.128 | 0.395 | 0.148 | 0.695 |

Hop 41 takes the ion from the site of atom 29 in cell [0 0 1] to that of atom 9. At the highest image its neighbours are Au at 2.27, K at 3.11, Cl at 3.26, Rb at 3.36, Cs at 3.43, Tl at 3.90 Å. The tries that converged had saddles at 1.137, 0.929 and 1.134 eV.

| Path (Å) | x | y | z | Energy (eV) |
| --- | --- | --- | --- | --- |
| 0.00 | 0.414 | 0.498 | 1.206 | 0.262 |
| 1.05 | 0.439 | 0.515 | 1.178 | 0.341 |
| 2.10 | 0.478 | 0.542 | 1.136 | 0.500 |
| 3.16 | 0.526 | 0.579 | 1.075 | 0.653 |
| 4.22 | 0.543 | 0.610 | 1.027 | 0.706 |
| 5.29 | 0.529 | 0.638 | 0.983 | 0.929 |
| 6.43 | 0.533 | 0.617 | 0.984 | 0.780 |
| 7.57 | 0.535 | 0.609 | 0.982 | 0.678 |
| 8.71 | 0.543 | 0.630 | 0.928 | 0.598 |

Hop 42 takes the ion from the site of atom 41 in cell [1 0 0] to that of atom 33. At the highest image its neighbours are Au at 2.32, Rb at 3.34, Cl at 3.47, Cs at 3.76, Cl at 3.82, Cl at 4.22 Å. The tries that converged had saddles at 0.798, 0.797 and 0.801 eV.

| Path (Å) | x | y | z | Energy (eV) |
| --- | --- | --- | --- | --- |
| 0.00 | 1.121 | 0.335 | 0.835 | 0.520 |
| 1.11 | 1.073 | 0.338 | 0.800 | 0.516 |
| 2.24 | 1.058 | 0.318 | 0.772 | 0.599 |
| 3.36 | 1.037 | 0.287 | 0.785 | 0.797 |
| 4.39 | 1.007 | 0.252 | 0.804 | 0.755 |
| 5.44 | 0.962 | 0.216 | 0.829 | 0.462 |
| 6.49 | 0.938 | 0.184 | 0.807 | 0.154 |
| 7.55 | 0.925 | 0.159 | 0.760 | 0.073 |
| 8.62 | 0.908 | 0.137 | 0.725 | 0.003 |

Hop 43 takes the ion from the site of atom 52 in cell [−1 0 0] to that of atom 46. At the highest image its neighbours are Au at 2.24, Cs at 3.15, Tl at 3.16, F at 3.20, Rb at 3.68, F at 3.84 Å. The tries that converged had saddles at 1.242, 1.238 and 1.237 eV.

| Path (Å) | x | y | z | Energy (eV) |
| --- | --- | --- | --- | --- |
| 0.00 | 0.032 | 0.572 | 0.697 | 0.828 |
| 0.82 | 0.057 | 0.584 | 0.691 | 0.852 |
| 1.64 | 0.093 | 0.599 | 0.682 | 0.924 |
| 2.47 | 0.135 | 0.621 | 0.669 | 1.023 |
| 3.31 | 0.186 | 0.653 | 0.636 | 1.159 |
| 4.16 | 0.245 | 0.695 | 0.590 | 1.237 |
| 4.92 | 0.303 | 0.727 | 0.561 | 1.186 |
| 5.69 | 0.355 | 0.757 | 0.539 | 1.102 |
| 6.45 | 0.392 | 0.783 | 0.521 | 1.077 |

Hop 44 takes the ion from the site of atom 35 in cell [0 0 0] to that of atom 4. At the highest image its neighbours are Au at 2.25, Tl at 3.16, Rb at 3.22, Cs at 3.43, Cs at 3.67, F at 3.76 Å. The tries that converged had saddles at 1.119, 1.123 and 1.124 eV.

| Path (Å) | x | y | z | Energy (eV) |
| --- | --- | --- | --- | --- |
| 0.00 | 0.103 | 0.994 | 0.495 | 0.503 |
| 1.09 | 0.119 | 0.988 | 0.541 | 0.549 |
| 2.18 | 0.155 | 0.989 | 0.590 | 0.541 |
| 3.25 | 0.178 | 0.983 | 0.649 | 0.466 |
| 4.34 | 0.191 | 0.969 | 0.713 | 0.391 |
| 5.43 | 0.209 | 0.925 | 0.782 | 0.286 |
| 6.53 | 0.246 | 0.884 | 0.824 | 0.265 |
| 7.64 | 0.227 | 0.913 | 0.843 | 0.928 |
| 8.74 | 0.203 | 0.913 | 0.862 | 1.119 |

Hop 45 takes the ion from the site of atom 47 in cell [0 −1 0] to that of atom 45. At the highest image its neighbours are Rb at 3.02, Rb at 3.04, Au at 3.24, K at 3.30, F at 3.54, Cl at 3.60 Å.

| Path (Å) | x | y | z | Energy (eV) |
| --- | --- | --- | --- | --- |
| 0.00 | 0.662 | -0.077 | 0.181 | 0.637 |
| 0.82 | 0.645 | -0.067 | 0.198 | 0.676 |
| 1.64 | 0.617 | -0.040 | 0.218 | 0.871 |
| 2.45 | 0.594 | 0.011 | 0.230 | 1.256 |
| 3.25 | 0.573 | 0.066 | 0.236 | 1.413 |
| 4.35 | 0.543 | 0.115 | 0.270 | 1.263 |
| 5.45 | 0.497 | 0.132 | 0.303 | 1.034 |
| 6.57 | 0.451 | 0.151 | 0.324 | 0.552 |
| 7.70 | 0.432 | 0.156 | 0.333 | 0.480 |

Hop 46 takes the ion from the site of atom 52 in cell [−1 0 0] to that of atom 27. At the highest image its neighbours are Rb at 2.98, Cs at 3.16, Au at 3.16, Cs at 3.25, Cl at 3.78, F at 3.85 Å.

| Path (Å) | x | y | z | Energy (eV) |
| --- | --- | --- | --- | --- |
| 0.00 | -0.019 | 0.629 | 0.705 | 0.116 |
| 1.10 | 0.004 | 0.624 | 0.687 | 0.215 |
| 2.20 | 0.039 | 0.611 | 0.664 | 0.841 |
| 3.30 | 0.038 | 0.575 | 0.661 | 1.076 |
| 4.39 | 0.042 | 0.547 | 0.649 | 1.438 |
| 5.49 | 0.058 | 0.507 | 0.599 | 1.616 |
| 6.51 | 0.069 | 0.482 | 0.535 | 1.422 |
| 7.54 | 0.071 | 0.487 | 0.467 | 1.173 |
| 8.56 | 0.065 | 0.483 | 0.427 | 1.077 |

Hop 47 takes the ion from the site of atom 39 in cell [0 0 0] to that of atom 29. At the highest image its neighbours are Au at 2.63, K at 3.04, K at 3.28, Cs at 3.31, Rb at 3.41, F at 3.78 Å. The tries that converged had saddles at 0.957, 0.958 and 0.955 eV.

| Path (Å) | x | y | z | Energy (eV) |
| --- | --- | --- | --- | --- |
| 0.00 | 0.835 | 0.721 | -0.001 | 0.598 |
| 1.11 | 0.803 | 0.689 | 0.017 | 0.659 |
| 2.22 | 0.762 | 0.646 | 0.030 | 0.789 |
| 3.31 | 0.724 | 0.605 | 0.035 | 0.955 |
| 4.48 | 0.719 | 0.586 | 0.062 | 0.458 |
| 5.65 | 0.672 | 0.558 | 0.080 | 0.390 |
| 6.83 | 0.584 | 0.529 | 0.107 | 0.448 |
| 8.01 | 0.491 | 0.509 | 0.143 | 0.349 |
| 9.19 | 0.438 | 0.490 | 0.188 | 0.324 |

Hop 48 takes the ion from the site of atom 47 in cell [0 0 1] to that of atom 34. At the highest image its neighbours are K at 2.89, K at 2.91, Rb at 3.26, Rb at 3.38, F at 3.56, Cl at 3.65 Å. The tries that converged had saddles at 1.015, 1.015 and 1.015 eV.

| Path (Å) | x | y | z | Energy (eV) |
| --- | --- | --- | --- | --- |
| 0.00 | 0.669 | 0.924 | 1.177 | 0.381 |
| 1.30 | 0.671 | 0.925 | 1.155 | 0.404 |
| 2.61 | 0.677 | 0.943 | 1.101 | 0.604 |
| 3.92 | 0.673 | 0.942 | 1.035 | 0.866 |
| 5.23 | 0.636 | 0.916 | 0.975 | 1.015 |
| 6.43 | 0.569 | 0.893 | 0.944 | 0.830 |
| 7.63 | 0.537 | 0.886 | 0.908 | 0.615 |
| 8.83 | 0.533 | 0.893 | 0.898 | 0.521 |
| 10.03 | 0.533 | 0.894 | 0.893 | 0.471 |

A hop's forward barrier is its saddle less its start, and its backward one the saddle less its end. The last column is the furthest that any other atom ends from where it began, which is large when the hop rearranges its surroundings.

| Hop | Length (Å) | Start (eV) | Saddle (eV) | End (eV) | Forward (eV) | Back (eV) | Steps | Others move (Å) |
| --- | --- | --- | --- | --- | --- | --- | --- | --- |
| 1 | 3.65 | did not converge |  |  |  |  |  |  |
| 2 | 3.73 | 0.598 | 1.055 | 0.641 | 0.457 | 0.414 | 88 | 2.13 |
| 3 | 3.76 | 0.261 | 1.459 | 1.082 | 1.198 | 0.377 | 170 | 1.95 |
| 4 | 3.81 | 0.126 | 1.006 | 0.637 | 0.880 | 0.369 | 101 | 1.58 |
| 5 | 3.89 | 0.698 | 0.834 | 0.005 | 0.136 | 0.829 | 333 | 1.81 |
| 6 | 3.91 | 1.220 | 1.311 | 0.114 | 0.091 | 1.197 | 174 | 1.22 |
| 7 | 3.92 | 0.638 | 1.762 | 0.832 | 1.124 | 0.930 | 146 | 1.65 |
| 8 | 3.96 | 0.211 | 1.123 | 1.123 | 0.912 | 0.000 | 284 | 1.64 |
| 9 | 3.97 | did not converge |  |  |  |  |  |  |
| 10 | 3.98 | 0.211 | 0.922 | 0.262 | 0.710 | 0.660 | 120 | 2.36 |
| 11 | 3.98 | 0.122 | 0.126 | 0.006 | 0.004 | 0.119 | 53 | 1.42 |
| 12 | 4.03 | 1.119 | 1.119 | 1.079 | 0.000 | 0.040 | 244 | 2.12 |
| 13 | 4.04 | 0.518 | 1.119 | 1.119 | 0.601 | 0.000 | 226 | 1.59 |
| 14 | 4.04 | 0.707 | 2.259 | 1.081 | 1.553 | 1.179 | 121 | 1.81 |
| 15 | 4.09 | 0.506 | 1.135 | 0.380 | 0.629 | 0.755 | 96 | 1.36 |
| 16 | 4.09 | 0.118 | 0.808 | 0.518 | 0.690 | 0.290 | 84 | 1.62 |
| 17 | 4.11 | did not converge |  |  |  |  |  |  |
| 18 | 4.17 | 1.123 | 1.123 | 0.830 | 0.000 | 0.293 | 160 | 1.62 |
| 19 | 4.17 | 0.262 | 0.939 | 0.707 | 0.677 | 0.232 | 270 | 1.76 |
| 20 | 4.18 | 0.506 | 0.506 | 0.317 | 0.000 | 0.189 | 52 | 1.17 |
| 21 | 4.19 | 0.324 | 0.659 | 0.473 | 0.335 | 0.186 | 57 | 0.32 |
| 22 | 4.20 | 0.705 | 1.191 | 0.000 | 0.486 | 1.191 | 213 | 1.76 |
| 23 | 4.22 | 0.697 | 1.943 | 1.122 | 1.246 | 0.821 | 108 | 1.98 |
| 24 | 4.23 | 0.316 | 1.485 | 1.079 | 1.169 | 0.406 | 86 | 1.75 |
| 25 | 4.23 | 0.707 | 1.286 | 0.479 | 0.579 | 0.807 | 190 | 1.61 |
| 26 | 4.25 | 0.123 | 0.784 | 0.506 | 0.662 | 0.278 | 177 | 1.23 |
| 27 | 4.26 | did not converge |  |  |  |  |  |  |
| 28 | 4.29 | did not converge |  |  |  |  |  |  |
| 29 | 4.31 | 0.835 | 1.601 | 0.470 | 0.766 | 1.131 | 74 | 1.06 |
| 30 | 4.33 | 1.222 | 1.222 | 0.006 | 0.000 | 1.216 | 127 | 1.76 |
| 31 | 4.35 | 0.212 | 1.263 | 0.699 | 1.052 | 0.564 | 171 | 2.00 |
| 32 | 4.35 | 0.212 | 0.566 | 0.474 | 0.355 | 0.092 | 97 | 1.29 |
| 33 | 4.35 | 0.107 | 1.430 | 0.598 | 1.323 | 0.832 | 150 | 1.88 |
| 34 | 4.39 | 0.212 | 1.376 | 0.823 | 1.164 | 0.553 | 115 | 1.34 |
| 35 | 4.41 | 0.374 | 0.619 | 0.315 | 0.245 | 0.304 | 65 | 0.62 |
| 36 | 4.43 | 0.123 | 1.261 | 0.597 | 1.138 | 0.665 | 114 | 1.96 |
| 37 | 4.52 | did not converge |  |  |  |  |  |  |
| 38 | 4.52 | 0.707 | 0.884 | 0.640 | 0.177 | 0.244 | 110 | 1.46 |
| 39 | 4.55 | 0.124 | 1.049 | 0.520 | 0.924 | 0.529 | 128 | 1.51 |
| 40 | 4.55 | 1.221 | 1.221 | 0.695 | 0.000 | 0.527 | 84 | 1.75 |
| 41 | 4.55 | 0.262 | 0.929 | 0.598 | 0.667 | 0.331 | 231 | 2.21 |
| 42 | 4.56 | 0.520 | 0.797 | 0.003 | 0.277 | 0.793 | 94 | 2.36 |
| 43 | 4.56 | 0.828 | 1.237 | 1.077 | 0.408 | 0.159 | 73 | 1.81 |
| 44 | 4.57 | 0.503 | 1.119 | 1.119 | 0.616 | 0.000 | 77 | 2.06 |
| 45 | 4.61 | 0.637 | 1.413 | 0.480 | 0.776 | 0.933 | 106 | 1.64 |
| 46 | 4.65 | 0.116 | 1.616 | 1.077 | 1.501 | 0.540 | 83 | 1.76 |
| 47 | 4.66 | 0.598 | 0.955 | 0.324 | 0.357 | 0.631 | 95 | 2.04 |
| 48 | 4.68 | 0.381 | 1.015 | 0.471 | 0.634 | 0.544 | 135 | 0.50 |

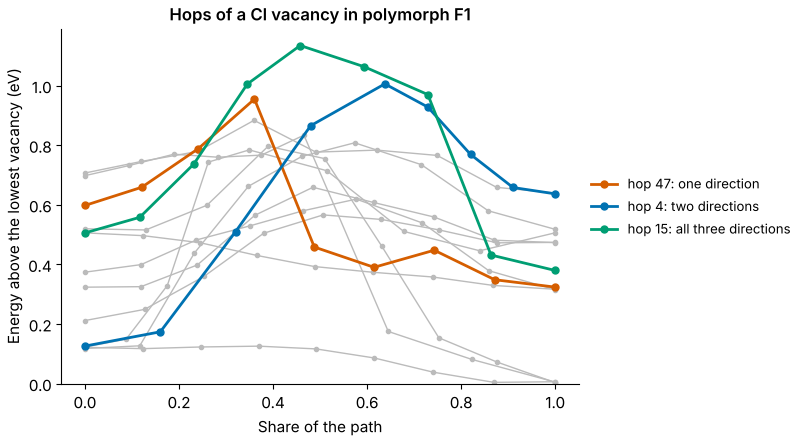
The energy along the ten lowest hops of a Cl vacancy in polymorph F1, and 3 more that open a way across, with a point for each image of the band. The coloured ones are those that first open a way across the crystal.

The ends also give a vacancy's energy on each kind of site. Where the lowest and highest differ, the vacancy can relax in more than one way.

| Atoms | Lowest end (eV) | Highest end (eV) |
| --- | --- | --- |
| 41 | 0.000 | 0.006 |
| 27 | 0.107 | 0.118 |
| 3 | 0.122 | 0.126 |
| 5 | 0.211 | 0.212 |
| 9 | 0.261 | 0.262 |
| 39 | 0.315 | 0.324 |
| 34 | 0.374 | 0.381 |
| 47 | 0.470 | 0.480 |
| 4 | 0.503 | 0.506 |
| 33 | 0.518 | 0.520 |
| 29 | 0.597 | 0.598 |
| 45 | 0.637 | 0.641 |
| 21 | 0.695 | 0.699 |
| 11 | 0.705 | 0.707 |
| 46 | 0.823 | 0.835 |
| 52 | 1.077 | 1.082 |
| 35 | 1.119 | 1.123 |
| 16 | 1.220 | 1.222 |

An easy hop may only rattle a vacancy between two sites. So the hops and their copies under the symmetry were added in order of their saddles, until they joined a site to its own image in another cell. That saddle, measured from the lowest vacancy, is the barrier to crossing the crystal.

| Crosses | Barrier (eV) | Set by hop |
| --- | --- | --- |
| along [0 0 1] | 0.955 | 47 |
| within the (1 −1 0) planes | 1.006 | 4 |
| in all three directions | 1.135 | 15 |

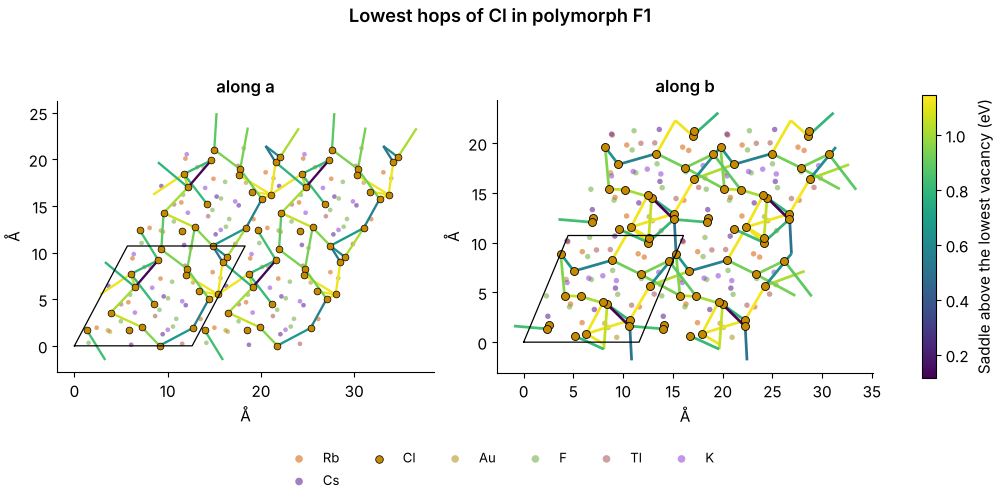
The Cl sites of polymorph F1 (outlined) and the hops between them whose saddles lie at most 1.13 eV above the lowest vacancy, drawn as straight lines and coloured by that height. They cross the crystal in all three directions. The black outline is the smallest cell (a, b, c = 11.61, 12.63, 12.94 Å; α, β, γ = 64°, 69°, 89°), whose axes needn't be the conventional cell's. Hops that overlap in projection may lie at different depths.

A vacancy's strain and charge reach its images, so the limiting hops were found again in 2×2×2 cells (432 sites, 21.4 Å wide). The largest of the changes in a hop's forward barrier, its backward barrier and its saddle's height above the band's lowest point is taken as the error, or 0.01 eV if it's less.

| Hop | The band's energies in the larger box (eV) | Forward and back there (eV) | In the first box (eV) |
| --- | --- | --- | --- |
| 4 | 0.000, 0.041, 0.409, 0.663, 0.862, 0.694, 0.472, 0.358, 0.344 | 0.862, 0.518 | 0.880, 0.369 |
| 15 | 0.000, 0.027, 0.252, 0.500, 0.616, 0.274, -0.205, -0.344, -0.354 | 0.616, 0.970 | 0.629, 0.755 |
| 47 | 0.000, 0.010, 0.045, -0.233, -0.421, -0.385, -0.324, -0.405, -0.429 | 0.045, 0.475 | 0.357, 0.631 |

In hops 47, 4 and 15 the difference between the ends, or the band's dip below its start, changes by over 0.1 eV, so the vacancy relaxed differently in the larger box.

A Cl vacancy crosses the crystal along [0 0 1] over 0.95 ± 0.31 eV, within the (1 −1 0) planes over 1.01 ± 0.15 eV and in all three directions over 1.13 ± 0.21 eV. The error is the change in the limiting hop's own barrier in a larger box,
  though a way in more directions may need an earlier row's hop too, and share its error. It leaves out any change in that hop's height above the lowest vacancy, and the potential's own error. Of the 48 bands, 6 did not converge and are left out, so an easier way may exist.

With no vacancies put in, no diffusion of Cl through the framework was resolved in 40 ps at up to 625 K.

### Diffusion of F with vacancies

A perfect crystal this small has no vacancies, so 1 of its 72 F ions was taken out, at random, and the cell was given a charge of +1. That stands for a doped sample whose dopants don't trap the vacancies. Each run had the lattice of the perfect crystal at its temperature, settled for 10 ps and was followed for 120 ps. D is a sixth of the slope of the mean squared displacement, between a tenth and four tenths of the run, with an error from resampling the ions. A hop is a move of over 1.8 Å in 2 ps. A run counts if under a tenth of the other atoms ended over 2 Å from where they began, and either D is over three times its error with ten ions beyond 2 Å, or over twice its error with five beyond 6 Å.

| Time (ps) | 450 K (Å²) | 490 K (Å²) | 540 K (Å²) | 580 K (Å²) | 620 K (Å²) |
| --- | --- | --- | --- | --- | --- |
| 0.1 | 0.230 | 0.257 | 0.282 | 0.315 | 0.340 |
| 0.2 | 0.315 | 0.357 | 0.406 | 0.457 | 0.503 |
| 0.3 | 0.396 | 0.446 | 0.513 | 0.580 | 0.648 |
| 0.6 | 0.566 | 0.645 | 0.759 | 0.862 | 0.996 |
| 1.1 | 0.651 | 0.753 | 0.937 | 1.085 | 1.328 |
| 2.0 | 0.667 | 0.786 | 1.029 | 1.234 | 1.657 |
| 3.6 | 0.703 | 0.811 | 1.080 | 1.395 | 2.081 |
| 6.6 | 0.740 | 0.851 | 1.153 | 1.626 | 2.807 |
| 12.0 | 0.815 | 0.873 | 1.170 | 1.874 | 3.948 |
| 18.0 | 0.788 | 0.871 | 1.284 | 2.138 | 5.116 |
| 24.0 | 0.852 | 0.854 | 1.255 | 2.255 | 6.204 |
| 30.0 | 0.759 | 0.825 | 1.303 | 2.438 | 7.112 |
| 36.0 | 0.733 | 0.861 | 1.378 | 2.650 | 8.318 |
| 42.0 | 0.783 | 0.884 | 1.551 | 2.897 | 9.094 |
| 48.0 | 0.841 | 0.884 | 1.485 | 2.791 | 9.909 |

| T (K) | Hops | Ions beyond 2 Å | Beyond 6 Å | Other atoms moved (%) | D (cm²/s) |
| --- | --- | --- | --- | --- | --- |
| 450 | 26 | 1 | 0 | 0 | not resolved |
| 490 | 31 | 1 | 0 | 0 | not resolved |
| 540 | 99 | 5 | 0 | 1 | not resolved |
| 580 | 138 | 26 | 0 | 12 | not given |
| 620 | 238 | 60 | 9 | 86 | not given |

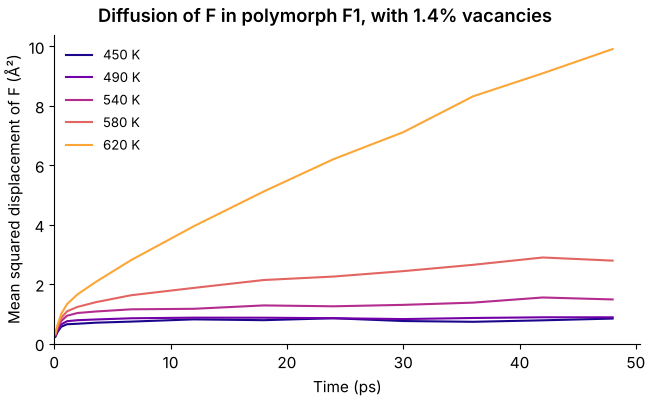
The mean squared displacement of F in polymorph F1 with 1.4% of its sites empty.

With 1 vacancy on 72 F sites (1.4%), no run gave a diffusion coefficient. At 450, 490 and 540 K too little motion was seen in 120 ps. At 580 and 620 K a tenth or more of the other atoms moved too. The number of vacancies was chosen and not calculated.

## NMR shieldings of Cs5K5Rb6Tl5Au6Cl18F9, polymorph F1

A magnetic field drives currents in the electrons, whose own field at a nucleus is −σB. The shielding tensor σ has principal values σ₁₁ ≤ σ₂₂ ≤ σ₃₃. Their mean is the isotropic shielding, which places a line under fast spinning. The span σ₃₃ − σ₁₁ and the skew, 3(mean − σ₂₂)/span, give the shape of a powder's line at rest. A spectrum shows shifts and not shieldings, δ = σ(reference) − σ, so each reference here is calculated too.

VASP finds the currents by linear response with gauge-including projectors (GIPAW), at a cutoff of 600 eV and with scalar relativity. It has that response neither for hybrids nor with the kinetic-energy density, so the functional is r²SCAN-L, the form of r²SCAN that takes the density's Laplacian in its place, on the structures as r²SCAN+rVV10 relaxed them. Its gaps are too narrow, which tends to stretch the differences between sites. The k-meshes are moved off Γ, which makes them converge faster, and each crystal is run on two. Their difference is the error bar, which leaves out the functional's error, vibrations and spin–orbit coupling. That last omission matters at and beside Au, Tl.

VASP lists each atom's tensor without and with the field of the sample's own magnetisation. The first is used here, and that field is added for a sphere from the valence electrons' susceptibility, since spherical cores add nothing to another nucleus's isotropic shielding. VASP has two approximations to that susceptibility, and this is the one called vGv, whereas its own second column takes pGv. The tensors are then averaged over the crystal's symmetry, of which VASP may use only a part.

Ordering of polymorph F1: F1-176, P1, 54 atoms, standing for orderings with 93% of the polymorph's weight at 300 K. Taken as metals: Au. Rb has a softer PAW file than is usual for shieldings, and ± leaves out any error from that.

For reference, Cs3TlCl6, KRb2TlF6, KCl, RbCl, Au, TlCl and Cs2KTlF6 are relaxed in the same way and put through the same calculation. They made up the lowest mixture of competing phases at 0 K in the learned potential of the structure search. DFT may favour another mixture, so a sample that split could hold other phases, with other spectra.

### Cs5K5Rb6Tl5Au6Cl18F9, polymorph F1, ordering F1-176

Within 0.02 Å its space group is P1, and its cell of 54 atoms has these vectors in Å, which fix x, y and z: a₁ = (-11.5284, 0.0000, 0.0000); a₂ = (0.0392, -12.5631, 0.0000); a₃ = (-4.5462, -5.6711, 10.7186). Each atom's number in VASP's tables for this cell (a supercell has its own), its site and its fractional coordinates are:

```
  1 F1    0.97830 0.75630 0.19226
  2 F2    0.44336 0.54146 0.64320
  3 F3    0.43616 0.10417 0.04254
  4 F4    0.77798 0.57924 0.47932
  5 F5    0.31965 0.74019 0.27662
  6 F6    0.58262 0.28044 0.79466
  7 F7    0.80293 0.28814 0.24403
  8 F8    0.58983 0.56362 0.35997
  9 F9    0.67622 0.25106 0.51127
 10 Cl1   0.35109 0.24766 0.59027
 11 Cl2   0.20179 0.88360 0.83753
 12 Cl3   0.77659 0.93792 0.46481
 13 Cl4   0.63805 0.61525 0.76181
 14 Cl5   0.76680 0.30934 0.95778
 15 Cl6   0.16254 0.39137 0.15344
 16 Cl7   0.12903 0.02914 0.15277
 17 Cl8   0.05382 0.48214 0.41393
 18 Cl9   0.43982 0.49065 0.18128
 19 Cl10  0.93082 0.14521 0.71516
 20 Cl11  0.53055 0.89424 0.89509
 21 Cl12  0.08554 0.98495 0.50615
 22 Cl13  0.82422 0.72639 0.00291
 23 Cl14  0.14103 0.31604 0.86374
 24 Cl15  0.43563 0.15820 0.33280
 25 Cl16  0.38603 0.81299 0.54879
 26 Cl17  0.66366 0.92729 0.18451
 27 Cl18  0.97681 0.62143 0.71199
 28 K1    0.65617 0.08996 0.92470
 29 K2    0.55258 0.72302 0.16444
 30 K3    0.60022 0.36413 0.33326
 31 K4    0.62439 0.71778 0.44976
 32 K5    0.57268 0.40153 0.58307
 33 Rb1   0.18638 0.25999 0.43250
 34 Rb2   0.85614 0.11503 0.17416
 35 Rb3   0.82490 0.41664 0.66988
 36 Rb4   0.80279 0.84793 0.73581
 37 Rb5   0.35015 0.94708 0.27966
 38 Rb6   0.34544 0.10611 0.87258
 39 Cs1   0.51338 0.02132 0.60330
 40 Cs2   0.23763 0.69722 0.11563
 41 Cs3   0.99823 0.75760 0.40814
 42 Cs4   0.95359 0.48526 0.00923
 43 Cs5   0.29923 0.53281 0.49835
 44 Au1   0.14111 0.93545 0.67352
 45 Au2   0.54166 0.54893 0.97275
 46 Au3   0.15430 0.21063 0.15160
 47 Au4   0.03997 0.22661 0.78996
 48 Au5   0.59218 0.24109 0.13894
 49 Au6   0.17837 0.71897 0.63939
 50 Tl1   0.34237 0.57830 0.80626
 51 Tl2   0.44841 0.31192 0.96543
 52 Tl3   0.85115 0.55635 0.29449
 53 Tl4   0.87452 0.21408 0.41249
 54 Tl5   0.94357 0.91497 0.01855
```

| Site | Atoms in the cell | Neighbours (within 1.2 times either atom's nearest, as they are or scaled by covalent radii, with no atom but hydrogen between; a cation among anions lists only those) |
| --- | --- | --- |
| F1 | 1 | 2 Tl at 2.43 Å; 2 Cs at 2.89–3.01 Å; 1 Cl at 3.74 Å |
| F2 | 1 | 1 Tl at 2.27 Å; 2 K at 2.51–2.64 Å; 1 Cs at 2.94 Å |
| F3 | 1 | 1 Tl at 2.33 Å; 1 K at 2.51 Å; 2 Rb at 2.62–2.74 Å; 1 F at 2.83 Å |
| F4 | 1 | 1 Tl at 2.39 Å; 2 K at 2.49–2.74 Å; 1 Rb at 2.66 Å; 1 Cs at 2.97 Å; 1 F at 3.12 Å; 1 Cl at 3.37 Å |
| F5 | 1 | 1 K at 2.63 Å; 1 Rb at 2.64 Å; 2 Cs at 2.81–2.84 Å; 1 Cl at 3.76 Å |
| F6 | 1 | 1 Tl at 2.41 Å; 2 K at 2.53–2.60 Å; 2 Rb at 2.78–3.06 Å; 1 F at 2.83 Å |
| F7 | 1 | 1 Tl at 2.41 Å; 1 K at 2.61 Å; 1 Rb at 2.69 Å; 1 Cs at 2.84 Å |
| F8 | 1 | 4 K at 2.64–2.75 Å; 1 Tl at 2.84 Å; 1 F at 3.12 Å; 1 Cs at 3.12 Å |
| F9 | 1 | 1 Tl at 2.36 Å; 2 K at 2.58–2.58 Å; 1 Cs at 2.94 Å; 1 Cl at 3.52 Å |
| Cl1 | 1 | 2 K at 3.15–3.24 Å; 2 Rb at 3.20–3.27 Å; 2 Cs at 3.38–3.38 Å; 1 F at 3.52 Å; 1 Au at 3.54 Å |
| Cl2 | 1 | 1 Au at 2.29 Å; 2 Cs at 3.51–3.58 Å; 1 Rb at 3.52 Å |
| Cl3 | 1 | 2 Rb at 3.19–3.31 Å; 1 Tl at 3.34 Å; 2 Cs at 3.37–3.52 Å; 1 K at 3.38 Å |
| Cl4 | 1 | 1 Au at 2.29 Å; 2 Rb at 3.30–3.62 Å |
| Cl5 | 1 | 1 Au at 2.28 Å; 2 Rb at 3.17–3.31 Å; 1 K at 3.29 Å; 1 Cs at 3.50 Å |
| Cl6 | 1 | 1 Au at 2.28 Å; 1 Rb at 3.37 Å; 2 Cs at 3.45–3.71 Å |
| Cl7 | 1 | 1 Au at 2.29 Å; 3 Rb at 3.29–3.43 Å; 1 Cs at 3.39 Å |
| Cl8 | 1 | 2 Rb at 3.14–3.18 Å; 1 Tl at 3.16 Å; 1 F at 3.37 Å; 3 Cs at 3.44–3.52 Å; 2 F at 3.74–3.76 Å |
| Cl9 | 1 | 1 Au at 2.29 Å; 2 K at 3.08–3.11 Å; 1 Cs at 3.52 Å; 1 Rb at 3.54 Å |
| Cl10 | 1 | 1 Au at 2.30 Å; 1 K at 3.19 Å; 2 Rb at 3.46–3.50 Å |
| Cl11 | 1 | 2 K at 3.08–3.31 Å; 2 Rb at 3.31–3.39 Å; 2 Cs at 3.48–3.56 Å |
| Cl12 | 1 | 1 Au at 2.30 Å; 3 Rb at 3.24–3.62 Å; 1 Cs at 3.85 Å |
| Cl13 | 1 | 1 Tl at 2.85 Å; 1 K at 3.08 Å; 1 Rb at 3.22 Å; 1 Cs at 3.36 Å |
| Cl14 | 1 | 1 Au at 2.29 Å; 1 Rb at 3.53 Å; 2 Cs at 3.66–3.97 Å |
| Cl15 | 1 | 1 Au at 2.27 Å; 1 K at 3.21 Å; 2 Rb at 3.23–3.25 Å; 1 Cs at 3.60 Å |
| Cl16 | 1 | 1 Au at 2.30 Å; 1 K at 3.08 Å; 1 Rb at 3.32 Å; 1 Cs at 3.44 Å |
| Cl17 | 1 | 3 K at 3.01–3.15 Å; 2 Rb at 3.16–3.43 Å; 1 Tl at 3.24 Å |
| Cl18 | 1 | 1 Au at 2.29 Å; 2 Cs at 3.37–3.45 Å; 2 Rb at 3.44–3.55 Å |
| K1 | 1 | 2 F at 2.51–2.60 Å; 4 Cl at 3.08–3.29 Å |
| K2 | 1 | 2 F at 2.63–2.64 Å; 4 Cl at 3.01–3.31 Å |
| K3 | 1 | 3 F at 2.58–2.67 Å; 3 Cl at 3.11–3.24 Å |
| K4 | 1 | 3 F at 2.49–2.75 Å; 3 Cl at 3.08–3.38 Å |
| K5 | 1 | 5 F at 2.51–2.74 Å; 1 Cl at 3.15 Å |
| Rb1 | 1 | 7 Cl at 3.14–3.54 Å |
| Rb2 | 1 | 1 F at 2.69 Å; 4 Cl at 3.16–3.31 Å |
| Rb3 | 1 | 2 F at 2.66–2.78 Å; 5 Cl at 3.17–3.62 Å |
| Rb4 | 1 | 6 Cl at 3.22–3.55 Å |
| Rb5 | 1 | 2 F at 2.62–2.64 Å; 5 Cl at 3.25–3.62 Å |
| Rb6 | 1 | 2 F at 2.74–3.06 Å; 5 Cl at 3.27–3.53 Å |
| Cs1 | 1 | 1 F at 2.94 Å; 6 Cl at 3.37–3.60 Å |
| Cs2 | 1 | 2 F at 2.81–3.01 Å; 5 Cl at 3.44–3.71 Å |
| Cs3 | 1 | 2 F at 2.89–2.97 Å; 5 Cl at 3.39–3.85 Å |
| Cs4 | 1 | 1 F at 2.84 Å; 5 Cl at 3.36–3.66 Å |
| Cs5 | 1 | 3 F at 2.84–3.12 Å; 2 Cl at 3.38–3.52 Å; 1 Cl at 3.97 Å |
| Au1 | 1 | 2 Cl at 2.29–2.30 Å |
| Au2 | 1 | 2 Cl at 2.29 Å |
| Au3 | 1 | 2 Cl at 2.28–2.29 Å |
| Au4 | 1 | 2 Cl at 2.29–2.30 Å; 1 Cl at 3.54 Å |
| Au5 | 1 | 2 Cl at 2.27–2.28 Å |
| Au6 | 1 | 2 Cl at 2.29–2.30 Å |
| Tl1 | 1 | 1 F at 2.27 Å |
| Tl2 | 1 | 2 F at 2.33–2.41 Å |
| Tl3 | 1 | 2 F at 2.39–2.43 Å; 1 F at 2.84 Å; 1 Cl at 3.16 Å |
| Tl4 | 1 | 2 F at 2.36–2.41 Å; 1 Cl at 3.34 Å |
| Tl5 | 1 | 1 F at 2.43 Å; 1 Cl at 2.85 Å; 1 Cl at 3.24 Å |

The main mesh makes the crystal repeat after at least 12.6 Å, with 2 k-points. On it r²SCAN-L's least direct gap is 3.30 eV. The ground state ran out of cycles before it met its tolerance, and is used because its last five changed the energy by at most 0.59 μeV per atom. VASP's susceptibility, in 10⁻⁶ cm³ per mole of cells, and its tensors, in ppm, are:

```
Approximate magnetic susceptibility, vGv (10^-6 cm^3/mole)
     1       -956.780778         -3.312595         -4.238918
     2         -2.838201       -952.348013          0.946514
     3         -4.156603          2.651287       -948.103686

CSA tensor (J. Mason, Solid State Nucl. Magn. Reson. 2, 285 (1993))
  for chemical shielding  (including the isotropic core contribution)
  BDIR labels direction of applied magnetic field (i.e. B0)
  For BDIR==1, B0 along x-axis, etc.
  Induced field listed along cartesian directions for each BDIR
 ------------------------------------------------------------------------------------------
                 EXCLUDING G=0 CONTRIBUTION              INCLUDING G=0 CONTRIBUTION
 ------------------------------------------------------------------------------------------
  ion  BDIR            X           Y           Z                X           Y           Z
          (   iso_shield        span        skew ) (   iso_shield        span        skew )
 ------------------------------------------------------------------------------------------
    1     1     161.2900    -15.5980      2.2430         172.6276    -15.5524      2.3104
          2      -9.9903    175.0791     27.0319          -9.9553    186.4006     27.0386
          3     -10.9364     21.1975    187.1974         -10.9078     21.1730    198.4642
          (     174.5222     58.6516      0.5016 ) (     185.8308     58.5693      0.5010 )
    2     1     134.8014     -5.1077     20.9303         146.1390     -5.0620     20.9977
          2       1.8738    168.5495    -78.1495           1.9088    179.8710    -78.1428
          3      17.0505    -90.3154    192.0385          17.0791    -90.3399    203.3053
          (     165.1298    174.9598      0.4983 ) (     176.4384    175.0018      0.4972 )
    3     1     117.0424      0.1536    -12.8856         128.3800      0.1992    -12.8182
          2      -6.7518    191.8330     26.5745          -6.7169    203.1545     26.5812
          3     -19.5933     26.4190    135.0804         -19.5647     26.3945    146.3473
          (     147.9853     97.3615      0.4059 ) (     159.2939     97.3071      0.4070 )
    4     1     165.7976     -2.9822    -15.1219         177.1352     -2.9366    -15.0545
          2      -4.4861    197.0376    -10.0237          -4.4512    208.3591    -10.0170
          3     -14.6582    -20.8020    211.4694         -14.6296    -20.8264    222.7363
          (     191.4349     63.8195     -0.0011 ) (     202.7435     63.7268      0.0007 )
    5     1     140.8335     15.6646    -42.3170         152.1711     15.7102    -42.2496
          2      16.1428    194.4740     -5.4846          16.1778    205.7955     -5.4779
          3     -36.4919     -7.1528    179.7612         -36.4633     -7.1773    191.0280
          (     171.6896     99.3133     -0.4243 ) (     182.9982     99.2621     -0.4234 )
    6     1     213.5961    -21.0993      4.8039         224.9337    -21.0537      4.8713
          2     -21.1509    192.0994    -18.7254         -21.1159    203.4209    -18.7187
          3       1.5303    -31.9481    241.2810           1.5589    -31.9726    252.5479
          (     215.6589     82.4378     -0.1124 ) (     226.9675     82.3849     -0.1109 )
    7     1     154.0941      3.4609    -26.9328         165.4316      3.5065    -26.8654
          2       4.1114    141.3428     14.0541           4.1464    152.6643     14.0608
          3     -29.5912     16.2913    188.8715         -29.5626     16.2668    200.1383
          (     161.4361     78.4621      0.4618 ) (     172.7448     78.3835      0.4597 )
    8     1     247.1358    -16.2222     15.9389         258.4733    -16.1766     16.0063
          2     -14.9919    210.6305      0.9061         -14.9570    221.9519      0.9128
          3       5.5155      4.5110    227.0341           5.5442      4.4866    238.3010
          (     228.2668     52.7568      0.1388 ) (     239.5754     52.7522      0.1422 )
    9     1     218.8035    -29.4106     55.9018         230.1410    -29.3650     55.9692
          2     -26.7947    196.8670     -3.8508         -26.7598    208.1884     -3.8441
          3      53.6822     -3.1766    130.6590          53.7108     -3.2011    141.9258
          (     182.1098    153.6269     -0.0701 ) (     193.4184    153.7083     -0.0708 )
   10     1     813.6575    -24.3312     -9.0516         824.9950    -24.2856     -8.9842
          2     -18.0461    816.0095      2.6346         -18.0111    827.3309      2.6412
          3      -0.5192    -17.6973    807.4033          -0.4906    -17.7218    818.6701
          (     812.3567     46.8060      0.0604 ) (     823.6654     46.7287      0.0637 )
   11     1     881.8042     20.7547      5.3397         893.1417     20.8003      5.4071
          2      -0.4288    865.9337    -23.2374          -0.3939    877.2552    -23.2307
          3       2.7750    -30.3930    920.2951           2.8036    -30.4175    931.5620
          (     889.3443     80.2558      0.1364 ) (     900.6529     80.2611      0.1341 )
   12     1     748.7183    -21.1865     20.9178         760.0558    -21.1409     20.9852
          2     -21.0564    839.5779     -8.2848         -21.0215    850.8994     -8.2781
          3      16.7063      3.6430    752.6530          16.7349      3.6185    763.9199
          (     780.3164    114.8606      0.3631 ) (     791.6250    114.8939      0.3621 )
   13     1     895.4285      9.6355     42.7128         906.7661      9.6811     42.7802
          2      23.8285    904.7240    -20.5132          23.8635    916.0455    -20.5065
          3      28.2977    -11.2797    910.5664          28.3264    -11.3042    921.8332
          (     903.5730     83.5683     -0.4261 ) (     914.8816     83.6616     -0.4269 )
   14     1     921.7805    -19.7418    -14.3124         933.1181    -19.6962    -14.2450
          2     -19.1219    887.0304    -29.0074         -19.0869    898.3519    -29.0007
          3      13.7236    -31.3583    892.5938          13.7522    -31.3828    903.8606
          (     900.4682     79.2740     -0.3550 ) (     911.7769     79.2753     -0.3541 )
   15     1     875.1959     24.7198      2.0492         886.5335     24.7654      2.1167
          2      17.7312    890.9949     -7.7203          17.7661    902.3163     -7.7136
          3       6.9780    -13.5914    854.3673           7.0066    -13.6159    865.6342
          (     873.5194     59.7694      0.3113 ) (     884.8280     59.8910      0.3094 )
   16     1     921.0767      4.2481     -6.8469         932.4142      4.2937     -6.7795
          2      12.3279    917.7327     24.7760          12.3628    929.0542     24.7826
          3      -1.0018     33.9793    886.2805          -0.9732     33.9548    897.5474
          (     908.3633     69.4552     -0.5223 ) (     919.6719     69.4995     -0.5211 )
   17     1     809.5712     -5.6742    -15.5430         820.9087     -5.6286    -15.4756
          2      -0.2559    751.0972    -19.4089          -0.2209    762.4186    -19.4022
          3       2.6434    -25.8203    759.1467           2.6720    -25.8448    770.4135
          (     773.2717     78.7607     -0.1728 ) (     784.5803     78.7850     -0.1725 )
   18     1     898.1810    -16.6892     10.1604         909.5186    -16.6436     10.2278
          2     -21.2894    921.6878     12.9312         -21.2544    933.0093     12.9379
          3      16.3434    -19.5440    922.4271          16.3720    -19.5684    933.6940
          (     914.0987     53.6357     -0.2748 ) (     925.4073     53.6119     -0.2729 )
   19     1     938.3861    -36.0302    -16.4989         949.7236    -35.9846    -16.4315
          2     -17.5864    938.4355    -19.2615         -17.5514    949.7569    -19.2548
          3     -22.7893    -14.3649    947.1993         -22.7607    -14.3893    958.4662
          (     941.3403     67.7783     -0.8313 ) (     952.6489     67.6738     -0.8317 )
   20     1     906.3353      3.1525     -5.1893         917.6729      3.1981     -5.1219
          2      -3.6868    882.4761     10.2232          -3.6518    893.7976     10.2299
          3      -4.8861     14.3016    913.9464          -4.8575     14.2771    925.2132
          (     900.9193     41.7081     -0.2694 ) (     912.2279     41.6273     -0.2742 )
   21     1     895.0283    -23.8933    -17.6517         906.3659    -23.8477    -17.5843
          2     -12.5272    895.8352     13.7691         -12.4922    907.1566     13.7758
          3     -45.2488     62.1228    881.2433         -45.2202     62.0984    892.5102
          (     890.7023    103.8600      0.3820 ) (     902.0109    103.7969      0.3803 )
   22     1     776.0728     37.7528    -17.1937         787.4104     37.7984    -17.1263
          2      37.7296    823.6738     -6.7674          37.7645    834.9952     -6.7608
          3      11.3714     -0.0519    732.7809          11.4000     -0.0764    744.0477
          (     777.5092    112.0921      0.5947 ) (     788.8178    112.1781      0.5945 )
   23     1     913.2496      6.9452     16.1658         924.5872      6.9908     16.2333
          2      -4.7517    934.4392    -35.7754          -4.7167    945.7606    -35.7687
          3      10.8951    -17.7202    897.1953          10.9237    -17.7447    908.4622
          (     914.9614     70.5866     -0.0861 ) (     926.2700     70.6605     -0.0888 )
   24     1     879.9359     -0.9340      6.4475         891.2735     -0.8884      6.5149
          2      -2.3976    931.0098     -9.7771          -2.3626    942.3313     -9.7705
          3     -19.4764     -8.0966    945.1694         -19.4478     -8.1210    956.4363
          (     918.7050     70.7083     -0.3552 ) (     930.0137     70.6376     -0.3550 )
   25     1     822.6597    -17.0284     10.6204         833.9973    -16.9828     10.6878
          2       9.1078    782.1841     40.4694           9.1428    793.5055     40.4761
          3      -2.9368     19.8467    844.4249          -2.9082     19.8223    855.6918
          (     816.4229     87.2908     -0.2269 ) (     827.7315     87.2430     -0.2276 )
   26     1     879.3682     -6.9660     14.1364         890.7057     -6.9204     14.2038
          2       8.8549    821.5771     -1.9644           8.8898    832.8985     -1.9577
          3      26.3955      5.1184    847.3495          26.4242      5.0939    858.6164
          (     849.4316     67.7414      0.5242 ) (     860.7402     67.7818      0.5269 )
   27     1     895.1674     26.8500    -36.0529         906.5049     26.8956    -35.9855
          2       4.9272    833.5420      7.0257           4.9621    844.8635      7.0324
          3     -32.2145     16.6509    955.7924         -32.1859     16.6265    967.0593
          (     894.8339    144.8580      0.1659 ) (     906.1426    144.7932      0.1645 )
   28     1    1177.5096     -9.9928      2.2570        1188.8472     -9.9472      2.3244
          2      -0.7377   1172.2915      3.4764          -0.7028   1183.6130      3.4831
          3      -0.8759      4.4695   1176.4302          -0.8473      4.4450   1187.6971
          (    1175.4104     14.0919     -0.4250 ) (    1186.7191     14.0177     -0.4321 )
   29     1    1172.4490      7.3408      5.5851        1183.7866      7.3864      5.6525
          2       6.1874   1173.1342     -0.2696           6.2224   1184.4557     -0.2629
          3       4.2517      1.1004   1156.7427           4.2804      1.0759   1168.0095
          (    1167.4420     24.9738      0.0568 ) (    1178.7506     25.1079      0.0566 )
   30     1    1172.7009     -5.2220     -7.1459        1184.0384     -5.1764     -7.0785
          2      -7.5947   1167.0787     -8.2882          -7.5598   1178.4002     -8.2815
          3      -8.1417     -8.0200   1160.2177          -8.1131     -8.0445   1171.4846
          (    1166.6658     26.9326     -0.6265 ) (    1177.9744     26.8838     -0.6277 )
   31     1    1189.9412    -18.0686      3.7831        1201.2787    -18.0230      3.8506
          2     -16.0721   1188.4604      7.2412         -16.0371   1199.7819      7.2479
          3       2.2376      8.3783   1185.9672           2.2662      8.3538   1197.2340
          (    1188.1229     38.2106     -0.0624 ) (    1199.4315     38.1538     -0.0632 )
   32     1    1163.8162     -0.1376     -5.7940        1175.1538     -0.0920     -5.7266
          2       0.6861   1172.2857      0.3066           0.7210   1183.6072      0.3133
          3      -7.6946      0.8628   1175.2859          -7.6660      0.8383   1186.5527
          (    1170.4626     17.7550     -0.3068 ) (    1181.7712     17.6361     -0.3121 )
   33     1    3115.9244    -16.9782    -31.9029        3127.2619    -16.9326    -31.8354
          2     -16.6458   3129.2564      9.6886         -16.6108   3140.5778      9.6953
          3     -34.7698      7.6646   3078.4634         -34.7412      7.6402   3089.7302
          (    3107.8814     92.5511     -0.1728 ) (    3119.1900     92.4814     -0.1740 )
   34     1    3088.8660     -5.3049    -14.8391        3100.2036     -5.2593    -14.7717
          2       0.3747   3074.1580     -0.6468           0.4097   3085.4795     -0.6402
          3     -13.4183     -3.1965   3016.9263         -13.3897     -3.2210   3028.1932
          (    3059.9834     77.6251     -0.5420 ) (    3071.2921     77.6467     -0.5427 )
   35     1    3112.6196     -9.7941     -1.8726        3123.9572     -9.7485     -1.8052
          2     -12.1401   3076.8243     14.8424         -12.1052   3088.1458     14.8491
          3      -6.5472      9.0706   3160.6192          -6.5186      9.0462   3171.8861
          (    3116.6877     90.4556      0.0687 ) (    3127.9964     90.3696      0.0680 )
   36     1    3138.1097      7.8534      1.5370        3149.4472      7.8990      1.6044
          2       4.4369   3091.3384    -13.4966           4.4719   3102.6598    -13.4899
          3      -6.4884    -14.9700   3183.8326          -6.4598    -14.9945   3195.0995
          (    3137.7602     97.6713     -0.0237 ) (    3149.0688     97.6294     -0.0251 )
   37     1    3090.4126     15.0640    -17.0788        3101.7501     15.1096    -17.0114
          2       2.2456   3167.7163      7.7565           2.2806   3179.0378      7.7632
          3      -9.8409      3.2380   3140.7061          -9.8123      3.2135   3151.9729
          (    3132.9450     83.4040     -0.3860 ) (    3144.2536     83.3823     -0.3841 )
   38     1    3141.6777     -3.0406    -37.5719        3153.0153     -2.9950    -37.5044
          2     -15.2987   3147.0448    -12.1784         -15.2638   3158.3663    -12.1717
          3     -40.6049      0.1617   3185.8180         -40.5763      0.1373   3197.0849
          (    3158.1802     93.5359      0.2369 ) (    3169.4888     93.4038      0.2373 )
   39     1    5440.4138    -50.7714     21.4243        5451.7514    -50.7258     21.4917
          2     -49.1017   5453.5655    -23.7218         -49.0667   5464.8869    -23.7152
          3      10.4467     -5.0367   5500.5246          10.4753     -5.0611   5511.7915
          (    5464.8346    123.7856     -0.3094 ) (    5476.1433    123.7325     -0.3079 )
   40     1    5586.8508    -15.3501     -5.9111        5598.1883    -15.3045     -5.8436
          2     -12.0043   5468.6960     32.6233         -11.9693   5480.0175     32.6300
          3      11.6315     44.4539   5608.2770          11.6602     44.4295   5619.5439
          (    5554.6079    160.9655     -0.6287 ) (    5565.9166    160.9009     -0.6294 )
   41     1    5457.3649     42.8416    -37.7364        5468.7024     42.8872    -37.6689
          2      -2.4515   5510.8355      0.6907          -2.4165   5522.1569      0.6974
          3     -37.2003      8.4599   5561.0637         -37.1717      8.4354   5572.3305
          (    5509.7547    133.9471     -0.1561 ) (    5521.0633    133.8568     -0.1569 )
   42     1    5423.2562    -69.6199    -23.2204        5434.5937    -69.5743    -23.1530
          2     -60.6781   5476.4306     23.5417         -60.6432   5487.7521     23.5484
          3     -28.8203     14.9146   5474.5997         -28.7917     14.8902   5485.8666
          (    5458.0955    157.4547     -0.0459 ) (    5469.4041    157.3341     -0.0457 )
   43     1    5429.3113     -4.9569    -16.6096        5440.6489     -4.9113    -16.5422
          2     -17.9680   5511.7874      8.6054         -17.9330   5523.1089      8.6121
          3     -41.3743     17.0129   5401.9159         -41.3457     16.9884   5413.1827
          (    5447.6715    132.5871      0.0902 ) (    5458.9802    132.5599      0.0905 )
   44     1    7129.5586    269.0810  -1978.6200        7140.8961    269.1266  -1978.5526
          2     287.9580   6098.5680   -467.4925         287.9930   6109.8894   -467.4858
          3   -1949.2345   -436.8255   7992.1240       -1949.2059   -436.8500   8003.3909
          (    7073.4169   4108.6554      0.7623 ) (    7084.7255   4108.5521      0.7623 )
   45     1    5680.2615    -69.7303    239.4339        5691.5991    -69.6847    239.5013
          2     -78.2306   5878.5899   -711.9034         -78.1957   5889.9114   -711.8968
          3     293.1492   -697.3722   9668.3568         293.1778   -697.3966   9679.6237
          (    7075.7361   4158.2941      0.9502 ) (    7087.0447   4158.2162      0.9503 )
   46     1    5892.1325    365.5663    121.6194        5903.4701    365.6119    121.6869
          2     331.5526   9802.2368    -19.0929         331.5876   9813.5583    -19.0862
          3     130.0957      7.8677   5905.1086         130.1243      7.8433   5916.3755
          (    7199.8260   4077.6242      0.8747 ) (    7211.1346   4077.6966      0.8746 )
   47     1    7721.2630   1877.7571  -1014.8860        7732.6006   1877.8027  -1014.8185
          2    1873.0102   7623.0979   -897.1686        1873.0452   7634.4193   -897.1619
          3    -970.8317   -932.1720   6353.8355        -970.8030   -932.1965   6365.1024
          (    7232.7321   4261.5541      0.9553 ) (    7244.0408   4261.5739      0.9553 )
   48     1    6667.1148   -160.0479   1576.9254        6678.4523   -160.0023   1576.9928
          2    -206.3639   5290.0381   -176.5648        -206.3289   5301.3596   -176.5581
          3    1619.5801    -95.7283   8909.2362        1619.6087    -95.7528   8920.5031
          (    6955.4630   4486.6026      0.7370 ) (    6966.7717   4486.5873      0.7370 )
   49     1    8353.8602   1010.5839   1196.5233        8365.1977   1010.6295   1196.5907
          2    1007.8709   6237.7389    465.7884        1007.9059   6249.0603    465.7951
          3    1190.3239    371.1747   6004.8943        1190.3525    371.1502   6016.1611
          (    6865.4978   3745.1322      0.8202 ) (    6876.8064   3745.2678      0.8202 )
   50     1    9112.4656   -154.8642     85.5427        9123.8032   -154.8186     85.6102
          2    -105.0697   9194.8265   -442.5880        -105.0347   9206.1479   -442.5813
          3      72.0544   -395.0599   9634.9872          72.0830   -395.0844   9646.2540
          (    9314.0931    996.7585      0.5924 ) (    9325.4017    996.7101      0.5925 )
   51     1    8809.7668    -66.0798    -11.6968        8821.1044    -66.0342    -11.6294
          2     -98.9867   9059.4358      5.8577         -98.9518   9070.7573      5.8643
          3     -14.2985    -49.6374   8674.8427         -14.2699    -49.6619   8686.1095
          (    8848.0151    413.9386      0.4347 ) (    8859.3237    413.9594      0.4345 )
   52     1    9238.3320    130.7475    -16.3791        9249.6695    130.7931    -16.3117
          2     137.6707   9538.5982    -98.6829         137.7057   9549.9197    -98.6762
          3      -0.8098   -107.0844   9371.9720          -0.7812   -107.1089   9383.2388
          (    9382.9674    446.3419      0.3002 ) (    9394.2760    446.3860      0.3002 )
   53     1    9700.4110   -159.8424    -20.8646        9711.7485   -159.7968    -20.7972
          2    -183.1247   9227.8503    -48.0723        -183.0897   9239.1718    -48.0657
          3     -11.9170    -36.4666   9242.6682         -11.8884    -36.4911   9253.9350
          (    9390.3098    606.0392      0.6214 ) (    9401.6184    606.0146      0.6216 )
   54     1    9157.6319     99.2187    -27.5790        9168.9695     99.2643    -27.5116
          2     129.2548   9519.4405    183.2952         129.2898   9530.7620    183.3019
          3     -34.6339    169.7017   9167.1896         -34.6053    169.6773   9178.4565
          (    9281.4207    570.8455      0.4784 ) (    9292.7293    570.8520      0.4787 )
```

The susceptibility's mean is -952.4. For a cell of 1552.4 Å³ that is -1.019×10⁻⁶ by volume, so the sample's own field adds −(8π/3) × (-1.019) = 8.53 ppm. Atom 1's tensor without that term has the diagonal 161.29, 175.08, 187.20, whose mean is 174.52. With the term, and averaged over like atoms, F1 has 183.06 ppm. Like atoms differ by at most 0.00 ppm before they are averaged.

| Site | σ₁₁ | σ₂₂ | σ₃₃ | Isotropic |
| --- | --- | --- | --- | --- |
| F1 | 158.7 | 173.3 | 217.2 | 183.1 |
| F2 | 100.7 | 144.7 | 275.7 | 173.7 |
| F3 | 114.5 | 143.3 | 211.8 | 156.5 |
| F4 | 168.1 | 200.0 | 231.8 | 200.0 |
| F5 | 123.6 | 194.2 | 222.9 | 180.2 |
| F6 | 181.5 | 227.3 | 263.9 | 224.2 |
| F7 | 136.8 | 157.9 | 215.2 | 170.0 |
| F8 | 211.7 | 234.3 | 264.4 | 236.8 |
| F9 | 112.0 | 194.2 | 265.7 | 190.6 |
| Cl1 | 798.0 | 819.9 | 844.8 | 820.9 |
| Cl2 | 859.5 | 894.3 | 939.8 | 897.9 |
| Cl3 | 738.4 | 775.0 | 853.2 | 788.9 |
| Cl4 | 864.3 | 924.0 | 948.0 | 912.1 |
| Cl5 | 864.7 | 918.4 | 944.0 | 909.0 |
| Cl6 | 855.2 | 875.9 | 915.1 | 882.1 |
| Cl7 | 876.1 | 929.0 | 945.6 | 916.9 |
| Cl8 | 740.1 | 786.3 | 818.9 | 781.8 |
| Cl9 | 893.4 | 927.5 | 947.0 | 922.6 |
| Cl10 | 906.6 | 968.6 | 974.3 | 949.9 |
| Cl11 | 886.7 | 913.3 | 928.4 | 909.5 |
| Cl12 | 853.9 | 886.1 | 957.7 | 899.2 |
| Cl13 | 741.1 | 763.8 | 853.2 | 786.0 |
| Cl14 | 887.1 | 925.6 | 957.8 | 923.5 |
| Cl15 | 887.7 | 935.6 | 958.4 | 927.2 |
| Cl16 | 778.0 | 831.6 | 865.3 | 825.0 |
| Cl17 | 830.0 | 846.1 | 897.8 | 858.0 |
| Cl18 | 834.9 | 895.4 | 979.7 | 903.4 |
| K1 | 1175.9 | 1186.0 | 1190.0 | 1183.9 |
| K2 | 1163.7 | 1175.5 | 1188.7 | 1176.0 |
| K3 | 1158.9 | 1180.8 | 1185.8 | 1175.2 |
| K4 | 1177.2 | 1197.5 | 1215.3 | 1196.7 |
| K5 | 1169.3 | 1180.8 | 1186.9 | 1179.0 |
| Rb1 | 3067.5 | 3121.8 | 3160.0 | 3116.4 |
| Rb2 | 3022.7 | 3082.5 | 3100.3 | 3068.5 |
| Rb3 | 3081.0 | 3123.2 | 3171.4 | 3125.2 |
| Rb4 | 3097.1 | 3147.1 | 3194.7 | 3146.3 |
| Rb5 | 3094.5 | 3152.2 | 3177.8 | 3141.5 |
| Rb6 | 3123.7 | 3159.3 | 3217.1 | 3166.7 |
| Cs1 | 5405.1 | 5486.1 | 5528.9 | 5473.4 |
| Cs2 | 5465.8 | 5596.9 | 5626.7 | 5563.1 |
| Cs3 | 5447.9 | 5525.3 | 5581.7 | 5518.3 |
| Cs4 | 5386.8 | 5469.0 | 5544.1 | 5466.6 |
| Cs5 | 5391.9 | 5452.2 | 5524.5 | 5456.2 |
| Au1 | 5549.7 | 6037.9 | 9658.3 | 7082.0 |
| Au2 | 5663.7 | 5767.1 | 9822.0 | 7084.3 |
| Au3 | 5763.9 | 6019.5 | 9841.6 | 7208.4 |
| Au4 | 5789.0 | 5884.3 | 10050.5 | 7241.3 |
| Au5 | 5271.8 | 5861.8 | 9758.4 | 6964.0 |
| Au6 | 5513.4 | 5850.1 | 9258.6 | 6874.0 |
| Tl1 | 8922.7 | 9125.8 | 9919.4 | 9322.6 |
| Tl2 | 8679.5 | 8796.6 | 9093.5 | 8856.5 |
| Tl3 | 9190.7 | 9346.8 | 9637.0 | 9391.5 |
| Tl4 | 9158.6 | 9273.3 | 9764.6 | 9398.8 |
| Tl5 | 9050.1 | 9198.9 | 9620.9 | 9290.0 |

The coarser mesh makes the crystal repeat after at least 11.5 Å, with 1 k-points. On it r²SCAN-L's least direct gap is 3.28 eV. The ground state ran out of cycles before it met its tolerance, and is used because its last five changed the energy by at most 1.6 μeV per atom. VASP's susceptibility, in 10⁻⁶ cm³ per mole of cells, and its tensors, in ppm, are:

```
Approximate magnetic susceptibility, vGv (10^-6 cm^3/mole)
     1       -954.873953         -4.394843         -4.877379
     2         -4.232819       -962.409454         14.126405
     3         -5.546046         13.370850       -942.407629

CSA tensor (J. Mason, Solid State Nucl. Magn. Reson. 2, 285 (1993))
  for chemical shielding  (including the isotropic core contribution)
  BDIR labels direction of applied magnetic field (i.e. B0)
  For BDIR==1, B0 along x-axis, etc.
  Induced field listed along cartesian directions for each BDIR
 ------------------------------------------------------------------------------------------
                 EXCLUDING G=0 CONTRIBUTION              INCLUDING G=0 CONTRIBUTION
 ------------------------------------------------------------------------------------------
  ion  BDIR            X           Y           Z                X           Y           Z
          (   iso_shield        span        skew ) (   iso_shield        span        skew )
 ------------------------------------------------------------------------------------------
    1     1     161.1258    -14.9583      3.6082         172.4550    -14.8891      3.6512
          2      -6.8479    169.0166     31.4389          -6.8026    180.4172     31.3282
          3     -12.4636     26.8133    172.1295         -12.4149     26.7124    183.3701
          (     167.4240     62.3775      0.3777 ) (     178.7474     62.1266      0.3780 )
    2     1     137.9701    -10.0253     19.4765         149.2992     -9.9561     19.5195
          2      -8.6512    155.1322    -73.1556          -8.6059    166.5327    -73.2663
          3      18.1324    -97.9982    186.0555          18.1811    -98.0992    197.2961
          (     159.7193    177.7750      0.4166 ) (     171.0427    177.9664      0.4157 )
    3     1     117.7359     -2.1190    -14.1410         129.0651     -2.0498    -14.0980
          2      -5.6113    188.2069     30.9451          -5.5659    199.6075     30.8344
          3     -30.0417     23.1157    130.9886         -29.9930     23.0148    142.2292
          (     145.6438    101.6206      0.2518 ) (     156.9672    101.5510      0.2512 )
    4     1     162.3685     -6.6372    -13.2989         173.6977     -6.5680    -13.2559
          2      -9.5122    190.9042    -13.9924          -9.4669    202.3047    -14.1031
          3     -16.1489    -24.0713    215.9046         -16.1002    -24.1723    227.1452
          (     189.7258     73.7313      0.0772 ) (     201.0492     73.7135      0.0800 )
    5     1     139.6887     13.3524    -40.1732         151.0178     13.4216    -40.1302
          2      16.2848    197.9946     -2.5442          16.3301    209.3951     -2.6549
          3     -34.8368     -5.5446    180.7168         -34.7880     -5.6456    191.9574
          (     172.8000     96.2324     -0.5391 ) (     184.1235     96.3011     -0.5350 )
    6     1     218.7853    -28.4491     -5.2253         230.1145    -28.3799     -5.1823
          2     -27.3853    186.0298    -22.4861         -27.3399    197.4303    -22.5968
          3      -7.3376    -28.7485    245.9320          -7.2888    -28.8494    257.1726
          (     216.9157     93.6328     -0.5005 ) (     228.2391     93.6044     -0.4982 )
    7     1     156.8436      5.1412    -27.7506         168.1728      5.2104    -27.7076
          2      11.9239    118.0462     12.8174          11.9693    129.4467     12.7067
          3     -32.8945     14.6883    181.1943         -32.8458     14.5873    192.4349
          (     152.0280     92.7790      0.2469 ) (     163.3515     92.5775      0.2464 )
    8     1     245.9231    -20.1081     16.1442         257.2522    -20.0389     16.1872
          2     -19.5073    187.5742     -1.5672         -19.4619    198.9747     -1.6779
          3       8.1364      2.9965    220.9572           8.1851      2.8956    232.1978
          (     218.1515     74.7562      0.0191 ) (     229.4749     74.6537      0.0247 )
    9     1     224.1597    -21.9035     61.9992         235.4888    -21.8343     62.0422
          2     -26.8649    205.0197     -3.5511         -26.8196    216.4203     -3.6618
          3      57.8789      3.1722    117.1601          57.9276      3.0712    128.4007
          (     182.1132    170.6786     -0.2569 ) (     193.4366    170.7832     -0.2578 )
   10     1     811.7032    -23.3567    -15.3272         823.0323    -23.2875    -15.2842
          2     -41.4373    804.0194     20.0177         -41.3919    815.4200     19.9070
          3      -6.7404    -23.6235    823.2482          -6.6917    -23.7245    834.4889
          (     812.9903     69.4383     -0.3954 ) (     824.3137     69.2624     -0.3971 )
   11     1     890.6678     24.5851      1.0609         901.9970     24.6543      1.1039
          2      10.4871    901.3347    -19.7337          10.5325    912.7352    -19.8444
          3       6.3696    -25.6830    927.2405           6.4183    -25.7839    938.4811
          (     906.4143     69.0102      0.0180 ) (     917.7378     69.1546      0.0166 )
   12     1     747.7251    -20.4147     18.3873         759.0543    -20.3455     18.4303
          2     -21.5200    867.5954     -8.1289         -21.4747    878.9959     -8.2396
          3      13.1747      7.9558    777.3203          13.2234      7.8548    788.5609
          (     797.5469    133.2292      0.3187 ) (     808.8704    133.3003      0.3197 )
   13     1     881.5315     12.1545     38.7315         892.8607     12.2237     38.7745
          2      18.7762    831.3902    -20.3763          18.8215    842.7907    -20.4870
          3      33.8372    -14.9806    901.1881          33.8859    -15.0816    912.4287
          (     871.3699    112.3480      0.0879 ) (     882.6934    112.4141      0.0859 )
   14     1     921.0713    -22.2522    -22.3490         932.4005    -22.1830    -22.3059
          2      -8.0530    896.0427    -54.5483          -8.0076    907.4433    -54.6590
          3       9.9815    -36.2552    908.8345          10.0302    -36.3562    920.0751
          (     908.6495     96.3249     -0.4636 ) (     919.9729     96.4736     -0.4618 )
   15     1     865.7674     15.5654     12.2807         877.0966     15.6346     12.3237
          2      19.2285    857.1041     -3.5077          19.2738    868.5047     -3.6184
          3       5.3915    -10.5982    851.0087           5.4402    -10.6992    862.2493
          (     857.9601     44.0505     -0.0477 ) (     869.2835     44.2682     -0.0516 )
   16     1     921.2305     -0.8828      7.2675         932.5597     -0.8137      7.3105
          2      14.9588    917.6768     17.8316          15.0042    929.0773     17.7209
          3      -4.2464      8.0334    907.6883          -4.1977      7.9325    918.9289
          (     915.5319     32.6650     -0.1347 ) (     926.8553     32.6219     -0.1254 )
   17     1     802.8226     -8.5095     -4.5200         814.1518     -8.4403     -4.4770
          2      -1.6383    735.0876     -9.7545          -1.5930    746.4881     -9.8652
          3      -6.5258    -27.9407    741.0048          -6.4771    -28.0417    752.2455
          (     759.6383     85.1843      0.0891 ) (     770.9618     85.2584      0.0859 )
   18     1     892.5273    -10.6710     14.4639         903.8565    -10.6018     14.5069
          2     -25.4451    913.8454     17.2567         -25.3997    925.2460     17.1460
          3       7.0948    -22.0381    908.9124           7.1435    -22.1391    920.1530
          (     905.0950     47.5771     -0.1878 ) (     916.4185     47.5897     -0.1796 )
   19     1     945.7199    -44.5122     -9.2554         957.0491    -44.4430     -9.2124
          2     -10.6625    938.7177    -31.3181         -10.6172    950.1183    -31.4288
          3     -13.2702    -20.5680    949.6433         -13.2215    -20.6689    960.8839
          (     944.6937     75.8384     -0.5663 ) (     956.0171     75.9044     -0.5621 )
   20     1     905.4010     -0.2245     -4.5700         916.7302     -0.1553     -4.5269
          2     -10.0955    893.1446     14.9274         -10.0502    904.5451     14.8167
          3      -3.6132     13.5939    918.2120          -3.5645     13.4929    929.4526
          (     905.5859     40.1245      0.1006 ) (     916.9093     39.8282      0.0996 )
   21     1     895.7017     -9.3487    -20.2992         907.0309     -9.2795    -20.2562
          2     -15.4104    919.2617     13.3965         -15.3651    930.6622     13.2859
          3     -43.3482     49.5066    878.4007         -43.2995     49.4057    889.6413
          (     897.7880    101.3263      0.1032 ) (     909.1115    101.1839      0.1004 )
   22     1     779.2266     33.0607    -19.7276         790.5558     33.1298    -19.6846
          2      55.0743    815.0679    -14.3380          55.1196    826.4684    -14.4486
          3       4.2040    -10.9048    742.3633           4.2527    -11.0058    753.6039
          (     778.8859    106.5911      0.8239 ) (     790.2093    106.8216      0.8224 )
   23     1     911.8990      3.8949     32.4789         923.2281      3.9641     32.5219
          2      -8.0132    905.5932    -30.0512          -7.9678    916.9937    -30.1619
          3       5.0568    -32.6759    895.1960           5.1056    -32.7769    906.4366
          (     904.2294     74.8052     -0.1626 ) (     915.5528     75.0333     -0.1654 )
   24     1     885.9736     -4.9657      4.6034         897.3027     -4.8965      4.6464
          2      15.2462    908.6730     -3.2137          15.2915    920.0736     -3.3244
          3     -26.6003     -7.7125    938.6417         -26.5516     -7.8135    949.8823
          (     911.0961     58.9343      0.1534 ) (     922.4195     58.8774      0.1515 )
   25     1     832.8426    -15.0106     13.2694         844.1718    -14.9414     13.3124
          2      12.9873    813.8306      5.8753          13.0326    825.2311      5.7647
          3     -19.1610     -1.8247    868.2128         -19.1123     -1.9257    879.4534
          (     838.2953     54.8248      0.3097 ) (     849.6188     54.6380      0.3102 )
   26     1     883.2630     -2.9153     14.3642         894.5922     -2.8461     14.4072
          2       5.6115    818.4391     -5.4618           5.6568    829.8396     -5.5725
          3      32.0371      0.5641    837.7207          32.0858      0.4631    848.9614
          (     846.4743     75.3140      0.7067 ) (     857.7977     75.3367      0.7076 )
   27     1     890.3167     31.4808    -37.3101         901.6458     31.5500    -37.2671
          2       9.2267    841.7199    -21.0426           9.2720    853.1205    -21.1533
          3     -34.2426      9.6141    961.5764         -34.1939      9.5131    972.8170
          (     897.8710    143.8366      0.3309 ) (     909.1944    143.7181      0.3305 )
   28     1    1177.9336    -10.0587      1.7559        1189.2628     -9.9895      1.7989
          2      -2.4563   1173.8798      4.0925          -2.4109   1185.2804      3.9818
          3      -3.8145      5.7044   1176.0290          -3.7658      5.6034   1187.2696
          (    1175.9475     16.5277      0.0375 ) (    1187.2709     16.2858      0.0408 )
   29     1    1171.9129      6.4962      6.4742        1183.2421      6.5654      6.5172
          2       7.9615   1175.6293     -0.8220           8.0068   1187.0298     -0.9327
          3       2.4818      1.8439   1158.3822           2.5305      1.7429   1169.6228
          (    1168.6415     24.8006      0.1528 ) (    1179.9649     25.0118      0.1470 )
   30     1    1172.8580     -6.9474     -7.4790        1184.1872     -6.8782     -7.4360
          2      -4.2985   1168.8031     -6.8972          -4.2531   1180.2037     -7.0079
          3      -7.2971     -4.3438   1156.3249          -7.2484     -4.4447   1167.5655
          (    1165.9954     26.7931     -0.4584 ) (    1177.3188     26.8032     -0.4728 )
   31     1    1191.7469    -18.1072      3.8205        1203.0760    -18.0380      3.8635
          2     -15.6599   1191.2914      9.2800         -15.6146   1202.6920      9.1693
          3      -0.8754      7.6675   1194.3524          -0.8267      7.5665   1205.5930
          (    1192.4636     37.7834     -0.2021 ) (    1203.7870     37.5862     -0.2009 )
   32     1    1167.3783      0.8816     -4.6223        1178.7075      0.9508     -4.5793
          2       2.7722   1170.7254     -2.3282           2.8176   1182.1259     -2.4389
          3      -5.5801     -1.2294   1168.0039          -5.5313     -1.3304   1179.2445
          (    1168.7025     11.9362     -0.0783 ) (    1180.0260     11.9999     -0.0566 )
   33     1    3114.8326    -20.9322    -38.1792        3126.1617    -20.8630    -38.1362
          2     -19.2868   3118.9060      2.4908         -19.2414   3130.3065      2.3801
          3     -34.2642      4.0627   3072.3697         -34.2155      3.9617   3083.6103
          (    3102.0361     97.4140     -0.1550 ) (    3113.3595     97.3425     -0.1592 )
   34     1    3091.0546     -9.4843    -14.5929        3102.3838     -9.4151    -14.5499
          2     -16.0861   3105.6062    -18.5945         -16.0408   3117.0068    -18.7052
          3      -0.0152    -34.6157   3012.0375           0.0335    -34.7167   3023.2781
          (    3069.5661    113.2753     -0.4854 ) (    3080.8895    113.4512     -0.4858 )
   35     1    3112.4428     -9.5196     -2.7641        3123.7720     -9.4504     -2.7211
          2     -13.5324   3073.7841     16.2469         -13.4870   3085.1846     16.1362
          3      -1.2040      6.4260   3157.3364          -1.1553      6.3251   3168.5770
          (    3114.5211     89.7454     -0.0185 ) (    3125.8445     89.5094     -0.0185 )
   36     1    3132.8153      7.1464     -0.5538        3144.1445      7.2156     -0.5107
          2       4.8274   3093.7298    -10.1081           4.8727   3105.1303    -10.2188
          3      -2.8460    -13.1685   3186.5735          -2.7973    -13.2695   3197.8141
          (    3137.7062     96.6204      0.1304 ) (    3149.0297     96.5316      0.1298 )
   37     1    3091.7604     19.5142    -17.4154        3103.0895     19.5834    -17.3724
          2       5.1649   3169.1855     10.0174           5.2103   3180.5861      9.9067
          3     -11.2633      1.6912   3136.8995         -11.2146      1.5902   3148.1401
          (    3132.6151     86.0897     -0.2894 ) (    3143.9386     86.1398     -0.2863 )
   38     1    3138.4836     -3.8740    -38.5716        3149.8127     -3.8048    -38.5286
          2     -19.0393   3144.0431    -12.1428         -18.9939   3155.4436    -12.2534
          3     -38.4518      1.9157   3190.5677         -38.4031      1.8148   3201.8083
          (    3157.6981     98.0380      0.2638 ) (    3169.0215     97.9011      0.2620 )
   39     1    5445.4056    -52.3964     23.3793        5456.7347    -52.3272     23.4224
          2     -47.1134   5458.5864      8.6530         -47.0680   5469.9869      8.5424
          3      16.9073      3.6155   5514.9358          16.9560      3.5145   5526.1764
          (    5472.9759    123.2054     -0.6211 ) (    5484.2993    123.1049     -0.6192 )
   40     1    5584.4355    -16.6202     -4.8699        5595.7647    -16.5510     -4.8269
          2     -14.9377   5468.8474     33.0341         -14.8923   5480.2480     32.9234
          3      16.2860     40.2173   5595.2821          16.3347     40.1163   5606.5227
          (    5549.5217    148.4185     -0.7478 ) (    5560.8451    148.1754     -0.7488 )
   41     1    5446.2509     33.9876    -34.8800        5457.5800     34.0568    -34.8370
          2     -11.6937   5516.6116      1.6905         -11.6484   5528.0121      1.5798
          3     -34.0853     10.9201   5572.9376         -34.0366     10.8191   5584.1782
          (    5511.9334    146.3044     -0.1310 ) (    5523.2568    146.1787     -0.1331 )
   42     1    5415.4376    -61.6609    -15.9224        5426.7667    -61.5917    -15.8794
          2     -54.9962   5457.6055     24.5846         -54.9509   5469.0061     24.4739
          3     -35.7351     18.9122   5488.3571         -35.6864     18.8113   5499.5978
          (    5453.8001    152.8997     -0.1395 ) (    5465.1235    152.6746     -0.1412 )
   43     1    5432.3002    -14.4386    -22.3312        5443.6293    -14.3694    -22.2882
          2      -0.8830   5404.1098    -35.7514          -0.8376   5415.5103    -35.8621
          3     -22.6151    -27.0529   5365.1593         -22.5664    -27.1539   5376.3999
          (    5400.5231     97.6253     -0.6184 ) (    5411.8465     97.7029     -0.6213 )
   44     1    7129.2908    272.9540  -1968.3747        7140.6200    273.0232  -1968.3317
          2     301.7227   6129.5607   -462.6764         301.7680   6140.9612   -462.7871
          3   -1957.3055   -416.5954   7998.0600       -1957.2568   -416.6964   8009.3006
          (    7085.6371   4103.3543      0.7520 ) (    7096.9606   4103.2884      0.7520 )
   45     1    5672.1214    -73.1219    239.9943        5683.4506    -73.0527    240.0373
          2     -97.0729   5654.6349   -735.5869         -97.0275   5666.0354   -735.6976
          3     271.0186   -738.2019   9649.8661         271.0674   -738.3029   9661.1067
          (    6992.2075   4286.1656      0.9286 ) (    7003.5309   4286.0595      0.9287 )
   46     1    5882.3868    362.9810    115.6852        5893.7159    363.0502    115.7282
          2     320.4068   9736.5704    -12.0430         320.4521   9747.9709    -12.1537
          3     127.6148      7.8189   5880.1012         127.6635      7.7180   5891.3418
          (    7166.3528   4022.6001      0.8785 ) (    7177.6762   4022.7793      0.8785 )
   47     1    7731.6488   1880.0230  -1028.5318        7742.9779   1880.0922  -1028.4888
          2    1867.1591   7535.7653  -1073.1372        1867.2045   7547.1659  -1073.2479
          3    -962.2215  -1018.8700   6165.6273        -962.1728  -1018.9710   6176.8679
          (    7144.3471   4446.3093      0.9155 ) (    7155.6706   4446.5511      0.9154 )
   48     1    6682.3203   -151.8359   1573.1683        6693.6495   -151.7667   1573.2113
          2    -264.0043   5043.3455   -158.9510        -263.9590   5054.7460   -159.0617
          3    1598.7526   -154.6875   8874.3831        1598.8013   -154.7884   8885.6237
          (    6866.6830   4701.3859      0.6390 ) (    6878.0064   4701.2721      0.6390 )
   49     1    8358.5469    991.2055   1206.4331        8369.8761    991.2747   1206.4761
          2    1032.3204   5953.7011    624.5280        1032.3657   5965.1016    624.4173
          3    1147.1271    518.2963   5882.1572        1147.1758    518.1954   5893.3978
          (    6731.4684   3915.2152      0.8345 ) (    6742.7918   3915.2048      0.8346 )
   50     1    9120.3835   -156.3869     91.3699        9131.7126   -156.3177     91.4129
          2    -114.9635   9212.0801   -418.9521        -114.9182   9223.4806   -419.0628
          3      65.6755   -403.0355   9597.6686          65.7242   -403.1365   9608.9092
          (    9310.0440    962.8290      0.5788 ) (    9321.3675    962.8840      0.5790 )
   51     1    8815.5645    -70.1975    -14.2691        8826.8936    -70.1283    -14.2261
          2     -93.2280   9055.6038      0.8578         -93.1827   9067.0044      0.7471
          3     -23.7328    -66.0816   8660.2086         -23.6841    -66.1826   8671.4492
          (    8843.7923    429.2707      0.3342 ) (    8855.1157    429.4078      0.3339 )
   52     1    9234.4823    126.5083    -24.3447        9245.8115    126.5775    -24.3017
          2     149.2052   9555.4711    -75.2536         149.2505   9566.8716    -75.3643
          3       0.0566    -95.6191   9380.1358           0.1053    -95.7201   9391.3764
          (    9390.0297    453.0190      0.2390 ) (    9401.3532    453.1966      0.2395 )
   53     1    9710.1729   -155.2625    -24.3457        9721.5021   -155.1933    -24.3027
          2    -197.6241   9228.1566    -69.5586        -197.5787   9239.5572    -69.6693
          3     -21.4280    -36.3988   9245.0060         -21.3793    -36.4997   9256.2466
          (    9394.4452    628.6758      0.5643 ) (    9405.7686    628.6638      0.5642 )
   54     1    9158.0615     94.1971    -26.2783        9169.3907     94.2663    -26.2353
          2     126.0157   9529.9998    178.7506         126.0611   9541.4003    178.6399
          3     -39.7172    186.4242   9159.5055         -39.6685    186.3232   9170.7462
          (    9282.5223    586.2440      0.4787 ) (    9293.8457    586.2153      0.4791 )
```

The susceptibility's mean is -953.2. For a cell of 1552.4 Å³ that is -1.020×10⁻⁶ by volume, so the sample's own field adds −(8π/3) × (-1.020) = 8.54 ppm. Atom 1's tensor without that term has the diagonal 161.13, 169.02, 172.13, whose mean is 167.42. With the term, and averaged over like atoms, F1 has 175.97 ppm. Like atoms differ by at most 0.00 ppm before they are averaged.

| Site | σ₁₁ | σ₂₂ | σ₃₃ | Isotropic |
| --- | --- | --- | --- | --- |
| F1 | 148.8 | 168.1 | 210.9 | 176.0 |
| F2 | 91.6 | 143.6 | 269.6 | 168.3 |
| F3 | 107.7 | 145.7 | 209.2 | 154.2 |
| F4 | 162.4 | 196.3 | 236.1 | 198.3 |
| F5 | 124.6 | 198.5 | 220.9 | 181.3 |
| F6 | 170.9 | 241.0 | 264.5 | 225.5 |
| F7 | 118.1 | 152.9 | 210.7 | 160.6 |
| F8 | 189.7 | 226.1 | 264.3 | 226.7 |
| F9 | 97.9 | 205.3 | 268.7 | 190.7 |
| Cl1 | 782.3 | 830.7 | 851.6 | 821.5 |
| Cl2 | 880.6 | 914.6 | 949.7 | 915.0 |
| Cl3 | 746.5 | 791.9 | 879.9 | 806.1 |
| Cl4 | 825.3 | 876.7 | 937.7 | 879.9 |
| Cl5 | 861.5 | 932.0 | 958.0 | 917.2 |
| Cl6 | 844.0 | 867.3 | 888.2 | 866.5 |
| Cl7 | 907.1 | 925.4 | 939.7 | 924.1 |
| Cl8 | 726.7 | 765.8 | 812.0 | 768.2 |
| Cl9 | 888.4 | 916.5 | 936.0 | 913.6 |
| Cl10 | 908.1 | 967.5 | 984.1 | 953.2 |
| Cl11 | 894.9 | 912.8 | 934.7 | 914.1 |
| Cl12 | 857.4 | 902.9 | 958.6 | 906.3 |
| Cl13 | 748.6 | 758.2 | 855.5 | 787.4 |
| Cl14 | 873.2 | 916.9 | 948.2 | 912.8 |
| Cl15 | 891.7 | 916.7 | 950.6 | 919.6 |
| Cl16 | 822.3 | 841.2 | 877.0 | 846.8 |
| Cl17 | 826.2 | 837.2 | 901.6 | 855.0 |
| Cl18 | 842.5 | 890.6 | 986.2 | 906.4 |
| K1 | 1176.5 | 1184.3 | 1192.8 | 1184.5 |
| K2 | 1165.3 | 1176.0 | 1190.3 | 1177.2 |
| K3 | 1159.0 | 1178.8 | 1185.8 | 1174.5 |
| K4 | 1180.9 | 1203.5 | 1218.6 | 1201.0 |
| K5 | 1171.1 | 1177.5 | 1183.1 | 1177.2 |
| Rb1 | 3059.3 | 3115.7 | 3156.7 | 3110.6 |
| Rb2 | 3012.2 | 3096.5 | 3125.7 | 3078.1 |
| Rb3 | 3078.0 | 3123.6 | 3167.5 | 3123.1 |
| Rb4 | 3100.1 | 3142.1 | 3196.6 | 3146.2 |
| Rb5 | 3094.0 | 3149.4 | 3180.1 | 3141.2 |
| Rb6 | 3121.6 | 3157.7 | 3219.5 | 3166.2 |
| Cs1 | 5407.3 | 5506.9 | 5530.4 | 5481.5 |
| Cs2 | 5465.5 | 5595.1 | 5613.6 | 5558.1 |
| Cs3 | 5444.2 | 5527.0 | 5590.3 | 5520.5 |
| Cs4 | 5382.4 | 5469.5 | 5535.1 | 5462.3 |
| Cs5 | 5350.1 | 5429.3 | 5447.8 | 5409.1 |
| Au1 | 5556.8 | 6065.7 | 9660.1 | 7094.2 |
| Au2 | 5521.1 | 5674.0 | 9807.2 | 7000.7 |
| Au3 | 5752.5 | 5996.9 | 9775.3 | 7174.9 |
| Au4 | 5608.0 | 5796.1 | 10054.6 | 7152.9 |
| Au5 | 5025.3 | 5873.8 | 9726.6 | 6875.2 |
| Au6 | 5327.0 | 5650.8 | 9242.2 | 6740.0 |
| Tl1 | 8930.0 | 9132.8 | 9893.0 | 9318.6 |
| Tl2 | 8661.5 | 8804.5 | 9091.0 | 8852.3 |
| Tl3 | 9190.1 | 9362.4 | 9643.3 | 9398.6 |
| Tl4 | 9147.7 | 9284.8 | 9776.5 | 9403.0 |
| Tl5 | 9044.8 | 9197.5 | 9631.0 | 9291.1 |

| Site | Atoms | Isotropic shielding (ppm) | Span (ppm) | Skew |
| --- | --- | --- | --- | --- |
| F1 | 1 | 183.1 ± 7.1 | 58.6 ± 3.5 | +0.50 |
| F2 | 1 | 173.7 ± 5.4 | 175.0 ± 3.0 | +0.50 |
| F3 | 1 | 156.5 ± 2.3 | 97.3 ± 4.2 | +0.41 |
| F4 | 1 | 200.0 ± 1.7 | 63.7 ± 10.0 | +0.00 |
| F5 | 1 | 180.2 ± 1.1 | 99.3 ± 3.0 | -0.42 |
| F6 | 1 | 224.2 ± 1.3 | 82.4 ± 11.2 | -0.11 |
| F7 | 1 | 170.0 ± 9.4 | 78.4 ± 14.2 | +0.46 |
| F8 | 1 | 236.8 ± 10.1 | 52.8 ± 21.9 | +0.14 |
| F9 | 1 | 190.6 ± <0.1 | 153.7 ± 17.1 | -0.07 |
| Cl1 | 1 | 820.9 ± 0.6 | 46.8 ± 22.5 | +0.06 |
| Cl2 | 1 | 897.9 ± 17.1 | 80.3 ± 11.1 | +0.13 |
| Cl3 | 1 | 788.9 ± 17.2 | 114.9 ± 18.4 | +0.36 |
| Cl4 | 1 | 912.1 ± 32.2 | 83.6 ± 28.8 | -0.43 |
| Cl5 | 1 | 909.0 ± 8.2 | 79.3 ± 17.2 | -0.35 |
| Cl6 | 1 | 882.1 ± 15.6 | 59.9 ± 15.6 | +0.31 |
| Cl7 | 1 | 916.9 ± 7.2 | 69.5 ± 36.9 | -0.52 |
| Cl8 | 1 | 781.8 ± 13.6 | 78.8 ± 6.5 | -0.17 |
| Cl9 | 1 | 922.6 ± 9.0 | 53.6 ± 6.0 | -0.27 |
| Cl10 | 1 | 949.9 ± 3.4 | 67.7 ± 8.2 | -0.83 |
| Cl11 | 1 | 909.5 ± 4.7 | 41.6 ± 1.8 | -0.27 |
| Cl12 | 1 | 899.2 ± 7.1 | 103.8 ± 2.6 | +0.38 |
| Cl13 | 1 | 786.0 ± 1.4 | 112.2 ± 5.3 | +0.59 |
| Cl14 | 1 | 923.5 ± 10.7 | 70.7 ± 4.4 | -0.09 |
| Cl15 | 1 | 927.2 ± 7.6 | 70.6 ± 11.8 | -0.35 |
| Cl16 | 1 | 825.0 ± 21.9 | 87.2 ± 32.6 | -0.23 |
| Cl17 | 1 | 858.0 ± 2.9 | 67.8 ± 7.5 | +0.53 |
| Cl18 | 1 | 903.4 ± 3.0 | 144.8 ± 1.1 | +0.16 |
| K1 | 1 | 1183.9 ± 0.5 | 14.0 ± 2.3 | -0.43 |
| K2 | 1 | 1176.0 ± 1.2 | 25.1 ± 0.1 | +0.06 |
| K3 | 1 | 1175.2 ± 0.7 | 26.9 ± 0.1 | -0.63 |
| K4 | 1 | 1196.7 ± 4.3 | 38.2 ± 0.6 | -0.06 |
| K5 | 1 | 1179.0 ± 1.8 | 17.6 ± 5.6 | -0.31 |
| Rb1 | 1 | 3116.4 ± 5.8 | 92.5 ± 4.9 | -0.17 |
| Rb2 | 1 | 3068.5 ± 9.6 | 77.7 ± 35.8 | -0.54 |
| Rb3 | 1 | 3125.2 ± 2.2 | 90.4 ± 0.9 | +0.07 |
| Rb4 | 1 | 3146.3 ± <0.1 | 97.6 ± 1.1 | -0.03 |
| Rb5 | 1 | 3141.5 ± 0.3 | 83.4 ± 2.8 | -0.38 |
| Rb6 | 1 | 3166.7 ± 0.5 | 93.4 ± 4.5 | +0.24 |
| Cs1 | 1 | 5473.4 ± 8.1 | 123.7 ± 0.6 | -0.31 |
| Cs2 | 1 | 5563.1 ± 5.1 | 160.9 ± 12.8 | -0.63 |
| Cs3 | 1 | 5518.3 ± 2.2 | 133.9 ± 12.3 | -0.16 |
| Cs4 | 1 | 5466.6 ± 4.3 | 157.4 ± 4.7 | -0.05 |
| Cs5 | 1 | 5456.2 ± 47.1 | 132.6 ± 34.8 | +0.09 |
| Au1 | 1 | 7082.0 ± 12.2 | 4108.6 ± 5.3 | +0.76 |
| Au2 | 1 | 7084.3 ± 83.5 | 4158.2 ± 127.8 | +0.95 |
| Au3 | 1 | 7208.4 ± 33.5 | 4077.7 ± 54.9 | +0.87 |
| Au4 | 1 | 7241.3 ± 88.4 | 4261.6 ± 185.0 | +0.96 |
| Au5 | 1 | 6964.0 ± 88.8 | 4486.6 ± 214.7 | +0.74 |
| Au6 | 1 | 6874.0 ± 134.0 | 3745.2 ± 169.9 | +0.82 |
| Tl1 | 1 | 9322.6 ± 4.0 | 996.7 ± 33.8 | +0.59 |
| Tl2 | 1 | 8856.5 ± 4.2 | 414.0 ± 15.5 | +0.43 |
| Tl3 | 1 | 9391.5 ± 7.1 | 446.4 ± 6.8 | +0.30 |
| Tl4 | 1 | 9398.8 ± 4.1 | 606.1 ± 22.7 | +0.62 |
| Tl5 | 1 | 9290.0 ± 1.1 | 570.8 ± 15.4 | +0.48 |

### Cs3TlCl6, a competing phase

Within 0.02 Å its space group is Pbcm, and its cell of 80 atoms has these vectors in Å, which fix x, y and z: a₁ = (8.0700, 0.0000, 0.0000); a₂ = (0.0000, 12.7915, 0.0000); a₃ = (0.0000, 0.0000, 26.2244). Each atom's number in VASP's tables for this cell (a supercell has its own), its site and its fractional coordinates are:

```
  1 Cl1   0.60177 0.90099 0.75000
  2 Cl1   0.39823 0.09901 0.25000
  3 Cl1   0.39823 0.40099 0.75000
  4 Cl1   0.60177 0.59901 0.25000
  5 Cl2   0.45165 0.64076 0.67571
  6 Cl2   0.54835 0.35924 0.32429
  7 Cl2   0.54835 0.35924 0.17571
  8 Cl2   0.54835 0.14076 0.82429
  9 Cl2   0.45165 0.64076 0.82429
 10 Cl2   0.45165 0.85924 0.17571
 11 Cl2   0.45165 0.85924 0.32429
 12 Cl2   0.54835 0.14076 0.67571
 13 Cl3   0.12579 0.77161 0.75000
 14 Cl3   0.87421 0.22839 0.25000
 15 Cl3   0.87421 0.27161 0.75000
 16 Cl3   0.12579 0.72839 0.25000
 17 Cl4   0.22187 0.08771 0.55726
 18 Cl4   0.77813 0.91229 0.44274
 19 Cl4   0.77813 0.91229 0.05726
 20 Cl4   0.77813 0.58771 0.94274
 21 Cl4   0.22187 0.08771 0.94274
 22 Cl4   0.22187 0.41229 0.05726
 23 Cl4   0.22187 0.41229 0.44274
 24 Cl4   0.77813 0.58771 0.55726
 25 Cl5   0.54870 0.83617 0.55574
 26 Cl5   0.45130 0.16383 0.44426
 27 Cl5   0.45130 0.16383 0.05573
 28 Cl5   0.45130 0.33617 0.94426
 29 Cl5   0.54870 0.83617 0.94426
 30 Cl5   0.54870 0.66383 0.05573
 31 Cl5   0.54870 0.66383 0.44426
 32 Cl5   0.45130 0.33617 0.55574
 33 Cl6   0.01984 0.83414 0.55532
 34 Cl6   0.98016 0.16586 0.44468
 35 Cl6   0.98016 0.16586 0.05532
 36 Cl6   0.98016 0.33414 0.94468
 37 Cl6   0.01984 0.83414 0.94468
 38 Cl6   0.01984 0.66586 0.05532
 39 Cl6   0.01984 0.66586 0.44468
 40 Cl6   0.98016 0.33414 0.55532
 41 Cl7   0.05434 0.52744 0.67753
 42 Cl7   0.94566 0.47256 0.32247
 43 Cl7   0.94566 0.47256 0.17753
 44 Cl7   0.94566 0.02744 0.82247
 45 Cl7   0.05434 0.52744 0.82247
 46 Cl7   0.05434 0.97256 0.17753
 47 Cl7   0.05434 0.97256 0.32247
 48 Cl7   0.94566 0.02744 0.67753
 49 Cs1   0.31269 0.90924 0.65380
 50 Cs1   0.68731 0.09076 0.34620
 51 Cs1   0.68731 0.09076 0.15380
 52 Cs1   0.68731 0.40924 0.84620
 53 Cs1   0.31269 0.90924 0.84620
 54 Cs1   0.31269 0.59076 0.15380
 55 Cs1   0.31269 0.59076 0.34620
 56 Cs1   0.68731 0.40924 0.65380
 57 Cs2   0.18199 0.25961 0.66106
 58 Cs2   0.81801 0.74039 0.33894
 59 Cs2   0.81801 0.74039 0.16106
 60 Cs2   0.81801 0.75961 0.83894
 61 Cs2   0.18199 0.25961 0.83894
 62 Cs2   0.18199 0.24039 0.16106
 63 Cs2   0.18199 0.24039 0.33894
 64 Cs2   0.81801 0.75961 0.66106
 65 Cs3   0.25359 0.58607 0.55149
 66 Cs3   0.74641 0.41393 0.44851
 67 Cs3   0.74641 0.41393 0.05149
 68 Cs3   0.74641 0.08607 0.94851
 69 Cs3   0.25359 0.58607 0.94851
 70 Cs3   0.25359 0.91393 0.05149
 71 Cs3   0.25359 0.91393 0.44851
 72 Cs3   0.74641 0.08607 0.55149
 73 Tl1   0.78157 0.75000 0.50000
 74 Tl1   0.21843 0.25000 0.50000
 75 Tl1   0.21843 0.25000 0.00000
 76 Tl1   0.78157 0.75000 0.00000
 77 Tl2   0.25598 0.58436 0.75000
 78 Tl2   0.74402 0.41564 0.25000
 79 Tl2   0.74402 0.08436 0.75000
 80 Tl2   0.25598 0.91564 0.25000
```

| Site | Atoms in the cell | Neighbours (within 1.2 times either atom's nearest, as they are or scaled by covalent radii, with no atom but hydrogen between; a cation among anions lists only those) |
| --- | --- | --- |
| Cl1 | 4 | 1 Tl at 2.61 Å; 4 Cs at 3.43–3.44 Å |
| Cl2 | 8 | 1 Tl at 2.61 Å; 4 Cs at 3.35–3.70 Å |
| Cl3 | 4 | 1 Tl at 2.62 Å; 4 Cs at 3.41–3.43 Å |
| Cl4 | 8 | 1 Tl at 2.56 Å; 4 Cs at 3.49–3.84 Å |
| Cl5 | 8 | 1 Tl at 2.62 Å; 5 Cs at 3.33–3.99 Å |
| Cl6 | 8 | 1 Tl at 2.64 Å; 5 Cs at 3.35–3.91 Å |
| Cl7 | 8 | 1 Tl at 2.61 Å; 4 Cs at 3.38–3.75 Å |
| Cs1 | 8 | 8 Cl at 3.33–3.66 Å |
| Cs2 | 8 | 8 Cl at 3.35–3.65 Å |
| Cs3 | 8 | 10 Cl at 3.53–3.99 Å |
| Tl1 | 4 | 6 Cl at 2.56–2.64 Å |
| Tl2 | 4 | 6 Cl at 2.61–2.62 Å |

The main mesh makes the crystal repeat after at least 8.1 Å, with 1 k-points. On it r²SCAN-L's least direct gap is 2.96 eV. The ground state ran out of cycles before it met its tolerance, and is used because its last five changed the energy by at most 0.54 μeV per atom. VASP's susceptibility, in 10⁻⁶ cm³ per mole of cells, and its tensors, in ppm, are:

```
Approximate magnetic susceptibility, vGv (10^-6 cm^3/mole)
     1      -1626.442840          0.000000          0.000000
     2          0.000000      -1541.504706          0.000000
     3          0.000000          0.000000      -1686.389308

CSA tensor (J. Mason, Solid State Nucl. Magn. Reson. 2, 285 (1993))
  for chemical shielding  (including the isotropic core contribution)
  BDIR labels direction of applied magnetic field (i.e. B0)
  For BDIR==1, B0 along x-axis, etc.
  Induced field listed along cartesian directions for each BDIR
 ------------------------------------------------------------------------------------------
                 EXCLUDING G=0 CONTRIBUTION              INCLUDING G=0 CONTRIBUTION
 ------------------------------------------------------------------------------------------
  ion  BDIR            X           Y           Z                X           Y           Z
          (   iso_shield        span        skew ) (   iso_shield        span        skew )
 ------------------------------------------------------------------------------------------
    1     1     393.5423    220.4157      0.0000         404.8757    220.4157      0.0000
          2     -43.2324    850.3146      0.0000         -43.2324    861.1946      0.0000
          3       0.0000     -0.0000    498.8900           0.0000     -0.0000    510.5684
          (     580.9157    489.9335      0.5023 ) (     592.2129    489.5108      0.5004 )
    2     1     393.5423    220.4157      0.0000         404.8757    220.4157      0.0000
          2     -43.2324    850.3146      0.0000         -43.2324    861.1946      0.0000
          3       0.0000     -0.0000    498.8900           0.0000     -0.0000    510.5684
          (     580.9157    489.9335      0.5023 ) (     592.2129    489.5108      0.5004 )
    3     1     393.5423   -220.4157      0.0000         404.8757   -220.4157      0.0000
          2      43.2324    850.3146     -0.0000          43.2324    861.1946     -0.0000
          3       0.0000      0.0000    498.8900           0.0000      0.0000    510.5684
          (     580.9157    489.9335      0.5023 ) (     592.2129    489.5108      0.5004 )
    4     1     393.5423   -220.4157     -0.0000         404.8757   -220.4157     -0.0000
          2      43.2324    850.3146     -0.0000          43.2324    861.1946     -0.0000
          3       0.0000      0.0000    498.8900           0.0000      0.0000    510.5684
          (     580.9157    489.9335      0.5023 ) (     592.2129    489.5108      0.5004 )
    5     1     553.8580    107.1717   -236.7274         565.1913    107.1717   -236.7274
          2     132.4536    439.4772    -62.3019         132.4536    450.3571    -62.3019
          3    -261.7029   -124.3635    700.4240        -261.7029   -124.3635    712.1023
          (     564.5864    590.3086      0.7227 ) (     575.8836    590.5580      0.7231 )
    6     1     553.8580    107.1717   -236.7274         565.1913    107.1717   -236.7274
          2     132.4536    439.4772    -62.3019         132.4536    450.3571    -62.3019
          3    -261.7029   -124.3635    700.4240        -261.7029   -124.3635    712.1023
          (     564.5864    590.3086      0.7227 ) (     575.8836    590.5580      0.7231 )
    7     1     553.8580    107.1717    236.7274         565.1913    107.1717    236.7274
          2     132.4536    439.4772     62.3019         132.4536    450.3571     62.3019
          3     261.7029    124.3635    700.4240         261.7029    124.3635    712.1023
          (     564.5864    590.3086      0.7227 ) (     575.8836    590.5580      0.7231 )
    8     1     553.8580   -107.1717   -236.7274         565.1913   -107.1717   -236.7274
          2    -132.4536    439.4772     62.3019        -132.4536    450.3571     62.3019
          3    -261.7029    124.3635    700.4240        -261.7029    124.3635    712.1023
          (     564.5864    590.3086      0.7227 ) (     575.8836    590.5580      0.7231 )
    9     1     553.8580    107.1717    236.7274         565.1913    107.1717    236.7274
          2     132.4536    439.4772     62.3019         132.4536    450.3571     62.3019
          3     261.7029    124.3635    700.4240         261.7029    124.3635    712.1023
          (     564.5864    590.3086      0.7227 ) (     575.8836    590.5580      0.7231 )
   10     1     553.8580   -107.1717   -236.7274         565.1913   -107.1717   -236.7274
          2    -132.4536    439.4772     62.3019        -132.4536    450.3571     62.3019
          3    -261.7029    124.3635    700.4240        -261.7029    124.3635    712.1023
          (     564.5864    590.3086      0.7227 ) (     575.8836    590.5580      0.7231 )
   11     1     553.8580   -107.1717    236.7274         565.1913   -107.1717    236.7274
          2    -132.4536    439.4772    -62.3019        -132.4536    450.3571    -62.3019
          3     261.7029   -124.3635    700.4240         261.7029   -124.3635    712.1023
          (     564.5864    590.3086      0.7227 ) (     575.8836    590.5580      0.7231 )
   12     1     553.8580   -107.1717    236.7274         565.1913   -107.1717    236.7274
          2    -132.4536    439.4772    -62.3019        -132.4536    450.3571    -62.3019
          3     261.7029   -124.3635    700.4240         261.7029   -124.3635    712.1023
          (     564.5864    590.3086      0.7227 ) (     575.8836    590.5580      0.7231 )
   13     1     383.2119   -218.7620      0.0000         394.5453   -218.7620      0.0000
          2      77.4629    861.3558      0.0000          77.4629    872.2358      0.0000
          3       0.0000      0.0000    557.4906           0.0000      0.0000    569.1690
          (     600.6861    498.5850      0.2599 ) (     611.9834    498.1503      0.2578 )
   14     1     383.2119   -218.7620      0.0000         394.5453   -218.7620      0.0000
          2      77.4629    861.3558      0.0000          77.4629    872.2358      0.0000
          3       0.0000      0.0000    557.4906           0.0000      0.0000    569.1690
          (     600.6861    498.5850      0.2599 ) (     611.9834    498.1503      0.2578 )
   15     1     383.2119    218.7620      0.0000         394.5453    218.7620      0.0000
          2     -77.4629    861.3558      0.0000         -77.4629    872.2358      0.0000
          3       0.0000     -0.0000    557.4906           0.0000     -0.0000    569.1690
          (     600.6861    498.5850      0.2599 ) (     611.9834    498.1503      0.2578 )
   16     1     383.2119    218.7620      0.0000         394.5453    218.7620      0.0000
          2     -77.4629    861.3558      0.0000         -77.4629    872.2358      0.0000
          3       0.0000     -0.0000    557.4906           0.0000     -0.0000    569.1690
          (     600.6861    498.5850      0.2599 ) (     611.9834    498.1503      0.2578 )
   17     1     371.4263    -12.8791    -16.3346         382.7597    -12.8791    -16.3346
          2     -12.5505    862.8079   -287.1680         -12.5505    873.6879   -287.1680
          3     -21.5306   -264.4568    694.0996         -21.5306   -264.4568    705.7779
          (     642.7779    699.6796      0.6368 ) (     654.0752    699.5067      0.6366 )
   18     1     371.4263    -12.8791    -16.3346         382.7597    -12.8791    -16.3346
          2     -12.5505    862.8079   -287.1680         -12.5505    873.6879   -287.1680
          3     -21.5306   -264.4568    694.0996         -21.5306   -264.4568    705.7779
          (     642.7779    699.6796      0.6368 ) (     654.0752    699.5067      0.6366 )
   19     1     371.4263    -12.8791     16.3346         382.7597    -12.8791     16.3346
          2     -12.5505    862.8079    287.1680         -12.5505    873.6879    287.1680
          3      21.5306    264.4568    694.0996          21.5306    264.4568    705.7779
          (     642.7779    699.6796      0.6368 ) (     654.0752    699.5067      0.6366 )
   20     1     371.4263     12.8791    -16.3346         382.7597     12.8791    -16.3346
          2      12.5505    862.8079    287.1680          12.5505    873.6879    287.1680
          3     -21.5306    264.4568    694.0996         -21.5306    264.4568    705.7779
          (     642.7779    699.6796      0.6368 ) (     654.0752    699.5067      0.6366 )
   21     1     371.4263    -12.8791     16.3346         382.7597    -12.8791     16.3346
          2     -12.5505    862.8079    287.1680         -12.5505    873.6879    287.1680
          3      21.5306    264.4568    694.0996          21.5306    264.4568    705.7779
          (     642.7779    699.6796      0.6368 ) (     654.0752    699.5067      0.6366 )
   22     1     371.4263     12.8791    -16.3346         382.7597     12.8791    -16.3346
          2      12.5505    862.8079    287.1680          12.5505    873.6879    287.1680
          3     -21.5306    264.4568    694.0996         -21.5306    264.4568    705.7779
          (     642.7779    699.6796      0.6368 ) (     654.0752    699.5067      0.6366 )
   23     1     371.4263     12.8791     16.3346         382.7597     12.8791     16.3346
          2      12.5505    862.8079   -287.1680          12.5505    873.6879   -287.1680
          3      21.5306   -264.4568    694.0996          21.5306   -264.4568    705.7779
          (     642.7779    699.6796      0.6368 ) (     654.0752    699.5067      0.6366 )
   24     1     371.4263     12.8791     16.3346         382.7597     12.8791     16.3346
          2      12.5505    862.8079   -287.1680          12.5505    873.6879   -287.1680
          3      21.5306   -264.4568    694.0996          21.5306   -264.4568    705.7779
          (     642.7779    699.6796      0.6368 ) (     654.0752    699.5067      0.6366 )
   25     1     661.7464   -167.7016   -230.0657         673.0798   -167.7016   -230.0657
          2    -144.3974    629.4028     59.7850        -144.3974    640.2828     59.7850
          3    -187.8798     74.1868    711.8723        -187.8798     74.1868    723.5507
          (     667.6738    530.2587      0.4101 ) (     678.9711    530.3364      0.4107 )
   26     1     661.7464   -167.7016   -230.0657         673.0798   -167.7016   -230.0657
          2    -144.3974    629.4028     59.7850        -144.3974    640.2828     59.7850
          3    -187.8798     74.1868    711.8723        -187.8798     74.1868    723.5507
          (     667.6738    530.2587      0.4101 ) (     678.9711    530.3364      0.4107 )
   27     1     661.7464   -167.7016    230.0657         673.0798   -167.7016    230.0657
          2    -144.3974    629.4028    -59.7850        -144.3974    640.2828    -59.7850
          3     187.8798    -74.1868    711.8723         187.8798    -74.1868    723.5507
          (     667.6738    530.2587      0.4101 ) (     678.9711    530.3364      0.4107 )
   28     1     661.7464    167.7016   -230.0657         673.0798    167.7016   -230.0657
          2     144.3974    629.4028    -59.7850         144.3974    640.2828    -59.7850
          3    -187.8798    -74.1868    711.8723        -187.8798    -74.1868    723.5507
          (     667.6738    530.2587      0.4101 ) (     678.9711    530.3364      0.4107 )
   29     1     661.7464   -167.7016    230.0657         673.0798   -167.7016    230.0657
          2    -144.3974    629.4028    -59.7850        -144.3974    640.2828    -59.7850
          3     187.8798    -74.1868    711.8723         187.8798    -74.1868    723.5507
          (     667.6738    530.2587      0.4101 ) (     678.9711    530.3364      0.4107 )
   30     1     661.7464    167.7016   -230.0657         673.0798    167.7016   -230.0657
          2     144.3974    629.4028    -59.7850         144.3974    640.2828    -59.7850
          3    -187.8798    -74.1868    711.8723        -187.8798    -74.1868    723.5507
          (     667.6738    530.2587      0.4101 ) (     678.9711    530.3364      0.4107 )
   31     1     661.7464    167.7016    230.0657         673.0798    167.7016    230.0657
          2     144.3974    629.4028     59.7850         144.3974    640.2828     59.7850
          3     187.8798     74.1868    711.8723         187.8798     74.1868    723.5507
          (     667.6738    530.2587      0.4101 ) (     678.9711    530.3364      0.4107 )
   32     1     661.7464    167.7016    230.0657         673.0798    167.7016    230.0657
          2     144.3974    629.4028     59.7850         144.3974    640.2828     59.7850
          3     187.8798     74.1868    711.8723         187.8798     74.1868    723.5507
          (     667.6738    530.2587      0.4101 ) (     678.9711    530.3364      0.4107 )
   33     1     675.2524    138.4352    189.1538         686.5857    138.4352    189.1538
          2     138.4703    586.8945     54.9944         138.4703    597.7744     54.9944
          3     189.3517     55.8242    638.2857         189.3517     55.8242    649.9641
          (     633.4775    469.3342      0.5196 ) (     644.7748    469.3696      0.5204 )
   34     1     675.2524    138.4352    189.1538         686.5857    138.4352    189.1538
          2     138.4703    586.8945     54.9944         138.4703    597.7744     54.9944
          3     189.3517     55.8242    638.2857         189.3517     55.8242    649.9641
          (     633.4775    469.3342      0.5196 ) (     644.7748    469.3696      0.5204 )
   35     1     675.2524    138.4352   -189.1538         686.5857    138.4352   -189.1538
          2     138.4703    586.8945    -54.9944         138.4703    597.7744    -54.9944
          3    -189.3517    -55.8242    638.2857        -189.3517    -55.8242    649.9641
          (     633.4775    469.3342      0.5196 ) (     644.7748    469.3696      0.5204 )
   36     1     675.2524   -138.4352    189.1538         686.5857   -138.4352    189.1538
          2    -138.4703    586.8945    -54.9944        -138.4703    597.7744    -54.9944
          3     189.3517    -55.8242    638.2857         189.3517    -55.8242    649.9641
          (     633.4775    469.3342      0.5196 ) (     644.7748    469.3696      0.5204 )
   37     1     675.2524    138.4352   -189.1538         686.5857    138.4352   -189.1538
          2     138.4703    586.8945    -54.9944         138.4703    597.7744    -54.9944
          3    -189.3517    -55.8242    638.2857        -189.3517    -55.8242    649.9641
          (     633.4775    469.3342      0.5196 ) (     644.7748    469.3696      0.5204 )
   38     1     675.2524   -138.4352    189.1538         686.5857   -138.4352    189.1538
          2    -138.4703    586.8945    -54.9944        -138.4703    597.7744    -54.9944
          3     189.3517    -55.8242    638.2857         189.3517    -55.8242    649.9641
          (     633.4775    469.3342      0.5196 ) (     644.7748    469.3696      0.5204 )
   39     1     675.2524   -138.4352   -189.1538         686.5857   -138.4352   -189.1538
          2    -138.4703    586.8945     54.9944        -138.4703    597.7744     54.9944
          3    -189.3517     55.8242    638.2857        -189.3517     55.8242    649.9641
          (     633.4775    469.3342      0.5196 ) (     644.7748    469.3696      0.5204 )
   40     1     675.2524   -138.4352   -189.1538         686.5857   -138.4352   -189.1538
          2    -138.4703    586.8945     54.9944        -138.4703    597.7744     54.9944
          3    -189.3517     55.8242    638.2857        -189.3517     55.8242    649.9641
          (     633.4775    469.3342      0.5196 ) (     644.7748    469.3696      0.5204 )
   41     1     572.9368    122.1851    231.6977         584.2702    122.1851    231.6977
          2     136.9643    417.5301     66.9258         136.9643    428.4101     66.9258
          3     261.4284    110.0993    714.6076         261.4284    110.0993    726.2860
          (     568.3582    610.2646      0.6810 ) (     579.6554    610.6429      0.6806 )
   42     1     572.9368    122.1851    231.6977         584.2702    122.1851    231.6977
          2     136.9643    417.5301     66.9258         136.9643    428.4101     66.9258
          3     261.4284    110.0993    714.6076         261.4284    110.0993    726.2860
          (     568.3582    610.2646      0.6810 ) (     579.6554    610.6429      0.6806 )
   43     1     572.9368    122.1851   -231.6977         584.2702    122.1851   -231.6977
          2     136.9643    417.5301    -66.9258         136.9643    428.4101    -66.9258
          3    -261.4284   -110.0993    714.6076        -261.4284   -110.0993    726.2860
          (     568.3582    610.2646      0.6810 ) (     579.6554    610.6429      0.6806 )
   44     1     572.9368   -122.1851    231.6977         584.2702   -122.1851    231.6977
          2    -136.9643    417.5301    -66.9258        -136.9643    428.4101    -66.9258
          3     261.4284   -110.0993    714.6076         261.4284   -110.0993    726.2860
          (     568.3582    610.2646      0.6810 ) (     579.6554    610.6429      0.6806 )
   45     1     572.9368    122.1851   -231.6977         584.2702    122.1851   -231.6977
          2     136.9643    417.5301    -66.9258         136.9643    428.4101    -66.9258
          3    -261.4284   -110.0993    714.6076        -261.4284   -110.0993    726.2860
          (     568.3582    610.2646      0.6810 ) (     579.6554    610.6429      0.6806 )
   46     1     572.9368   -122.1851    231.6977         584.2702   -122.1851    231.6977
          2    -136.9643    417.5301    -66.9258        -136.9643    428.4101    -66.9258
          3     261.4284   -110.0993    714.6076         261.4284   -110.0993    726.2860
          (     568.3582    610.2646      0.6810 ) (     579.6554    610.6429      0.6806 )
   47     1     572.9368   -122.1851   -231.6977         584.2702   -122.1851   -231.6977
          2    -136.9643    417.5301     66.9258        -136.9643    428.4101     66.9258
          3    -261.4284    110.0993    714.6076        -261.4284    110.0993    726.2860
          (     568.3582    610.2646      0.6810 ) (     579.6554    610.6429      0.6806 )
   48     1     572.9368   -122.1851   -231.6977         584.2702   -122.1851   -231.6977
          2    -136.9643    417.5301     66.9258        -136.9643    428.4101     66.9258
          3    -261.4284    110.0993    714.6076        -261.4284    110.0993    726.2860
          (     568.3582    610.2646      0.6810 ) (     579.6554    610.6429      0.6806 )
   49     1    5491.4852    -58.0464    -38.7346        5502.8186    -58.0464    -38.7346
          2     -24.7274   6000.9340   -223.3429         -24.7274   6011.8140   -223.3429
          3      13.9124   -259.7445   5772.0630          13.9124   -259.7445   5783.7413
          (    5754.8274    672.4862      0.5703 ) (    5766.1246    672.2608      0.5698 )
   50     1    5491.4852    -58.0464    -38.7346        5502.8186    -58.0464    -38.7346
          2     -24.7274   6000.9340   -223.3429         -24.7274   6011.8140   -223.3429
          3      13.9124   -259.7445   5772.0630          13.9124   -259.7445   5783.7413
          (    5754.8274    672.4862      0.5703 ) (    5766.1246    672.2608      0.5698 )
   51     1    5491.4852    -58.0464     38.7346        5502.8186    -58.0464     38.7346
          2     -24.7274   6000.9340    223.3429         -24.7274   6011.8140    223.3429
          3     -13.9124    259.7445   5772.0630         -13.9124    259.7445   5783.7413
          (    5754.8274    672.4862      0.5703 ) (    5766.1246    672.2608      0.5698 )
   52     1    5491.4852     58.0464    -38.7346        5502.8186     58.0464    -38.7346
          2      24.7274   6000.9340    223.3429          24.7274   6011.8140    223.3429
          3      13.9124    259.7445   5772.0630          13.9124    259.7445   5783.7413
          (    5754.8274    672.4862      0.5703 ) (    5766.1246    672.2608      0.5698 )
   53     1    5491.4852    -58.0464     38.7346        5502.8186    -58.0464     38.7346
          2     -24.7274   6000.9340    223.3429         -24.7274   6011.8140    223.3429
          3     -13.9124    259.7445   5772.0630         -13.9124    259.7445   5783.7413
          (    5754.8274    672.4862      0.5703 ) (    5766.1246    672.2608      0.5698 )
   54     1    5491.4852     58.0464    -38.7346        5502.8186     58.0464    -38.7346
          2      24.7274   6000.9340    223.3429          24.7274   6011.8140    223.3429
          3      13.9124    259.7445   5772.0630          13.9124    259.7445   5783.7413
          (    5754.8274    672.4862      0.5703 ) (    5766.1246    672.2608      0.5698 )
   55     1    5491.4852     58.0464     38.7346        5502.8186     58.0464     38.7346
          2      24.7274   6000.9340   -223.3429          24.7274   6011.8140   -223.3429
          3     -13.9124   -259.7445   5772.0630         -13.9124   -259.7445   5783.7413
          (    5754.8274    672.4862      0.5703 ) (    5766.1246    672.2608      0.5698 )
   56     1    5491.4852     58.0464     38.7346        5502.8186     58.0464     38.7346
          2      24.7274   6000.9340   -223.3429          24.7274   6011.8140   -223.3429
          3     -13.9124   -259.7445   5772.0630         -13.9124   -259.7445   5783.7413
          (    5754.8274    672.4862      0.5703 ) (    5766.1246    672.2608      0.5698 )
   57     1    5460.0813    -20.7415     11.5935        5471.4146    -20.7415     11.5935
          2      -6.0490   5411.5368     29.5432          -6.0490   5422.4168     29.5432
          3      10.0102     40.5916   5617.2276          10.0102     40.5916   5628.9060
          (    5496.2819    221.6362      0.4435 ) (    5507.5791    222.3628      0.4420 )
   58     1    5460.0813    -20.7415     11.5935        5471.4146    -20.7415     11.5935
          2      -6.0490   5411.5368     29.5432          -6.0490   5422.4168     29.5432
          3      10.0102     40.5916   5617.2276          10.0102     40.5916   5628.9060
          (    5496.2819    221.6362      0.4435 ) (    5507.5791    222.3628      0.4420 )
   59     1    5460.0813    -20.7415    -11.5935        5471.4146    -20.7415    -11.5935
          2      -6.0490   5411.5368    -29.5432          -6.0490   5422.4168    -29.5432
          3     -10.0102    -40.5916   5617.2276         -10.0102    -40.5916   5628.9060
          (    5496.2819    221.6362      0.4435 ) (    5507.5791    222.3628      0.4420 )
   60     1    5460.0813     20.7415     11.5935        5471.4146     20.7415     11.5935
          2       6.0490   5411.5368    -29.5432           6.0490   5422.4168    -29.5432
          3      10.0102    -40.5916   5617.2276          10.0102    -40.5916   5628.9060
          (    5496.2819    221.6362      0.4435 ) (    5507.5791    222.3628      0.4420 )
   61     1    5460.0813    -20.7415    -11.5935        5471.4146    -20.7415    -11.5935
          2      -6.0490   5411.5368    -29.5432          -6.0490   5422.4168    -29.5432
          3     -10.0102    -40.5916   5617.2276         -10.0102    -40.5916   5628.9060
          (    5496.2819    221.6362      0.4435 ) (    5507.5791    222.3628      0.4420 )
   62     1    5460.0813     20.7415     11.5935        5471.4146     20.7415     11.5935
          2       6.0490   5411.5368    -29.5432           6.0490   5422.4168    -29.5432
          3      10.0102    -40.5916   5617.2276          10.0102    -40.5916   5628.9060
          (    5496.2819    221.6362      0.4435 ) (    5507.5791    222.3628      0.4420 )
   63     1    5460.0813     20.7415    -11.5935        5471.4146     20.7415    -11.5935
          2       6.0490   5411.5368     29.5432           6.0490   5422.4168     29.5432
          3     -10.0102     40.5916   5617.2276         -10.0102     40.5916   5628.9060
          (    5496.2819    221.6362      0.4435 ) (    5507.5791    222.3628      0.4420 )
   64     1    5460.0813     20.7415    -11.5935        5471.4146     20.7415    -11.5935
          2       6.0490   5411.5368     29.5432           6.0490   5422.4168     29.5432
          3     -10.0102     40.5916   5617.2276         -10.0102     40.5916   5628.9060
          (    5496.2819    221.6362      0.4435 ) (    5507.5791    222.3628      0.4420 )
   65     1    5615.3424    -33.5789     17.3066        5626.6758    -33.5789     17.3066
          2     -26.5916   5767.7838     17.8072         -26.5916   5778.6638     17.8072
          3      14.7639     19.5181   5793.0036          14.7639     19.5181   5804.6820
          (    5725.3766    195.3095     -0.6179 ) (    5736.6739    195.4954     -0.6138 )
   66     1    5615.3424    -33.5789     17.3066        5626.6758    -33.5789     17.3066
          2     -26.5916   5767.7838     17.8072         -26.5916   5778.6638     17.8072
          3      14.7639     19.5181   5793.0036          14.7639     19.5181   5804.6820
          (    5725.3766    195.3095     -0.6179 ) (    5736.6739    195.4954     -0.6138 )
   67     1    5615.3424    -33.5789    -17.3066        5626.6758    -33.5789    -17.3066
          2     -26.5916   5767.7838    -17.8072         -26.5916   5778.6638    -17.8072
          3     -14.7639    -19.5181   5793.0036         -14.7639    -19.5181   5804.6820
          (    5725.3766    195.3095     -0.6179 ) (    5736.6739    195.4954     -0.6138 )
   68     1    5615.3424     33.5789     17.3066        5626.6758     33.5789     17.3066
          2      26.5916   5767.7838    -17.8072          26.5916   5778.6638    -17.8072
          3      14.7639    -19.5181   5793.0036          14.7639    -19.5181   5804.6820
          (    5725.3766    195.3095     -0.6179 ) (    5736.6739    195.4954     -0.6138 )
   69     1    5615.3424    -33.5789    -17.3066        5626.6758    -33.5789    -17.3066
          2     -26.5916   5767.7838    -17.8072         -26.5916   5778.6638    -17.8072
          3     -14.7639    -19.5181   5793.0036         -14.7639    -19.5181   5804.6820
          (    5725.3766    195.3095     -0.6179 ) (    5736.6739    195.4954     -0.6138 )
   70     1    5615.3424     33.5789     17.3066        5626.6758     33.5789     17.3066
          2      26.5916   5767.7838    -17.8072          26.5916   5778.6638    -17.8072
          3      14.7639    -19.5181   5793.0036          14.7639    -19.5181   5804.6820
          (    5725.3766    195.3095     -0.6179 ) (    5736.6739    195.4954     -0.6138 )
   71     1    5615.3424     33.5789    -17.3066        5626.6758     33.5789    -17.3066
          2      26.5916   5767.7838     17.8072          26.5916   5778.6638     17.8072
          3     -14.7639     19.5181   5793.0036         -14.7639     19.5181   5804.6820
          (    5725.3766    195.3095     -0.6179 ) (    5736.6739    195.4954     -0.6138 )
   72     1    5615.3424     33.5789    -17.3066        5626.6758     33.5789    -17.3066
          2      26.5916   5767.7838     17.8072          26.5916   5778.6638     17.8072
          3     -14.7639     19.5181   5793.0036         -14.7639     19.5181   5804.6820
          (    5725.3766    195.3095     -0.6179 ) (    5736.6739    195.4954     -0.6138 )
   73     1    7647.5592      0.0000     -0.0000        7658.8926      0.0000     -0.0000
          2       0.0000   7976.4119   -175.8711           0.0000   7987.2919   -175.8711
          3       0.0000   -154.9085   7903.0779           0.0000   -154.9085   7914.7563
          (    7842.3497    461.5913      0.4680 ) (    7853.6469    461.4511      0.4677 )
   74     1    7647.5592      0.0000      0.0000        7658.8926      0.0000      0.0000
          2       0.0000   7976.4119   -175.8711           0.0000   7987.2919   -175.8711
          3      -0.0000   -154.9085   7903.0779          -0.0000   -154.9085   7914.7563
          (    7842.3497    461.5913      0.4680 ) (    7853.6469    461.4511      0.4677 )
   75     1    7647.5592     -0.0000      0.0000        7658.8926     -0.0000      0.0000
          2       0.0000   7976.4119    175.8711           0.0000   7987.2919    175.8711
          3       0.0000    154.9085   7903.0779           0.0000    154.9085   7914.7563
          (    7842.3497    461.5913      0.4680 ) (    7853.6469    461.4511      0.4677 )
   76     1    7647.5592     -0.0000      0.0000        7658.8926     -0.0000      0.0000
          2       0.0000   7976.4119    175.8711           0.0000   7987.2919    175.8711
          3       0.0000    154.9085   7903.0779           0.0000    154.9085   7914.7563
          (    7842.3497    461.5913      0.4680 ) (    7853.6469    461.4511      0.4677 )
   77     1    7705.4803     -8.1714     -0.0000        7716.8136     -8.1714     -0.0000
          2      83.2692   7735.2987      0.0000          83.2692   7746.1786      0.0000
          3       0.0000     -0.0000   7862.1721           0.0000     -0.0000   7873.8505
          (    7767.6504    182.1832      0.1130 ) (    7778.9476    182.6718      0.1172 )
   78     1    7705.4803     -8.1714     -0.0000        7716.8136     -8.1714     -0.0000
          2      83.2692   7735.2987      0.0000          83.2692   7746.1786      0.0000
          3       0.0000      0.0000   7862.1721           0.0000      0.0000   7873.8505
          (    7767.6504    182.1832      0.1130 ) (    7778.9476    182.6718      0.1172 )
   79     1    7705.4803      8.1714      0.0000        7716.8136      8.1714      0.0000
          2     -83.2692   7735.2987     -0.0000         -83.2692   7746.1786     -0.0000
          3       0.0000      0.0000   7862.1721           0.0000      0.0000   7873.8505
          (    7767.6504    182.1832      0.1130 ) (    7778.9476    182.6718      0.1172 )
   80     1    7705.4803      8.1714     -0.0000        7716.8136      8.1714     -0.0000
          2     -83.2692   7735.2987     -0.0000         -83.2692   7746.1786     -0.0000
          3       0.0000      0.0000   7862.1721           0.0000      0.0000   7873.8505
          (    7767.6504    182.1832      0.1130 ) (    7778.9476    182.6718      0.1172 )
```

The susceptibility's mean is -1618.1. For a cell of 2707.1 Å³ that is -0.993×10⁻⁶ by volume, so the sample's own field adds −(8π/3) × (-0.993) = 8.32 ppm. Atom 1's tensor without that term has the diagonal 393.54, 850.31, 498.89, whose mean is 580.92. With the term, and averaged over like atoms, Cl1 has 589.23 ppm. Like atoms differ by at most 0.00 ppm before they are averaged.

| Site | σ₁₁ | σ₂₂ | σ₃₃ | Isotropic |
| --- | --- | --- | --- | --- |
| Cl1 | 385.3 | 507.6 | 874.8 | 589.2 |
| Cl2 | 348.8 | 430.6 | 939.3 | 572.9 |
| Cl3 | 381.3 | 566.2 | 879.5 | 609.0 |
| Cl4 | 375.6 | 502.7 | 1075.1 | 651.1 |
| Cl5 | 447.1 | 603.4 | 977.5 | 676.0 |
| Cl6 | 447.8 | 560.4 | 917.2 | 641.8 |
| Cl7 | 340.6 | 438.1 | 951.3 | 576.7 |
| Cs1 | 5490.9 | 5635.4 | 6163.1 | 5763.1 |
| Cs2 | 5409.8 | 5471.8 | 5632.1 | 5504.6 |
| Cs3 | 5616.0 | 5773.7 | 5811.4 | 5733.7 |
| Tl1 | 7655.9 | 7778.7 | 8117.4 | 7850.7 |
| Tl2 | 7688.2 | 7768.8 | 7870.8 | 7776.0 |

| Site | Atoms | Isotropic shielding (ppm) | Span (ppm) | Skew |
| --- | --- | --- | --- | --- |
| Cl1 | 4 | 589.2 | 489.5 | +0.50 |
| Cl2 | 8 | 572.9 | 590.5 | +0.72 |
| Cl3 | 4 | 609.0 | 498.2 | +0.26 |
| Cl4 | 8 | 651.1 | 699.5 | +0.64 |
| Cl5 | 8 | 676.0 | 530.3 | +0.41 |
| Cl6 | 8 | 641.8 | 469.4 | +0.52 |
| Cl7 | 8 | 576.7 | 610.6 | +0.68 |
| Cs1 | 8 | 5763.1 | 672.3 | +0.57 |
| Cs2 | 8 | 5504.6 | 222.3 | +0.44 |
| Cs3 | 8 | 5733.7 | 195.5 | -0.61 |
| Tl1 | 4 | 7850.7 | 461.4 | +0.47 |
| Tl2 | 4 | 7776.0 | 182.6 | +0.12 |

### KRb2TlF6, a competing phase

Within 0.02 Å its space group is P21/c, and its cell of 20 atoms has these vectors in Å, which fix x, y and z: a₁ = (6.3947, 0.0000, 0.0000); a₂ = (0.0000, 6.5704, 0.0000); a₃ = (0.0179, 0.0000, 9.0924). Each atom's number in VASP's tables for this cell (a supercell has its own), its site and its fractional coordinates are:

```
  1 F1    0.77297 0.18797 0.54103
  2 F1    0.27297 0.31203 0.04103
  3 F1    0.22703 0.81203 0.45897
  4 F1    0.72703 0.68797 0.95897
  5 F2    0.81629 0.23022 0.94962
  6 F2    0.31629 0.26978 0.44962
  7 F2    0.18371 0.76978 0.05038
  8 F2    0.68371 0.73022 0.55038
  9 F3    0.41377 0.03291 0.72924
 10 F3    0.91377 0.46709 0.22924
 11 F3    0.58623 0.96709 0.27076
 12 F3    0.08623 0.53291 0.77076
 13 K1    0.00000 0.50000 0.50000
 14 K1    0.50000 0.00000 0.00000
 15 Rb1   0.51274 0.45308 0.75048
 16 Rb1   0.01274 0.04692 0.25048
 17 Rb1   0.48726 0.54692 0.24952
 18 Rb1   0.98726 0.95308 0.74952
 19 Tl1   0.00000 0.50000 0.00000
 20 Tl1   0.50000 0.00000 0.50000
```

| Site | Atoms in the cell | Neighbours (within 1.2 times either atom's nearest, as they are or scaled by covalent radii, with no atom but hydrogen between; a cation among anions lists only those) |
| --- | --- | --- |
| F1 | 4 | 1 Tl at 2.17 Å; 1 K at 2.54 Å; 3 Rb at 2.80–3.19 Å |
| F2 | 4 | 1 Tl at 2.18 Å; 1 K at 2.57 Å; 3 Rb at 2.80–3.24 Å |
| F3 | 4 | 1 Tl at 2.17 Å; 1 K at 2.53 Å; 2 Rb at 2.78–2.84 Å |
| K1 | 2 | 6 F at 2.53–2.57 Å |
| Rb1 | 4 | 8 F at 2.78–3.24 Å |
| Tl1 | 2 | 6 F at 2.17–2.18 Å |

The main mesh makes the crystal repeat after at least 26.3 Å, with 60 k-points. On it r²SCAN-L's least direct gap is 4.42 eV. VASP's susceptibility, in 10⁻⁶ cm³ per mole of cells, and its tensors, in ppm, are:

```
Approximate magnetic susceptibility, vGv (10^-6 cm^3/mole)
     1       -227.960844          0.000000         -0.389595
     2          0.000000       -227.729059          0.000000
     3         -0.398366          0.000000       -224.919191

CSA tensor (J. Mason, Solid State Nucl. Magn. Reson. 2, 285 (1993))
  for chemical shielding  (including the isotropic core contribution)
  BDIR labels direction of applied magnetic field (i.e. B0)
  For BDIR==1, B0 along x-axis, etc.
  Induced field listed along cartesian directions for each BDIR
 ------------------------------------------------------------------------------------------
                 EXCLUDING G=0 CONTRIBUTION              INCLUDING G=0 CONTRIBUTION
 ------------------------------------------------------------------------------------------
  ion  BDIR            X           Y           Z                X           Y           Z
          (   iso_shield        span        skew ) (   iso_shield        span        skew )
 ------------------------------------------------------------------------------------------
    1     1     299.8651     71.7273     20.4327         309.8212     71.7273     20.4391
          2      73.3582    260.8661      3.4930          73.3582    270.8195      3.4930
          3      19.4388      4.4376    205.2422          19.4478      4.4376    215.1583
          (     255.3245    162.5069      0.7788 ) (     265.2663    162.5349      0.7787 )
    2     1     299.8651    -71.7273     20.4327         309.8212    -71.7273     20.4391
          2     -73.3582    260.8661     -3.4930         -73.3582    270.8195     -3.4930
          3      19.4388     -4.4376    205.2422          19.4478     -4.4376    215.1583
          (     255.3245    162.5069      0.7788 ) (     265.2663    162.5349      0.7787 )
    3     1     299.8651     71.7273     20.4327         309.8212     71.7273     20.4391
          2      73.3582    260.8661      3.4930          73.3582    270.8195      3.4930
          3      19.4388      4.4376    205.2422          19.4478      4.4376    215.1583
          (     255.3245    162.5069      0.7788 ) (     265.2663    162.5349      0.7787 )
    4     1     299.8651    -71.7273     20.4327         309.8212    -71.7273     20.4391
          2     -73.3582    260.8661     -3.4930         -73.3582    270.8195     -3.4930
          3      19.4388     -4.4376    205.2422          19.4478     -4.4376    215.1583
          (     255.3245    162.5069      0.7788 ) (     265.2663    162.5349      0.7787 )
    5     1     255.1340     68.9049     14.0452         265.0900     68.9049     14.0516
          2      68.9946    307.5181     30.1450          68.9946    317.4716     30.1450
          3      13.1882     30.7201    209.5791          13.1972     30.7201    219.4952
          (     257.4104    163.5383      0.8423 ) (     267.3523    163.5593      0.8423 )
    6     1     255.1340    -68.9049     14.0452         265.0900    -68.9049     14.0516
          2     -68.9946    307.5181    -30.1450         -68.9946    317.4716    -30.1450
          3      13.1882    -30.7201    209.5791          13.1972    -30.7201    219.4952
          (     257.4104    163.5383      0.8423 ) (     267.3523    163.5593      0.8423 )
    7     1     255.1340     68.9049     14.0452         265.0900     68.9049     14.0516
          2      68.9946    307.5181     30.1450          68.9946    317.4716     30.1450
          3      13.1882     30.7201    209.5791          13.1972     30.7201    219.4952
          (     257.4104    163.5383      0.8423 ) (     267.3523    163.5593      0.8423 )
    8     1     255.1340    -68.9049     14.0452         265.0900    -68.9049     14.0516
          2     -68.9946    307.5181    -30.1450         -68.9946    317.4716    -30.1450
          3      13.1882    -30.7201    209.5791          13.1972    -30.7201    219.4952
          (     257.4104    163.5383      0.8423 ) (     267.3523    163.5593      0.8423 )
    9     1     213.2530      8.5725    -30.8261         223.2091      8.5725    -30.8197
          2       8.4654    194.8461     13.1627           8.4654    204.7995     13.1627
          3     -32.5113     12.3149    340.5530         -32.5023     12.3149    350.4690
          (     249.5507    161.3517      0.6873 ) (     259.4926    161.3123      0.6872 )
   10     1     213.2530     -8.5725    -30.8261         223.2091     -8.5725    -30.8197
          2      -8.4654    194.8461    -13.1627          -8.4654    204.7995    -13.1627
          3     -32.5113    -12.3149    340.5530         -32.5023    -12.3149    350.4690
          (     249.5507    161.3517      0.6873 ) (     259.4926    161.3123      0.6872 )
   11     1     213.2530      8.5725    -30.8261         223.2091      8.5725    -30.8197
          2       8.4654    194.8461     13.1627           8.4654    204.7995     13.1627
          3     -32.5113     12.3149    340.5530         -32.5023     12.3149    350.4690
          (     249.5507    161.3517      0.6873 ) (     259.4926    161.3123      0.6872 )
   12     1     213.2530     -8.5725    -30.8261         223.2091     -8.5725    -30.8197
          2      -8.4654    194.8461    -13.1627          -8.4654    204.7995    -13.1627
          3     -32.5113    -12.3149    340.5530         -32.5023    -12.3149    350.4690
          (     249.5507    161.3517      0.6873 ) (     259.4926    161.3123      0.6872 )
   13     1    1192.2862      3.4661     -2.3923        1202.2423      3.4661     -2.3859
          2      -0.1984   1193.2202      3.9845          -0.1984   1203.1736      3.9845
          3       1.1682      4.2529   1195.5571           1.1772      4.2529   1205.4732
          (    1193.6878      9.5155      0.1669 ) (    1203.6297      9.4989      0.1659 )
   14     1    1192.2862     -3.4661     -2.3923        1202.2423     -3.4661     -2.3859
          2       0.1984   1193.2202     -3.9845           0.1984   1203.1736     -3.9845
          3       1.1682     -4.2529   1195.5571           1.1772     -4.2529   1205.4732
          (    1193.6878      9.5155      0.1669 ) (    1203.6297      9.4989      0.1659 )
   15     1    3225.2419     12.3321      1.4766        3235.1980     12.3321      1.4830
          2      12.4707   3216.5923      1.5571          12.4707   3226.5457      1.5571
          3       0.2924      3.9803   3206.4908           0.3014      3.9803   3216.4069
          (    3216.1083     29.0982      0.7401 ) (    3226.0502     29.1231      0.7398 )
   16     1    3225.2419    -12.3321      1.4766        3235.1980    -12.3321      1.4830
          2     -12.4707   3216.5923     -1.5571         -12.4707   3226.5457     -1.5571
          3       0.2924     -3.9803   3206.4908           0.3014     -3.9803   3216.4069
          (    3216.1083     29.0982      0.7401 ) (    3226.0502     29.1231      0.7398 )
   17     1    3225.2419     12.3321      1.4766        3235.1980     12.3321      1.4830
          2      12.4707   3216.5923      1.5571          12.4707   3226.5457      1.5571
          3       0.2924      3.9803   3206.4908           0.3014      3.9803   3216.4069
          (    3216.1083     29.0982      0.7401 ) (    3226.0502     29.1231      0.7398 )
   18     1    3225.2419    -12.3321      1.4766        3235.1980    -12.3321      1.4830
          2     -12.4707   3216.5923     -1.5571         -12.4707   3226.5457     -1.5571
          3       0.2924     -3.9803   3206.4908           0.3014     -3.9803   3216.4069
          (    3216.1083     29.0982      0.7401 ) (    3226.0502     29.1231      0.7398 )
   19     1    8372.0883      1.8567      7.8476        8382.0444      1.8567      7.8540
          2      -0.2378   8366.2404    -27.5236          -0.2378   8376.1938    -27.5236
          3       6.5523    -24.4294   8381.1715           6.5613    -24.4294   8391.0876
          (    8373.1667     55.9650      0.0574 ) (    8383.1086     55.9589      0.0567 )
   20     1    8372.0883     -1.8567      7.8476        8382.0444     -1.8567      7.8540
          2       0.2378   8366.2404     27.5236           0.2378   8376.1938     27.5236
          3       6.5523     24.4294   8381.1715           6.5613     24.4294   8391.0876
          (    8373.1667     55.9650      0.0574 ) (    8383.1086     55.9589      0.0567 )
```

The susceptibility's mean is -226.9. For a cell of 382.0 Å³ that is -0.986×10⁻⁶ by volume, so the sample's own field adds −(8π/3) × (-0.986) = 8.26 ppm. Atom 1's tensor without that term has the diagonal 299.87, 260.87, 205.24, whose mean is 255.32. With the term, and averaged over like atoms, F1 has 263.59 ppm. Like atoms differ by at most 0.00 ppm before they are averaged.

| Site | σ₁₁ | σ₂₂ | σ₃₃ | Isotropic |
| --- | --- | --- | --- | --- |
| F1 | 203.4 | 221.4 | 366.0 | 263.6 |
| F2 | 206.8 | 219.7 | 370.4 | 265.7 |
| F3 | 195.7 | 220.9 | 356.9 | 257.8 |
| K1 | 1197.5 | 1201.4 | 1206.9 | 1201.9 |
| Rb1 | 3213.4 | 3217.2 | 3242.5 | 3224.4 |
| Tl1 | 8354.0 | 8380.4 | 8409.9 | 8381.4 |

The coarser mesh makes the crystal repeat after at least 18.2 Å, with 18 k-points. On it r²SCAN-L's least direct gap is 4.53 eV. VASP's susceptibility, in 10⁻⁶ cm³ per mole of cells, and its tensors, in ppm, are:

```
Approximate magnetic susceptibility, vGv (10^-6 cm^3/mole)
     1       -227.839753          0.000000         -0.969830
     2          0.000000       -228.054959          0.000000
     3         -0.570221          0.000000       -224.467600

CSA tensor (J. Mason, Solid State Nucl. Magn. Reson. 2, 285 (1993))
  for chemical shielding  (including the isotropic core contribution)
  BDIR labels direction of applied magnetic field (i.e. B0)
  For BDIR==1, B0 along x-axis, etc.
  Induced field listed along cartesian directions for each BDIR
 ------------------------------------------------------------------------------------------
                 EXCLUDING G=0 CONTRIBUTION              INCLUDING G=0 CONTRIBUTION
 ------------------------------------------------------------------------------------------
  ion  BDIR            X           Y           Z                X           Y           Z
          (   iso_shield        span        skew ) (   iso_shield        span        skew )
 ------------------------------------------------------------------------------------------
    1     1     300.1306     71.6583     20.4797         310.0849     71.6583     20.5159
          2      73.2828    261.2144      3.4531          73.2828    271.1801      3.4531
          3      19.4461      4.4433    205.3945          19.4715      4.4433    215.2935
          (     255.5798    162.5128      0.7777 ) (     265.5195    162.5719      0.7772 )
    2     1     300.1306    -71.6583     20.4797         310.0849    -71.6583     20.5159
          2     -73.2828    261.2144     -3.4531         -73.2828    271.1801     -3.4531
          3      19.4461     -4.4433    205.3945          19.4715     -4.4433    215.2935
          (     255.5798    162.5128      0.7777 ) (     265.5195    162.5719      0.7772 )
    3     1     300.1306     71.6583     20.4797         310.0849     71.6583     20.5159
          2      73.2828    261.2144      3.4531          73.2828    271.1801      3.4531
          3      19.4461      4.4433    205.3945          19.4715      4.4433    215.2935
          (     255.5798    162.5128      0.7777 ) (     265.5195    162.5719      0.7772 )
    4     1     300.1306    -71.6583     20.4797         310.0849    -71.6583     20.5159
          2     -73.2828    261.2144     -3.4531         -73.2828    271.1801     -3.4531
          3      19.4461     -4.4433    205.3945          19.4715     -4.4433    215.2935
          (     255.5798    162.5128      0.7777 ) (     265.5195    162.5719      0.7772 )
    5     1     255.4347     68.8278     14.0706         265.3890     68.8278     14.1068
          2      68.8822    307.7950     30.1069          68.8822    317.7606     30.1069
          3      13.2001     30.7321    209.7143          13.2255     30.7321    219.6133
          (     257.6480    163.4961      0.8417 ) (     267.5877    163.5255      0.8420 )
    6     1     255.4347    -68.8278     14.0706         265.3890    -68.8278     14.1068
          2     -68.8822    307.7950    -30.1069         -68.8822    317.7606    -30.1069
          3      13.2001    -30.7321    209.7143          13.2255    -30.7321    219.6133
          (     257.6480    163.4961      0.8417 ) (     267.5877    163.5255      0.8420 )
    7     1     255.4347     68.8278     14.0706         265.3890     68.8278     14.1068
          2      68.8822    307.7950     30.1069          68.8822    317.7606     30.1069
          3      13.2001     30.7321    209.7143          13.2255     30.7321    219.6133
          (     257.6480    163.4961      0.8417 ) (     267.5877    163.5255      0.8420 )
    8     1     255.4347    -68.8278     14.0706         265.3890    -68.8278     14.1068
          2     -68.8822    307.7950    -30.1069         -68.8822    317.7606    -30.1069
          3      13.2001    -30.7321    209.7143          13.2255    -30.7321    219.6133
          (     257.6480    163.4961      0.8417 ) (     267.5877    163.5255      0.8420 )
    9     1     213.4030      8.5608    -30.8107         223.3573      8.5608    -30.7745
          2       8.4439    195.0141     13.1653           8.4439    204.9798     13.1653
          3     -32.4809     12.3017    340.6759         -32.4556     12.3017    350.5750
          (     249.6977    161.2844      0.6877 ) (     259.6374    161.2070      0.6875 )
   10     1     213.4030     -8.5608    -30.8107         223.3573     -8.5608    -30.7745
          2      -8.4439    195.0141    -13.1653          -8.4439    204.9798    -13.1653
          3     -32.4809    -12.3017    340.6759         -32.4556    -12.3017    350.5750
          (     249.6977    161.2844      0.6877 ) (     259.6374    161.2070      0.6875 )
   11     1     213.4030      8.5608    -30.8107         223.3573      8.5608    -30.7745
          2       8.4439    195.0141     13.1653           8.4439    204.9798     13.1653
          3     -32.4809     12.3017    340.6759         -32.4556     12.3017    350.5750
          (     249.6977    161.2844      0.6877 ) (     259.6374    161.2070      0.6875 )
   12     1     213.4030     -8.5608    -30.8107         223.3573     -8.5608    -30.7745
          2      -8.4439    195.0141    -13.1653          -8.4439    204.9798    -13.1653
          3     -32.4809    -12.3017    340.6759         -32.4556    -12.3017    350.5750
          (     249.6977    161.2844      0.6877 ) (     259.6374    161.2070      0.6875 )
   13     1    1192.3274      3.4609     -2.3851        1202.2817      3.4609     -2.3490
          2      -0.2223   1193.2888      3.9861          -0.2223   1203.2545      3.9861
          3       1.2119      4.2572   1195.6626           1.2373      4.2572   1205.5617
          (    1193.7596      9.5194      0.1809 ) (    1203.6993      9.4872      0.1847 )
   14     1    1192.3274     -3.4609     -2.3851        1202.2817     -3.4609     -2.3490
          2       0.2223   1193.2888     -3.9861           0.2223   1203.2545     -3.9861
          3       1.2119     -4.2572   1195.6626           1.2373     -4.2572   1205.5617
          (    1193.7596      9.5194      0.1809 ) (    1203.6993      9.4872      0.1847 )
   15     1    3225.5301     12.2614      1.5245        3235.4845     12.2614      1.5606
          2      12.4422   3216.9513      1.5641          12.4422   3226.9170      1.5641
          3       0.3051      3.9876   3206.6912           0.3305      3.9876   3216.5903
          (    3216.3909     29.1054      0.7365 ) (    3226.3306     29.1373      0.7370 )
   16     1    3225.5301    -12.2614      1.5245        3235.4845    -12.2614      1.5606
          2     -12.4422   3216.9513     -1.5641         -12.4422   3226.9170     -1.5641
          3       0.3051     -3.9876   3206.6912           0.3305     -3.9876   3216.5903
          (    3216.3909     29.1054      0.7365 ) (    3226.3306     29.1373      0.7370 )
   17     1    3225.5301     12.2614      1.5245        3235.4845     12.2614      1.5606
          2      12.4422   3216.9513      1.5641          12.4422   3226.9170      1.5641
          3       0.3051      3.9876   3206.6912           0.3305      3.9876   3216.5903
          (    3216.3909     29.1054      0.7365 ) (    3226.3306     29.1373      0.7370 )
   18     1    3225.5301    -12.2614      1.5245        3235.4845    -12.2614      1.5606
          2     -12.4422   3216.9513     -1.5641         -12.4422   3226.9170     -1.5641
          3       0.3051     -3.9876   3206.6912           0.3305     -3.9876   3216.5903
          (    3216.3909     29.1054      0.7365 ) (    3226.3306     29.1373      0.7370 )
   19     1    8372.2846      1.7963      7.9171        8382.2389      1.7963      7.9533
          2      -0.2487   8366.5285    -27.5051          -0.2487   8376.4941    -27.5051
          3       6.4736    -24.4880   8381.5224           6.4990    -24.4880   8391.4215
          (    8373.4451     56.0139      0.0624 ) (    8383.3848     56.0119      0.0616 )
   20     1    8372.2846     -1.7963      7.9171        8382.2389     -1.7963      7.9533
          2       0.2487   8366.5285     27.5051           0.2487   8376.4941     27.5051
          3       6.4736     24.4880   8381.5224           6.4990     24.4880   8391.4215
          (    8373.4451     56.0139      0.0624 ) (    8383.3848     56.0119      0.0616 )
```

The susceptibility's mean is -226.8. For a cell of 382.0 Å³ that is -0.986×10⁻⁶ by volume, so the sample's own field adds −(8π/3) × (-0.986) = 8.26 ppm. Atom 1's tensor without that term has the diagonal 300.13, 261.21, 205.39, whose mean is 255.58. With the term, and averaged over like atoms, F1 has 263.84 ppm. Like atoms differ by at most 0.00 ppm before they are averaged.

| Site | σ₁₁ | σ₂₂ | σ₃₃ | Isotropic |
| --- | --- | --- | --- | --- |
| F1 | 203.6 | 221.7 | 366.2 | 263.8 |
| F2 | 207.1 | 220.0 | 370.6 | 265.9 |
| F3 | 195.8 | 221.0 | 357.0 | 258.0 |
| K1 | 1197.6 | 1201.5 | 1207.0 | 1202.0 |
| Rb1 | 3213.6 | 3217.5 | 3242.8 | 3224.6 |
| Tl1 | 8354.3 | 8380.6 | 8410.3 | 8381.7 |

| Site | Atoms | Isotropic shielding (ppm) | Span (ppm) | Skew |
| --- | --- | --- | --- | --- |
| F1 | 4 | 263.6 ± 0.3 | 162.6 ± <0.1 | +0.78 |
| F2 | 4 | 265.7 ± 0.2 | 163.6 ± <0.1 | +0.84 |
| F3 | 4 | 257.8 ± 0.1 | 161.2 ± 0.1 | +0.69 |
| K1 | 2 | 1201.9 ± 0.1 | 9.5 ± <0.1 | +0.16 |
| Rb1 | 4 | 3224.4 ± 0.3 | 29.2 ± <0.1 | +0.74 |
| Tl1 | 2 | 8381.4 ± 0.3 | 55.9 ± <0.1 | +0.06 |

### KCl, a competing phase

Within 0.02 Å its space group is Fm-3m, and its cell of 2 atoms has these vectors in Å, which fix x, y and z: a₁ = (0.0000, 3.1157, 3.1157); a₂ = (3.1157, 0.0000, 3.1157); a₃ = (3.1157, 3.1157, 0.0000). Each atom's number in VASP's tables for this cell (a supercell has its own), its site and its fractional coordinates are:

```
  1 Cl1   0.50000 0.50000 0.50000
  2 K1    0.00000 0.00000 0.00000
```

| Site | Atoms in the cell | Neighbours (within 1.2 times either atom's nearest, as they are or scaled by covalent radii, with no atom but hydrogen between; a cation among anions lists only those) |
| --- | --- | --- |
| Cl1 | 1 | 6 K at 3.12 Å |
| K1 | 1 | 6 Cl at 3.12 Å |

The main mesh makes the crystal repeat after at least 31.2 Å, with 500 k-points. On it r²SCAN-L's least direct gap is 5.88 eV. VASP's susceptibility, in 10⁻⁶ cm³ per mole of cells, and its tensors, in ppm, are:

```
Approximate magnetic susceptibility, vGv (10^-6 cm^3/mole)
     1        -33.971042         -0.000000          0.000000
     2         -0.000000        -33.971042         -0.000000
     3         -0.000000         -0.000000        -33.971042

CSA tensor (J. Mason, Solid State Nucl. Magn. Reson. 2, 285 (1993))
  for chemical shielding  (including the isotropic core contribution)
  BDIR labels direction of applied magnetic field (i.e. B0)
  For BDIR==1, B0 along x-axis, etc.
  Induced field listed along cartesian directions for each BDIR
 ------------------------------------------------------------------------------------------
                 EXCLUDING G=0 CONTRIBUTION              INCLUDING G=0 CONTRIBUTION
 ------------------------------------------------------------------------------------------
  ion  BDIR            X           Y           Z                X           Y           Z
          (   iso_shield        span        skew ) (   iso_shield        span        skew )
 ------------------------------------------------------------------------------------------
    1     1     921.6557      0.0000     -0.0000         930.5499      0.0000     -0.0000
          2       0.0000    921.6557      0.0000           0.0000    930.5499      0.0000
          3       0.0000      0.0000    921.6557           0.0000      0.0000    930.5499
          (     921.6557      0.0000      0.0000 ) (     930.5499      0.0000      0.0000 )
    2     1    1166.8927      0.0000     -0.0000        1175.7869      0.0000     -0.0000
          2      -0.0000   1166.8927     -0.0000          -0.0000   1175.7869     -0.0000
          3       0.0000      0.0000   1166.8927           0.0000      0.0000   1175.7869
          (    1166.8927      0.0000      0.0000 ) (    1175.7869      0.0000      0.0000 )
```

The susceptibility's mean is -34.0. For a cell of 60.5 Å³ that is -0.933×10⁻⁶ by volume, so the sample's own field adds −(8π/3) × (-0.933) = 7.81 ppm. Atom 1's tensor without that term has the diagonal 921.66, 921.66, 921.66, whose mean is 921.66. With the term, and averaged over like atoms, Cl1 has 929.47 ppm. Like atoms differ by at most 0.00 ppm before they are averaged.

| Site | σ₁₁ | σ₂₂ | σ₃₃ | Isotropic |
| --- | --- | --- | --- | --- |
| Cl1 | 929.5 | 929.5 | 929.5 | 929.5 |
| K1 | 1174.7 | 1174.7 | 1174.7 | 1174.7 |

The coarser mesh makes the crystal repeat after at least 18.7 Å, with 108 k-points. On it r²SCAN-L's least direct gap is 6.32 eV. VASP's susceptibility, in 10⁻⁶ cm³ per mole of cells, and its tensors, in ppm, are:

```
Approximate magnetic susceptibility, vGv (10^-6 cm^3/mole)
     1        -34.147886         -0.000000         -0.000000
     2         -0.000000        -34.147886          0.000000
     3         -0.000000          0.000000        -34.147886

CSA tensor (J. Mason, Solid State Nucl. Magn. Reson. 2, 285 (1993))
  for chemical shielding  (including the isotropic core contribution)
  BDIR labels direction of applied magnetic field (i.e. B0)
  For BDIR==1, B0 along x-axis, etc.
  Induced field listed along cartesian directions for each BDIR
 ------------------------------------------------------------------------------------------
                 EXCLUDING G=0 CONTRIBUTION              INCLUDING G=0 CONTRIBUTION
 ------------------------------------------------------------------------------------------
  ion  BDIR            X           Y           Z                X           Y           Z
          (   iso_shield        span        skew ) (   iso_shield        span        skew )
 ------------------------------------------------------------------------------------------
    1     1     923.2498     -0.0000     -0.0000         932.1932     -0.0000     -0.0000
          2       0.0000    923.2498     -0.0000           0.0000    932.1932     -0.0000
          3       0.0000      0.0000    923.2498           0.0000      0.0000    932.1932
          (     923.2498      0.0000      0.0000 ) (     932.1932      0.0000      0.0000 )
    2     1    1167.1811      0.0000      0.0000        1176.1245      0.0000      0.0000
          2       0.0000   1167.1811      0.0000           0.0000   1176.1245      0.0000
          3      -0.0000     -0.0000   1167.1811          -0.0000     -0.0000   1176.1245
          (    1167.1811      0.0000      0.0000 ) (    1176.1245      0.0000      0.0000 )
```

The susceptibility's mean is -34.1. For a cell of 60.5 Å³ that is -0.937×10⁻⁶ by volume, so the sample's own field adds −(8π/3) × (-0.937) = 7.85 ppm. Atom 1's tensor without that term has the diagonal 923.25, 923.25, 923.25, whose mean is 923.25. With the term, and averaged over like atoms, Cl1 has 931.10 ppm. Like atoms differ by at most 0.00 ppm before they are averaged.

| Site | σ₁₁ | σ₂₂ | σ₃₃ | Isotropic |
| --- | --- | --- | --- | --- |
| Cl1 | 931.1 | 931.1 | 931.1 | 931.1 |
| K1 | 1175.0 | 1175.0 | 1175.0 | 1175.0 |

| Site | Atoms | Isotropic shielding (ppm) | Span (ppm) | Skew |
| --- | --- | --- | --- | --- |
| Cl1 | 1 | 929.5 ± 1.6 | 0.0 ± <0.1 | none |
| K1 | 1 | 1174.7 ± 0.3 | 0.0 ± <0.1 | none |

### RbCl, a competing phase

Within 0.02 Å its space group is Fm-3m, and its cell of 2 atoms has these vectors in Å, which fix x, y and z: a₁ = (0.0000, 3.2767, 3.2767); a₂ = (3.2767, 0.0000, 3.2767); a₃ = (3.2767, 3.2767, 0.0000). Each atom's number in VASP's tables for this cell (a supercell has its own), its site and its fractional coordinates are:

```
  1 Cl1   0.50000 0.50000 0.50000
  2 Rb1   0.00000 0.00000 0.00000
```

| Site | Atoms in the cell | Neighbours (within 1.2 times either atom's nearest, as they are or scaled by covalent radii, with no atom but hydrogen between; a cation among anions lists only those) |
| --- | --- | --- |
| Cl1 | 1 | 6 Rb at 3.28 Å |
| Rb1 | 1 | 6 Cl at 3.28 Å |

The main mesh makes the crystal repeat after at least 26.2 Å, with 256 k-points. On it r²SCAN-L's least direct gap is 5.72 eV. VASP's susceptibility, in 10⁻⁶ cm³ per mole of cells, and its tensors, in ppm, are:

```
Approximate magnetic susceptibility, vGv (10^-6 cm^3/mole)
     1        -40.635873         -0.000000         -0.000000
     2         -0.000000        -40.635873          0.000000
     3         -0.000000          0.000000        -40.635873

CSA tensor (J. Mason, Solid State Nucl. Magn. Reson. 2, 285 (1993))
  for chemical shielding  (including the isotropic core contribution)
  BDIR labels direction of applied magnetic field (i.e. B0)
  For BDIR==1, B0 along x-axis, etc.
  Induced field listed along cartesian directions for each BDIR
 ------------------------------------------------------------------------------------------
                 EXCLUDING G=0 CONTRIBUTION              INCLUDING G=0 CONTRIBUTION
 ------------------------------------------------------------------------------------------
  ion  BDIR            X           Y           Z                X           Y           Z
          (   iso_shield        span        skew ) (   iso_shield        span        skew )
 ------------------------------------------------------------------------------------------
    1     1     892.0586     -0.0000     -0.0000         902.4641     -0.0000     -0.0000
          2      -0.0000    892.0586     -0.0000          -0.0000    902.4641     -0.0000
          3      -0.0000      0.0000    892.0586          -0.0000      0.0000    902.4641
          (     892.0586      0.0000      0.0000 ) (     902.4641      0.0000      0.0000 )
    2     1    3104.6345     -0.0000     -0.0000        3115.0400     -0.0000     -0.0000
          2      -0.0000   3104.6345      0.0000          -0.0000   3115.0400      0.0000
          3      -0.0000      0.0000   3104.6345          -0.0000      0.0000   3115.0400
          (    3104.6345      0.0000      0.0000 ) (    3115.0400      0.0000      0.0000 )
```

The susceptibility's mean is -40.6. For a cell of 70.4 Å³ that is -0.959×10⁻⁶ by volume, so the sample's own field adds −(8π/3) × (-0.959) = 8.03 ppm. Atom 1's tensor without that term has the diagonal 892.06, 892.06, 892.06, whose mean is 892.06. With the term, and averaged over like atoms, Cl1 has 900.09 ppm. Like atoms differ by at most 0.00 ppm before they are averaged.

| Site | σ₁₁ | σ₂₂ | σ₃₃ | Isotropic |
| --- | --- | --- | --- | --- |
| Cl1 | 900.1 | 900.1 | 900.1 | 900.1 |
| Rb1 | 3112.7 | 3112.7 | 3112.7 | 3112.7 |

The coarser mesh makes the crystal repeat after at least 19.7 Å, with 108 k-points. On it r²SCAN-L's least direct gap is 6.00 eV. VASP's susceptibility, in 10⁻⁶ cm³ per mole of cells, and its tensors, in ppm, are:

```
Approximate magnetic susceptibility, vGv (10^-6 cm^3/mole)
     1        -40.599891          0.000000          0.000000
     2         -0.000000        -40.599891         -0.000000
     3         -0.000000         -0.000000        -40.599891

CSA tensor (J. Mason, Solid State Nucl. Magn. Reson. 2, 285 (1993))
  for chemical shielding  (including the isotropic core contribution)
  BDIR labels direction of applied magnetic field (i.e. B0)
  For BDIR==1, B0 along x-axis, etc.
  Induced field listed along cartesian directions for each BDIR
 ------------------------------------------------------------------------------------------
                 EXCLUDING G=0 CONTRIBUTION              INCLUDING G=0 CONTRIBUTION
 ------------------------------------------------------------------------------------------
  ion  BDIR            X           Y           Z                X           Y           Z
          (   iso_shield        span        skew ) (   iso_shield        span        skew )
 ------------------------------------------------------------------------------------------
    1     1     893.6323     -0.0000     -0.0000         904.0235     -0.0000     -0.0000
          2      -0.0000    893.6323      0.0000          -0.0000    904.0235      0.0000
          3      -0.0000      0.0000    893.6323          -0.0000      0.0000    904.0235
          (     893.6323      0.0000      0.0000 ) (     904.0235      0.0000      0.0000 )
    2     1    3105.4128      0.0000     -0.0000        3115.8040      0.0000     -0.0000
          2       0.0000   3105.4128     -0.0000           0.0000   3115.8040     -0.0000
          3       0.0000      0.0000   3105.4128           0.0000      0.0000   3115.8040
          (    3105.4128      0.0000      0.0000 ) (    3115.8040      0.0000      0.0000 )
```

The susceptibility's mean is -40.6. For a cell of 70.4 Å³ that is -0.958×10⁻⁶ by volume, so the sample's own field adds −(8π/3) × (-0.958) = 8.03 ppm. Atom 1's tensor without that term has the diagonal 893.63, 893.63, 893.63, whose mean is 893.63. With the term, and averaged over like atoms, Cl1 has 901.66 ppm. Like atoms differ by at most 0.00 ppm before they are averaged.

| Site | σ₁₁ | σ₂₂ | σ₃₃ | Isotropic |
| --- | --- | --- | --- | --- |
| Cl1 | 901.7 | 901.7 | 901.7 | 901.7 |
| Rb1 | 3113.4 | 3113.4 | 3113.4 | 3113.4 |

| Site | Atoms | Isotropic shielding (ppm) | Span (ppm) | Skew |
| --- | --- | --- | --- | --- |
| Cl1 | 1 | 900.1 ± 1.6 | 0.0 ± <0.1 | none |
| Rb1 | 1 | 3112.7 ± 0.8 | 0.0 ± <0.1 | none |

### Au, a competing phase

It has no shieldings, since it has next to no gap in r²SCAN.

### TlCl, a competing phase

Within 0.02 Å its space group is Pm-3m, and its cell of 2 atoms has these vectors in Å, which fix x, y and z: a₁ = (3.7955, 0.0000, 0.0000); a₂ = (0.0000, 3.7955, 0.0000); a₃ = (0.0000, 0.0000, 3.7955). Each atom's number in VASP's tables for this cell (a supercell has its own), its site and its fractional coordinates are:

```
  1 Cl1   0.50000 0.50000 0.50000
  2 Tl1   0.00000 0.00000 0.00000
```

| Site | Atoms in the cell | Neighbours (within 1.2 times either atom's nearest, as they are or scaled by covalent radii, with no atom but hydrogen between; a cation among anions lists only those) |
| --- | --- | --- |
| Cl1 | 1 | 8 Tl at 3.29 Å; 6 Cl at 3.80 Å |
| Tl1 | 1 | 8 Cl at 3.29 Å |

The main mesh makes the crystal repeat after at least 41.8 Å, with 1331 k-points. On it r²SCAN-L's least direct gap is 2.54 eV. VASP's susceptibility, in 10⁻⁶ cm³ per mole of cells, and its tensors, in ppm, are:

```
Approximate magnetic susceptibility, vGv (10^-6 cm^3/mole)
     1        -33.689227          0.000000         -0.000000
     2         -0.000000        -33.689227          0.000000
     3          0.000000          0.000000        -33.689227

CSA tensor (J. Mason, Solid State Nucl. Magn. Reson. 2, 285 (1993))
  for chemical shielding  (including the isotropic core contribution)
  BDIR labels direction of applied magnetic field (i.e. B0)
  For BDIR==1, B0 along x-axis, etc.
  Induced field listed along cartesian directions for each BDIR
 ------------------------------------------------------------------------------------------
                 EXCLUDING G=0 CONTRIBUTION              INCLUDING G=0 CONTRIBUTION
 ------------------------------------------------------------------------------------------
  ion  BDIR            X           Y           Z                X           Y           Z
          (   iso_shield        span        skew ) (   iso_shield        span        skew )
 ------------------------------------------------------------------------------------------
    1     1     658.3554     -0.0000      0.0000         671.4775     -0.0000      0.0000
          2       0.0000    658.3554      0.0000          -0.0000    671.4775      0.0000
          3      -0.0000      0.0000    658.3554          -0.0000     -0.0000    671.4775
          (     658.3554      0.0000      0.0000 ) (     671.4775      0.0000      0.0000 )
    2     1    9744.6707     -0.0000     -0.0000        9757.7928     -0.0000     -0.0000
          2      -0.0000   9744.6707     -0.0000          -0.0000   9757.7928     -0.0000
          3       0.0000      0.0000   9744.6707           0.0000      0.0000   9757.7928
          (    9744.6707      0.0000      0.0000 ) (    9757.7928      0.0000      0.0000 )
```

The susceptibility's mean is -33.7. For a cell of 54.7 Å³ that is -1.023×10⁻⁶ by volume, so the sample's own field adds −(8π/3) × (-1.023) = 8.57 ppm. Atom 1's tensor without that term has the diagonal 658.36, 658.36, 658.36, whose mean is 658.36. With the term, and averaged over like atoms, Cl1 has 666.93 ppm. Like atoms differ by at most 0.00 ppm before they are averaged.

| Site | σ₁₁ | σ₂₂ | σ₃₃ | Isotropic |
| --- | --- | --- | --- | --- |
| Cl1 | 666.9 | 666.9 | 666.9 | 666.9 |
| Tl1 | 9753.2 | 9753.2 | 9753.2 | 9753.2 |

The coarser mesh makes the crystal repeat after at least 30.4 Å, with 512 k-points. On it r²SCAN-L's least direct gap is 2.95 eV. VASP's susceptibility, in 10⁻⁶ cm³ per mole of cells, and its tensors, in ppm, are:

```
Approximate magnetic susceptibility, vGv (10^-6 cm^3/mole)
     1        -33.561628         -0.000000         -0.000000
     2         -0.000000        -33.561628          0.000000
     3          0.000000          0.000000        -33.561628

CSA tensor (J. Mason, Solid State Nucl. Magn. Reson. 2, 285 (1993))
  for chemical shielding  (including the isotropic core contribution)
  BDIR labels direction of applied magnetic field (i.e. B0)
  For BDIR==1, B0 along x-axis, etc.
  Induced field listed along cartesian directions for each BDIR
 ------------------------------------------------------------------------------------------
                 EXCLUDING G=0 CONTRIBUTION              INCLUDING G=0 CONTRIBUTION
 ------------------------------------------------------------------------------------------
  ion  BDIR            X           Y           Z                X           Y           Z
          (   iso_shield        span        skew ) (   iso_shield        span        skew )
 ------------------------------------------------------------------------------------------
    1     1     664.2745      0.0000     -0.0000         677.3635      0.0000     -0.0000
          2       0.0000    664.2745     -0.0000           0.0000    677.3635     -0.0000
          3       0.0000      0.0000    664.2745           0.0000      0.0000    677.3635
          (     664.2745      0.0000      0.0000 ) (     677.3635      0.0000      0.0000 )
    2     1    9743.8760     -0.0000      0.0000        9756.9650     -0.0000      0.0000
          2      -0.0000   9743.8760      0.0000          -0.0000   9756.9650      0.0000
          3       0.0000      0.0000   9743.8760           0.0000      0.0000   9756.9650
          (    9743.8760      0.0000      0.0000 ) (    9756.9650      0.0000      0.0000 )
```

The susceptibility's mean is -33.6. For a cell of 54.7 Å³ that is -1.019×10⁻⁶ by volume, so the sample's own field adds −(8π/3) × (-1.019) = 8.54 ppm. Atom 1's tensor without that term has the diagonal 664.27, 664.27, 664.27, whose mean is 664.27. With the term, and averaged over like atoms, Cl1 has 672.81 ppm. Like atoms differ by at most 0.00 ppm before they are averaged.

| Site | σ₁₁ | σ₂₂ | σ₃₃ | Isotropic |
| --- | --- | --- | --- | --- |
| Cl1 | 672.8 | 672.8 | 672.8 | 672.8 |
| Tl1 | 9752.4 | 9752.4 | 9752.4 | 9752.4 |

| Site | Atoms | Isotropic shielding (ppm) | Span (ppm) | Skew |
| --- | --- | --- | --- | --- |
| Cl1 | 1 | 666.9 ± 5.9 | 0.0 ± <0.1 | none |
| Tl1 | 1 | 9753.2 ± 0.8 | 0.0 ± <0.1 | none |

### Cs2KTlF6, a competing phase

Within 0.02 Å its space group is P-1, and its cell of 10 atoms has these vectors in Å, which fix x, y and z: a₁ = (6.5604, 0.0000, 0.0000); a₂ = (3.2480, 5.7081, 0.0000); a₃ = (3.2707, 1.8646, 5.3976). Each atom's number in VASP's tables for this cell (a supercell has its own), its site and its fractional coordinates are:

```
  1 F1    0.79463 0.24249 0.21405
  2 F2    0.75960 0.69874 0.26401
  3 F2    0.24040 0.30126 0.73599
  4 F3    0.75066 0.73604 0.78637
  5 F3    0.24934 0.26396 0.21363
  6 F1    0.20537 0.75751 0.78595
  7 K1    0.50000 0.00000 0.50000
  8 Cs1   0.25023 0.74991 0.24964
  9 Cs1   0.74977 0.25009 0.75036
 10 Tl1   0.00000 0.50000 0.00000
```

| Site | Atoms in the cell | Neighbours (within 1.2 times either atom's nearest, as they are or scaled by covalent radii, with no atom but hydrogen between; a cation among anions lists only those) |
| --- | --- | --- |
| F1 | 2 | 1 Tl at 2.16 Å; 1 K at 2.51 Å; 4 Cs at 3.14–3.48 Å |
| F2 | 2 | 1 Tl at 2.16 Å; 1 K at 2.51 Å; 4 Cs at 3.10–3.53 Å |
| F3 | 2 | 1 Tl at 2.17 Å; 1 K at 2.51 Å; 4 Cs at 3.18–3.42 Å |
| K1 | 1 | 6 F at 2.51 Å |
| Cs1 | 2 | 12 F at 3.10–3.53 Å |
| Tl1 | 1 | 6 F at 2.16 Å |

The main mesh makes the crystal repeat after at least 32.8 Å, with 125 k-points. On it r²SCAN-L's least direct gap is 4.50 eV. VASP's susceptibility, in 10⁻⁶ cm³ per mole of cells, and its tensors, in ppm, are:

```
Approximate magnetic susceptibility, vGv (10^-6 cm^3/mole)
     1       -126.725138          0.145732          0.118079
     2          0.074787       -127.041291          0.956719
     3          0.136334          0.991591       -127.542410

CSA tensor (J. Mason, Solid State Nucl. Magn. Reson. 2, 285 (1993))
  for chemical shielding  (including the isotropic core contribution)
  BDIR labels direction of applied magnetic field (i.e. B0)
  For BDIR==1, B0 along x-axis, etc.
  Induced field listed along cartesian directions for each BDIR
 ------------------------------------------------------------------------------------------
                 EXCLUDING G=0 CONTRIBUTION              INCLUDING G=0 CONTRIBUTION
 ------------------------------------------------------------------------------------------
  ion  BDIR            X           Y           Z                X           Y           Z
          (   iso_shield        span        skew ) (   iso_shield        span        skew )
 ------------------------------------------------------------------------------------------
    1     1     253.8555     47.9374    -54.1797         264.9192     47.9277    -54.1881
          2      48.5795    219.2632    -40.0269          48.5776    230.3392    -40.0559
          3     -54.1604    -40.2619    226.5848         -54.1681    -40.2962    237.6799
          (     233.2345    148.7552      0.9531 ) (     244.3128    148.7965      0.9527 )
    2     1     181.6085     -4.0452     -2.2451         192.6722     -4.0549     -2.2535
          2      -4.0700    269.0190     71.1232          -4.0719    280.0950     71.0942
          3      -1.9487     71.5431    248.0491          -1.9564     71.5088    259.1442
          (     232.8922    149.5087      0.9278 ) (     243.9705    149.4960      0.9272 )
    3     1     181.6085     -4.0452     -2.2451         192.6722     -4.0549     -2.2535
          2      -4.0700    269.0190     71.1232          -4.0719    280.0950     71.0942
          3      -1.9487     71.5431    248.0491          -1.9564     71.5088    259.1442
          (     232.8922    149.5087      0.9278 ) (     243.9705    149.4960      0.9272 )
    4     1     262.3773    -46.7624     57.0282         273.4410    -46.7721     57.0199
          2     -47.5697    213.2493    -34.6942         -47.5716    224.3253    -34.7232
          3      56.6593    -35.3143    228.6664          56.6516    -35.3485    239.7615
          (     234.7643    148.9538      0.9772 ) (     245.8426    148.9831      0.9768 )
    5     1     262.3773    -46.7624     57.0282         273.4410    -46.7721     57.0199
          2     -47.5697    213.2493    -34.6942         -47.5716    224.3253    -34.7232
          3      56.6593    -35.3143    228.6664          56.6516    -35.3485    239.7615
          (     234.7643    148.9538      0.9772 ) (     245.8426    148.9831      0.9768 )
    6     1     253.8555     47.9374    -54.1797         264.9192     47.9277    -54.1881
          2      48.5795    219.2632    -40.0269          48.5776    230.3392    -40.0559
          3     -54.1604    -40.2619    226.5848         -54.1681    -40.2962    237.6799
          (     233.2345    148.7552      0.9531 ) (     244.3128    148.7965      0.9527 )
    7     1    1183.4483     -0.5892     -0.5959        1194.5120     -0.5989     -0.6043
          2       0.0251   1185.5762     -1.1121           0.0232   1196.6522     -1.1411
          3      -0.6679      0.5580   1185.7322          -0.6756      0.5238   1196.8274
          (    1184.9189      2.7638     -0.6562 ) (    1195.9972      2.8229     -0.6226 )
    8     1    5699.8159     -3.7702      0.4336        5710.8796     -3.7799      0.4252
          2      -4.4455   5705.5740     -4.3837          -4.4474   5716.6500     -4.4128
          3       0.4599     -6.1829   5707.2021           0.4522     -6.2171   5718.2973
          (    5704.1973     15.3484      0.2425 ) (    5715.2756     15.4096      0.2433 )
    9     1    5699.8159     -3.7702      0.4336        5710.8796     -3.7799      0.4252
          2      -4.4455   5705.5740     -4.3837          -4.4474   5716.6500     -4.4128
          3       0.4599     -6.1829   5707.2021           0.4522     -6.2171   5718.2973
          (    5704.1973     15.3484      0.2425 ) (    5715.2756     15.4096      0.2433 )
   10     1    8339.8156     -0.5882     -1.3807        8350.8793     -0.5980     -1.3891
          2       0.1715   8344.1417     -1.6954           0.1696   8355.2177     -1.7244
          3      -1.4133      0.2221   8344.1605          -1.4210      0.1878   8355.2556
          (    8342.7059      5.6795     -0.5245 ) (    8353.7842      5.7378     -0.5083 )
```

The susceptibility's mean is -127.1. For a cell of 202.1 Å³ that is -1.044×10⁻⁶ by volume, so the sample's own field adds −(8π/3) × (-1.044) = 8.75 ppm. Atom 1's tensor without that term has the diagonal 253.86, 219.26, 226.58, whose mean is 233.23. With the term, and averaged over like atoms, F1 has 241.98 ppm. Like atoms differ by at most 0.00 ppm before they are averaged.

| Site | σ₁₁ | σ₂₂ | σ₃₃ | Isotropic |
| --- | --- | --- | --- | --- |
| F1 | 191.2 | 194.7 | 340.0 | 242.0 |
| F2 | 190.0 | 195.5 | 339.5 | 241.6 |
| F3 | 193.3 | 195.0 | 342.3 | 243.5 |
| K1 | 1191.9 | 1194.2 | 1194.8 | 1193.7 |
| Cs1 | 5705.8 | 5711.7 | 5721.3 | 5712.9 |
| Tl1 | 8348.1 | 8352.4 | 8353.9 | 8351.5 |

The coarser mesh makes the crystal repeat after at least 19.7 Å, with 27 k-points. On it r²SCAN-L's least direct gap is 4.56 eV. VASP's susceptibility, in 10⁻⁶ cm³ per mole of cells, and its tensors, in ppm, are:

```
Approximate magnetic susceptibility, vGv (10^-6 cm^3/mole)
     1       -127.214862         -0.078764          0.034528
     2         -0.365923       -128.930943          1.012273
     3         -0.230180          1.081060       -128.538181

CSA tensor (J. Mason, Solid State Nucl. Magn. Reson. 2, 285 (1993))
  for chemical shielding  (including the isotropic core contribution)
  BDIR labels direction of applied magnetic field (i.e. B0)
  For BDIR==1, B0 along x-axis, etc.
  Induced field listed along cartesian directions for each BDIR
 ------------------------------------------------------------------------------------------
                 EXCLUDING G=0 CONTRIBUTION              INCLUDING G=0 CONTRIBUTION
 ------------------------------------------------------------------------------------------
  ion  BDIR            X           Y           Z                X           Y           Z
          (   iso_shield        span        skew ) (   iso_shield        span        skew )
 ------------------------------------------------------------------------------------------
    1     1     253.8324     47.8000    -54.3340         264.9341     47.8137    -54.3267
          2      48.4287    219.3918    -40.1782          48.4652    230.5983    -40.2056
          3     -54.2979    -40.2940    226.6393         -54.2763    -40.3332    237.8080
          (     233.2878    148.9203      0.9505 ) (     244.4468    148.9319      0.9506 )
    2     1     181.3996     -4.1418     -2.3069         192.5013     -4.1282     -2.2996
          2      -4.2023    269.2068     71.0917          -4.1658    280.4134     71.0642
          3      -2.1158     71.5454    248.2093          -2.0942     71.5062    259.3780
          (     232.9386    149.8782      0.9231 ) (     244.0976    149.9243      0.9218 )
    3     1     181.3996     -4.1418     -2.3069         192.5013     -4.1282     -2.2996
          2      -4.2023    269.2068     71.0917          -4.1658    280.4134     71.0642
          3      -2.1158     71.5454    248.2093          -2.0942     71.5062    259.3780
          (     232.9386    149.8782      0.9231 ) (     244.0976    149.9243      0.9218 )
    4     1     262.2762    -47.0383     56.9864         273.3779    -47.0246     56.9938
          2     -47.7063    213.2735    -34.7593         -47.6698    224.4801    -34.7867
          3      56.5804    -35.3601    228.8155          56.6020    -35.3993    239.9842
          (     234.7884    149.2320      0.9731 ) (     245.9474    149.1861      0.9740 )
    5     1     262.2762    -47.0383     56.9864         273.3779    -47.0246     56.9938
          2     -47.7063    213.2735    -34.7593         -47.6698    224.4801    -34.7867
          3      56.5804    -35.3601    228.8155          56.6020    -35.3993    239.9842
          (     234.7884    149.2320      0.9731 ) (     245.9474    149.1861      0.9740 )
    6     1     253.8324     47.8000    -54.3340         264.9341     47.8137    -54.3267
          2      48.4287    219.3918    -40.1782          48.4652    230.5983    -40.2056
          3     -54.2979    -40.2940    226.6393         -54.2763    -40.3332    237.8080
          (     233.2878    148.9203      0.9505 ) (     244.4468    148.9319      0.9506 )
    7     1    1183.4138     -0.6611     -0.6550        1194.5155     -0.6475     -0.6477
          2      -0.0566   1185.6055     -1.1242          -0.0201   1196.8121     -1.1516
          3      -0.7195      0.5318   1185.7806          -0.6980      0.4926   1196.9493
          (    1184.9333      2.9054     -0.6722 ) (    1196.0923      2.9869     -0.6474 )
    8     1    5699.0778     -4.0993      0.1896        5710.1795     -4.0856      0.1969
          2      -4.7969   5705.2558     -4.5362          -4.7604   5716.4624     -4.5636
          3       0.1936     -6.3263   5706.9548           0.2152     -6.3655   5718.1235
          (    5703.7628     16.2279      0.1745 ) (    5714.9218     16.2833      0.1827 )
    9     1    5699.0778     -4.0993      0.1896        5710.1795     -4.0856      0.1969
          2      -4.7969   5705.2558     -4.5362          -4.7604   5716.4624     -4.5636
          3       0.1936     -6.3263   5706.9548           0.2152     -6.3655   5718.1235
          (    5703.7628     16.2279      0.1745 ) (    5714.9218     16.2833      0.1827 )
   10     1    8339.8726     -0.6264     -1.4250        8350.9743     -0.6128     -1.4177
          2       0.1300   8344.1978     -1.6921           0.1665   8355.4044     -1.7195
          3      -1.4378      0.2102   8344.2611          -1.4163      0.1710   8355.4298
          (    8342.7771      5.7342     -0.5293 ) (    8353.9361      5.8268     -0.5145 )
```

The susceptibility's mean is -128.2. For a cell of 202.1 Å³ that is -1.053×10⁻⁶ by volume, so the sample's own field adds −(8π/3) × (-1.053) = 8.83 ppm. Atom 1's tensor without that term has the diagonal 253.83, 219.39, 226.64, whose mean is 233.29. With the term, and averaged over like atoms, F1 has 242.11 ppm. Like atoms differ by at most 0.00 ppm before they are averaged.

| Site | σ₁₁ | σ₂₂ | σ₃₃ | Isotropic |
| --- | --- | --- | --- | --- |
| F1 | 191.2 | 194.9 | 340.2 | 242.1 |
| F2 | 189.8 | 195.7 | 339.7 | 241.8 |
| F3 | 193.2 | 195.2 | 342.4 | 243.6 |
| K1 | 1191.9 | 1194.4 | 1195.0 | 1193.8 |
| Cs1 | 5704.9 | 5711.6 | 5721.3 | 5712.6 |
| Tl1 | 8348.2 | 8352.6 | 8354.1 | 8351.6 |

| Site | Atoms | Isotropic shielding (ppm) | Span (ppm) | Skew |
| --- | --- | --- | --- | --- |
| F1 | 2 | 242.0 ± 0.1 | 148.8 ± 0.1 | +0.95 |
| F2 | 2 | 241.6 ± 0.1 | 149.5 ± 0.4 | +0.93 |
| F3 | 2 | 243.5 ± 0.1 | 149.0 ± 0.2 | +0.98 |
| K1 | 1 | 1193.7 ± 0.1 | 2.9 ± 0.2 | -0.58 |
| Cs1 | 2 | 5712.9 ± 0.4 | 15.5 ± 0.9 | +0.25 |
| Tl1 | 1 | 8351.5 ± 0.1 | 5.8 ± 0.1 | -0.49 |

### Shifts

F's mean shielding in KRb2TlF6 is 262.4 ppm, so F1 has a shift of 262.4 − (183.1) = +79.3 ppm. The others follow in the same way.

| Element | Reference | Its mean shielding (ppm) |
| --- | --- | --- |
| F | KRb2TlF6 | 262.4 |
| Cl | Cs3TlCl6 | 619.6 |
| K | KRb2TlF6 | 1201.9 |
| Rb | KRb2TlF6 | 3224.4 |
| Cs | Cs3TlCl6 | 5667.1 |
| Tl | Cs3TlCl6 | 7813.3 |

| Phase | Site | Reference | Shift (ppm) |
| --- | --- | --- | --- |
| F1-176 | F1 | KRb2TlF6 | +79.3 ± 7.3 |
| F1-176 | F2 | KRb2TlF6 | +88.7 ± 5.6 |
| F1-176 | F3 | KRb2TlF6 | +105.8 ± 2.5 |
| F1-176 | F4 | KRb2TlF6 | +62.4 ± 1.9 |
| F1-176 | F5 | KRb2TlF6 | +82.1 ± 0.9 |
| F1-176 | F6 | KRb2TlF6 | +38.2 ± 1.1 |
| F1-176 | F7 | KRb2TlF6 | +92.4 ± 9.6 |
| F1-176 | F8 | KRb2TlF6 | +25.6 ± 10.3 |
| F1-176 | F9 | KRb2TlF6 | +71.7 ± 0.2 |
| KRb2TlF6 | F1 | KRb2TlF6 | -1.2 ± <0.1 |
| KRb2TlF6 | F2 | KRb2TlF6 | -3.3 ± <0.1 |
| KRb2TlF6 | F3 | KRb2TlF6 | +4.5 ± 0.1 |
| Cs2KTlF6 | F1 | KRb2TlF6 | +20.4 ± 0.1 |
| Cs2KTlF6 | F2 | KRb2TlF6 | +20.7 ± 0.1 |
| Cs2KTlF6 | F3 | KRb2TlF6 | +18.8 ± 0.1 |
| F1-176 | Cl1 | Cs3TlCl6 | -201.3 |
| F1-176 | Cl2 | Cs3TlCl6 | -278.3 |
| F1-176 | Cl3 | Cs3TlCl6 | -169.3 |
| F1-176 | Cl4 | Cs3TlCl6 | -292.5 |
| F1-176 | Cl5 | Cs3TlCl6 | -289.4 |
| F1-176 | Cl6 | Cs3TlCl6 | -262.5 |
| F1-176 | Cl7 | Cs3TlCl6 | -297.3 |
| F1-176 | Cl8 | Cs3TlCl6 | -162.2 |
| F1-176 | Cl9 | Cs3TlCl6 | -303.0 |
| F1-176 | Cl10 | Cs3TlCl6 | -330.3 |
| F1-176 | Cl11 | Cs3TlCl6 | -289.9 |
| F1-176 | Cl12 | Cs3TlCl6 | -279.6 |
| F1-176 | Cl13 | Cs3TlCl6 | -166.4 |
| F1-176 | Cl14 | Cs3TlCl6 | -303.9 |
| F1-176 | Cl15 | Cs3TlCl6 | -307.6 |
| F1-176 | Cl16 | Cs3TlCl6 | -205.4 |
| F1-176 | Cl17 | Cs3TlCl6 | -238.4 |
| F1-176 | Cl18 | Cs3TlCl6 | -283.8 |
| Cs3TlCl6 | Cl1 | Cs3TlCl6 | +30.4 |
| Cs3TlCl6 | Cl2 | Cs3TlCl6 | +46.7 |
| Cs3TlCl6 | Cl3 | Cs3TlCl6 | +10.6 |
| Cs3TlCl6 | Cl4 | Cs3TlCl6 | -31.5 |
| Cs3TlCl6 | Cl5 | Cs3TlCl6 | -56.4 |
| Cs3TlCl6 | Cl6 | Cs3TlCl6 | -22.2 |
| Cs3TlCl6 | Cl7 | Cs3TlCl6 | +42.9 |
| KCl | Cl1 | Cs3TlCl6 | -309.9 |
| RbCl | Cl1 | Cs3TlCl6 | -280.5 |
| TlCl | Cl1 | Cs3TlCl6 | -47.3 |
| F1-176 | K1 | KRb2TlF6 | +18.0 ± 0.5 |
| F1-176 | K2 | KRb2TlF6 | +26.0 ± 1.1 |
| F1-176 | K3 | KRb2TlF6 | +26.7 ± 0.7 |
| F1-176 | K4 | KRb2TlF6 | +5.3 ± 4.3 |
| F1-176 | K5 | KRb2TlF6 | +23.0 ± 1.8 |
| KCl | K1 | KRb2TlF6 | +27.2 ± 0.3 |
| Cs2KTlF6 | K1 | KRb2TlF6 | +8.3 ± <0.1 |
| F1-176 | Rb1 | KRb2TlF6 | +108.0 ± 6.1 |
| F1-176 | Rb2 | KRb2TlF6 | +155.9 ± 9.3 |
| F1-176 | Rb3 | KRb2TlF6 | +99.1 ± 2.4 |
| F1-176 | Rb4 | KRb2TlF6 | +78.1 ± 0.3 |
| F1-176 | Rb5 | KRb2TlF6 | +82.9 ± 0.6 |
| F1-176 | Rb6 | KRb2TlF6 | +57.7 ± 0.8 |
| RbCl | Rb1 | KRb2TlF6 | +111.7 ± 0.5 |
| F1-176 | Cs1 | Cs3TlCl6 | +193.8 |
| F1-176 | Cs2 | Cs3TlCl6 | +104.0 |
| F1-176 | Cs3 | Cs3TlCl6 | +148.9 |
| F1-176 | Cs4 | Cs3TlCl6 | +200.5 |
| F1-176 | Cs5 | Cs3TlCl6 | +210.9 |
| Cs3TlCl6 | Cs1 | Cs3TlCl6 | -96.0 |
| Cs3TlCl6 | Cs2 | Cs3TlCl6 | +162.5 |
| Cs3TlCl6 | Cs3 | Cs3TlCl6 | -66.5 |
| Cs2KTlF6 | Cs1 | Cs3TlCl6 | -45.8 |
| F1-176 | Tl1 | Cs3TlCl6 | -1509.3 |
| F1-176 | Tl2 | Cs3TlCl6 | -1043.2 |
| F1-176 | Tl3 | Cs3TlCl6 | -1578.2 |
| F1-176 | Tl4 | Cs3TlCl6 | -1585.5 |
| F1-176 | Tl5 | Cs3TlCl6 | -1476.6 |
| Cs3TlCl6 | Tl1 | Cs3TlCl6 | -37.3 |
| Cs3TlCl6 | Tl2 | Cs3TlCl6 | +37.3 |
| KRb2TlF6 | Tl1 | Cs3TlCl6 | -568.1 |
| TlCl | Tl1 | Cs3TlCl6 | -1939.9 |
| Cs2KTlF6 | Tl1 | Cs3TlCl6 | -538.1 |

### Pictures

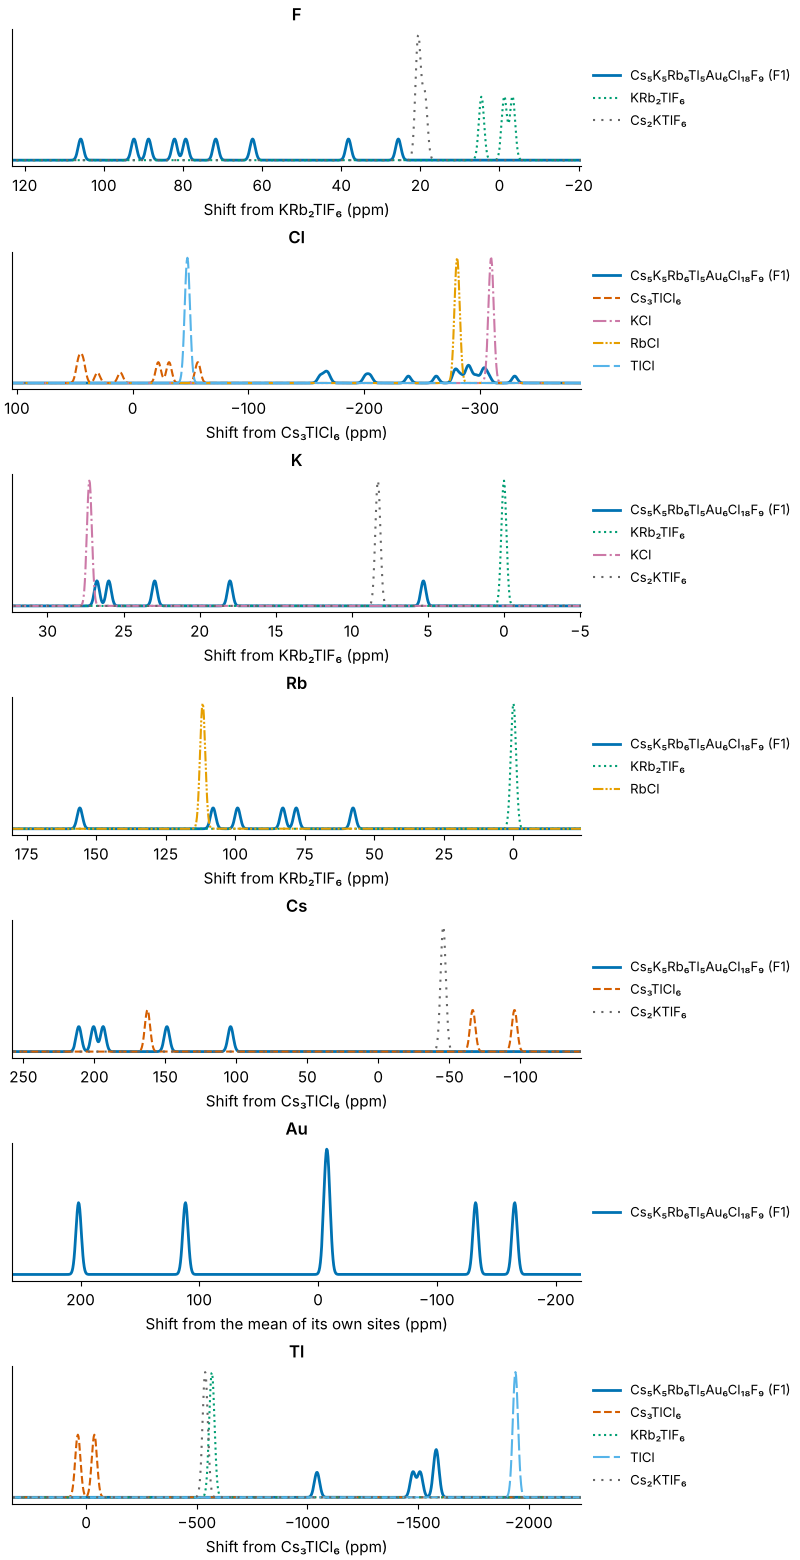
The isotropic NMR lines of Cs5K5Rb6Tl5Au6Cl18F9 (F1) and of its competing phases, as fast spinning would leave them, in r²SCAN-L. Areas follow the numbers of atoms. The widths are only for drawing, and quadrupolar shifts and broadening are left out.

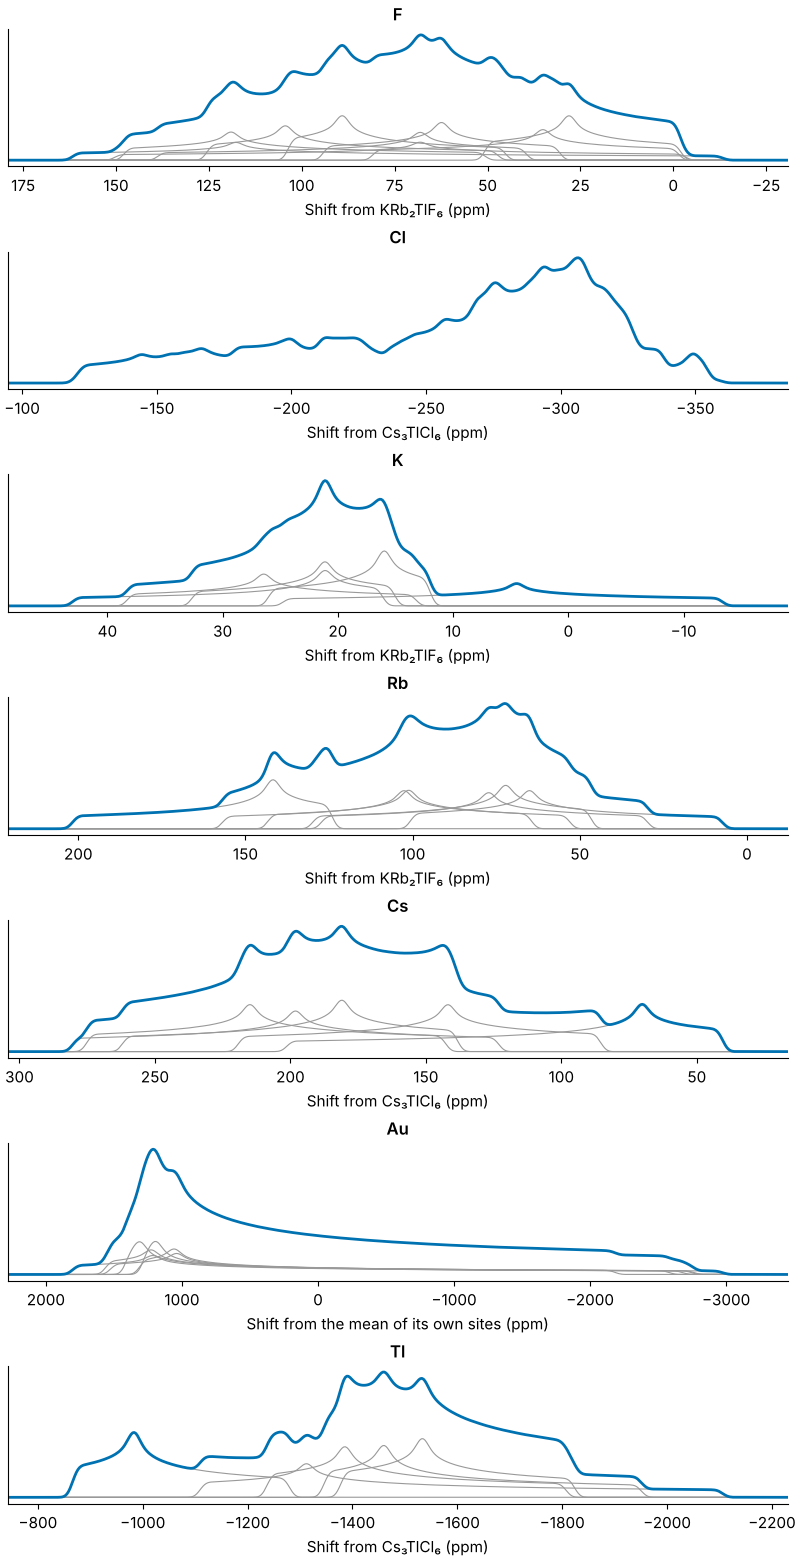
The lines of a powder of Cs5K5Rb6Tl5Au6Cl18F9 (F1-176) at rest, from the shieldings' anisotropy alone. Thick lines are the sums, and thin ones single sites. Quadrupolar and dipolar broadening are left out.

### Wall times

Each is the whole time from the start to the converged result. Like runs can differ several times over from one machine to another.

```
VASP, r²SCAN-L, NMR shieldings, Cs5K5Rb6Tl5Au6Cl18F9 (F1-176), 54 atoms, 600 eV, 2 k-points: 169.6 min on 16 virtual CPU cores (AMD EPYC)
VASP, r²SCAN-L, NMR shieldings, Cs5K5Rb6Tl5Au6Cl18F9 (F1-176), 54 atoms, 600 eV, 1 k-points: 173.8 min on 16 virtual CPU cores (AMD EPYC)
VASP, r²SCAN-L, NMR shieldings, Cs3TlCl6, 80 atoms, 600 eV, 1 k-points: 290.2 min on 60 virtual CPU cores (Intel(R) Xeon(R) Processor)
VASP, r²SCAN-L, NMR shieldings, KRb2TlF6, 20 atoms, 600 eV, 60 k-points: 64.7 min on 16 virtual CPU cores (AMD EPYC)
VASP, r²SCAN-L, NMR shieldings, KRb2TlF6, 20 atoms, 600 eV, 18 k-points: 22.1 min on 16 virtual CPU cores (AMD EPYC)
VASP, r²SCAN-L, NMR shieldings, KCl, 2 atoms, 600 eV, 500 k-points: 0.80 min on 16 virtual CPU cores (AMD EPYC)
VASP, r²SCAN-L, NMR shieldings, KCl, 2 atoms, 600 eV, 108 k-points: 0.77 min on 16 virtual CPU cores (AMD EPYC)
VASP, r²SCAN-L, NMR shieldings, RbCl, 2 atoms, 600 eV, 256 k-points: 1.0 min on 16 virtual CPU cores (Intel(R) Xeon(R) Processor @ 2.80GHz)
VASP, r²SCAN-L, NMR shieldings, RbCl, 2 atoms, 600 eV, 108 k-points: 1.9 min on 16 virtual CPU cores (AMD EPYC)
VASP, r²SCAN-L, NMR shieldings, TlCl, 2 atoms, 600 eV, 1331 k-points: 1.6 min on 16 virtual CPU cores (AMD EPYC)
VASP, r²SCAN-L, NMR shieldings, TlCl, 2 atoms, 600 eV, 512 k-points: 1.1 min on 16 virtual CPU cores (AMD EPYC)
VASP, r²SCAN-L, NMR shieldings, Cs2KTlF6, 10 atoms, 600 eV, 125 k-points: 104.9 min on 16 virtual CPU cores (AMD EPYC)
VASP, r²SCAN-L, NMR shieldings, Cs2KTlF6, 10 atoms, 600 eV, 27 k-points: 14.4 min on 16 virtual CPU cores (AMD EPYC)
```

## Core-level photoemission of Cs5K5Rb6Tl5Au6Cl18F9, polymorph F1

A core electron's binding energy is the cost of taking it out, and has two parts. The first is the depth of its level in the ground state, which follows the electrostatic potential at the atom. The second is the energy that the other electrons gain as they screen the hole. The second's change between crystals can outweigh the first's, so both are calculated. What the hole adds to the depth is E(hole) − E(ground) + the level in that supercell + the images' correction, or in a metal less the Fermi level in place of that correction. Softer PAW files move the zero of all levels, so a supercell's level differs from that in the crystal's own cell.

The depths come from the crystal's own cell, in r²SCAN at a cutoff of 500 eV, on the structure that r²SCAN+rVV10 relaxed. They are repeated in LAK, a meta-GGA of another design, for an error bar. A level includes exchange and correlation, and feels the potential over its own shell, so its shifts differ from shell to shell, and from those of the electrostatic potential at the core. The holes are made one at a time in supercells, in the same functional at 450 eV with the atoms held, and with softer PAW files for the atoms that only screen. They are made on sites that are picked to differ in depth and in neighbours, and each other site takes the screening of the one that is most like it in both.

Every energy with a hole holds a constant of that atom's PAW file, so the sums below aren't binding energies, and only their differences between crystals or sites have meaning. Each crystal's energies are counted from its own valence top, or from its Fermi level if it has no gap. A spectrometer counts from the Fermi level, whose place in a gap depends on the sample, so a measurement would shift all of one insulator's lines together, and their spacings are the safer test. Spin–orbit partners, multiplets and satellites aren't calculated.

Ordering of polymorph F1: F1-176, P1, 54 atoms, standing for orderings with 93% of the polymorph's weight at 300 K. Taken as metals: Au.

For reference, Cs3TlCl6, KRb2TlF6, KCl, RbCl, Au, TlCl and Cs2KTlF6 are relaxed in the same way and put through the same calculation. They made up the lowest mixture of competing phases at 0 K in the learned potential of the structure search. DFT may favour another mixture, so a sample that split could hold other phases, with other spectra.

### Cs5K5Rb6Tl5Au6Cl18F9, polymorph F1, ordering F1-176

Within 0.02 Å its space group is P1, and its cell of 54 atoms has these vectors in Å, which fix x, y and z: a₁ = (11.5273, -0.0533, 0.1562); a₂ = (0.0188, 12.5632, -0.0003); a₃ = (4.4267, 5.6505, 10.7793). Each atom's number in VASP's tables for this cell (a supercell has its own), its site and its fractional coordinates are:

(This output is printed above, under “Field gradients at the nuclei of Cs5K5Rb6Tl5Au6Cl18F9, polymorph F1”.)

(This table is printed above, under “NMR shieldings of Cs5K5Rb6Tl5Au6Cl18F9, polymorph F1”.)

The ground state in r²SCAN, on a 2×2×2 mesh, where the highest filled level is at 0.1190 and the lowest empty one at 3.5018 eV. Its core levels, by atom, are:

```
       N       E                     dE             d eps       ncg     rms          rms(c)
DAV:  14    -0.107251503339E+04   -0.19679E-05   -0.27008E-05  4080   0.307E-02
   1 F= -.10725150E+04 E0= -.10725150E+04  d E =-.255889E-56

the core state eigenenergies are
   1-  1s   -667.3868
   2-  1s   -667.1464
   3-  1s   -666.9554
   4-  1s   -667.0699
   5-  1s   -666.2384
   6-  1s   -667.0374
   7-  1s   -667.0654
   8-  1s   -666.5038
   9-  1s   -666.9128
  10-  1s  -2775.4523  2s   -253.4902  2p   -192.3792
  11-  1s  -2777.1676  2s   -255.1443  2p   -194.0387
  12-  1s  -2775.5480  2s   -253.5687  2p   -192.4593
  13-  1s  -2777.1571  2s   -255.1285  2p   -194.0234
  14-  1s  -2777.3113  2s   -255.3054  2p   -194.1982
  15-  1s  -2777.1611  2s   -255.1435  2p   -194.0374
  16-  1s  -2777.2023  2s   -255.1945  2p   -194.0874
  17-  1s  -2775.4929  2s   -253.5300  2p   -192.4191
  18-  1s  -2777.1229  2s   -255.1171  2p   -194.0099
  19-  1s  -2777.1593  2s   -255.1309  2p   -194.0257
  20-  1s  -2775.5461  2s   -253.5638  2p   -192.4545
  21-  1s  -2777.0743  2s   -255.0516  2p   -193.9460
  22-  1s  -2775.8262  2s   -253.8543  2p   -192.7442
  23-  1s  -2777.1019  2s   -255.0641  2p   -193.9598
  24-  1s  -2777.1321  2s   -255.1255  2p   -194.0184
  25-  1s  -2777.2658  2s   -255.2662  2p   -194.1585
  26-  1s  -2775.7162  2s   -253.7511  2p   -192.6404
  27-  1s  -2777.2926  2s   -255.2770  2p   -194.1707
  28-  1s  -3552.7223  2s   -357.2351  2p   -284.1882
  29-  1s  -3552.4712  2s   -356.9860  2p   -283.9389
  30-  1s  -3552.7011  2s   -357.2135  2p   -284.1666
  31-  1s  -3552.5980  2s   -357.1091  2p   -284.0623
  32-  1s  -3552.1263  2s   -356.6525  2p   -283.6042
  33-  1s -15107.2939  2s  -2029.3677  2p  -1803.0561  3s   -303.2448  3p   -229.3799
       3d   -106.8009
  34-  1s -15107.2942  2s  -2029.3695  2p  -1803.0576  3s   -303.2507  3p   -229.3859
       3d   -106.8069
  35-  1s -15107.1947  2s  -2029.2701  2p  -1802.9583  3s   -303.1506  3p   -229.2857
       3d   -106.7067
  36-  1s -15107.4584  2s  -2029.5284  2p  -1803.2173  3s   -303.3968  3p   -229.5318
       3d   -106.9526
  37-  1s -15106.8043  2s  -2028.8803  2p  -1802.5683  3s   -302.7624  3p   -228.8976
       3d   -106.3186
  38-  1s -15107.5093  2s  -2029.5793  2p  -1803.2683  3s   -303.4484  3p   -229.5834
       3d   -107.0042
  39-  1s -35916.5342  2s  -5656.6201  2p  -5080.2563  3s  -1182.4980  3p   -995.8489
       3d   -722.2150  4s   -222.8710  4p   -162.6002  4d    -74.3043
  40-  1s -35916.5507  2s  -5656.6343  2p  -5080.2708  3s  -1182.5088  3p   -995.8597
       3d   -722.2261  4s   -222.8763  4p   -162.6049  4d    -74.3076
  41-  1s -35916.5534  2s  -5656.6392  2p  -5080.2754  3s  -1182.5165  3p   -995.8674
       3d   -722.2335  4s   -222.8887  4p   -162.6177  4d    -74.3216
  42-  1s -35916.8030  2s  -5656.8883  2p  -5080.5245  3s  -1182.7652  3p   -996.1161
       3d   -722.4823  4s   -223.1369  4p   -162.8659  4d    -74.5696
  43-  1s -35916.3587  2s  -5656.4430  2p  -5080.0793  3s  -1182.3193  3p   -995.6702
       3d   -722.0364  4s   -222.6902  4p   -162.4192  4d    -74.1227
  44-  1s -80958.0861  2s -14324.1255  2p -12390.9416  3s  -3398.0309  3p  -2835.7330
       3d  -2236.9804  4s   -746.4912  4p   -561.0626  4d   -338.1722  4f    -90.4169
  45-  1s -80958.2559  2s -14324.2962  2p -12391.1124  3s  -3398.2000  3p  -2835.9021
       3d  -2237.1498  4s   -746.6579  4p   -561.2291  4d   -338.3385  4f    -90.5828
  46-  1s -80958.3717  2s -14324.4146  2p -12391.2308  3s  -3398.3183  3p  -2836.0204
       3d  -2237.2683  4s   -746.7762  4p   -561.3475  4d   -338.4571  4f    -90.7014
  47-  1s -80958.0804  2s -14324.1190  2p -12390.9352  3s  -3398.0225  3p  -2835.7246
       3d  -2236.9722  4s   -746.4801  4p   -561.0512  4d   -338.1605  4f    -90.4047
  48-  1s -80958.4177  2s -14324.4633  2p -12391.2793  3s  -3398.3688  3p  -2836.0709
       3d  -2237.3186  4s   -746.8295  4p   -561.4011  4d   -338.5111  4f    -90.7559
  49-  1s -80958.5292  2s -14324.5739  2p -12391.3899  3s  -3398.4793  3p  -2836.1815
       3d  -2237.4291  4s   -746.9396  4p   -561.5112  4d   -338.6210  4f    -90.8658
  50-  1s -85809.3808  2s -15317.6896  2p -13181.6113  3s  -3672.7002  3p  -3056.2816
       3d  -2419.7709  4s   -827.8869  4p   -624.7631  4d   -386.4964  4f   -122.7267
       5p    -76.3664
  51-  1s -85809.0215  2s -15317.3312  2p -13181.2526  3s  -3672.3452  3p  -3055.9267
       3d  -2419.4156  4s   -827.5360  4p   -624.4125  4d   -386.1461  4f   -122.3769
       5p    -76.0217
  52-  1s -85808.6812  2s -15316.9908  2p -13180.9125  3s  -3672.0028  3p  -3055.5843
       3d  -2419.0733  4s   -827.1918  4p   -624.0683  4d   -385.8019  4f   -122.0325
       5p    -75.6787
  53-  1s -85808.7486  2s -15317.0581  2p -13180.9798  3s  -3672.0699  3p  -3055.6514
       3d  -2419.1405  4s   -827.2587  4p   -624.1351  4d   -385.8687  4f   -122.0993
       5p    -75.7451
  54-  1s -85808.9318  2s -15317.2428  2p -13181.1646  3s  -3672.2526  3p  -3055.8341
       3d  -2419.3235  4s   -827.4387  4p   -624.3149  4d   -386.0484  4f   -122.2786
       5p    -75.9183
```

The ground state in LAK, on a 2×2×2 mesh, where the highest filled level is at 0.1412 and the lowest empty one at 3.6337 eV. Its core levels, by atom, are:

```
       N       E                     dE             d eps       ncg     rms          rms(c)
DAV:  14     0.791942401686E+03    0.98574E-05   -0.46430E-05  4440   0.336E-02
   1 F= 0.79194240E+03 E0= 0.79194240E+03  d E =-.363993E-32

the core state eigenenergies are
   1-  1s   -668.2949
   2-  1s   -668.0757
   3-  1s   -667.8921
   4-  1s   -667.9951
   5-  1s   -667.2480
   6-  1s   -667.9999
   7-  1s   -668.0294
   8-  1s   -667.4944
   9-  1s   -667.8555
  10-  1s  -2780.3319  2s   -256.2001  2p   -194.9405
  11-  1s  -2782.0042  2s   -257.8302  2p   -196.5737
  12-  1s  -2780.4421  2s   -256.2935  2p   -195.0352
  13-  1s  -2781.9846  2s   -257.8041  2p   -196.5481
  14-  1s  -2782.1470  2s   -257.9894  2p   -196.7316
  15-  1s  -2781.9885  2s   -257.8218  2p   -196.5646
  16-  1s  -2782.0458  2s   -257.8831  2p   -196.6257
  17-  1s  -2780.3428  2s   -256.2147  2p   -194.9548
  18-  1s  -2781.9702  2s   -257.8087  2p   -196.5512
  19-  1s  -2782.0074  2s   -257.8250  2p   -196.5691
  20-  1s  -2780.4788  2s   -256.3231  2p   -195.0654
  21-  1s  -2781.8998  2s   -257.7259  2p   -196.4693
  22-  1s  -2780.6937  2s   -256.5594  2p   -195.3000
  23-  1s  -2781.9526  2s   -257.7646  2p   -196.5092
  24-  1s  -2781.9775  2s   -257.8157  2p   -196.5581
  25-  1s  -2782.0778  2s   -257.9273  2p   -196.6689
  26-  1s  -2780.6215  2s   -256.4860  2p   -195.2266
  27-  1s  -2782.1224  2s   -257.9533  2p   -196.6963
  28-  1s  -3558.7636  2s   -360.2307  2p   -287.2263
  29-  1s  -3558.4957  2s   -359.9644  2p   -286.9598
  30-  1s  -3558.7462  2s   -360.2130  2p   -287.2086
  31-  1s  -3558.6012  2s   -360.0654  2p   -287.0612
  32-  1s  -3558.1376  2s   -359.6168  2p   -286.6113
  33-  1s -15123.1755  2s  -2037.6277  2p  -1812.2007  3s   -307.0904  3p   -232.9863
       3d   -109.8478
  34-  1s -15123.1896  2s  -2037.6456  2p  -1812.2181  3s   -307.1163  3p   -233.0124
       3d   -109.8740
  35-  1s -15123.0430  2s  -2037.4972  2p  -1812.0700  3s   -306.9640  3p   -232.8600
       3d   -109.7215
  36-  1s -15123.3511  2s  -2037.7974  2p  -1812.3714  3s   -307.2481  3p   -233.1438
       3d   -110.0050
  37-  1s -15122.6702  2s  -2037.1252  2p  -1811.6979  3s   -306.5943  3p   -232.4903
       3d   -109.3518
  38-  1s -15123.4080  2s  -2037.8548  2p  -1812.4287  3s   -307.3070  3p   -233.2027
       3d   -110.0639
  39-  1s -35942.2428  2s  -5671.2625  2p  -5096.1154  3s  -1188.3847  3p  -1001.9503
       3d   -729.1537  4s   -225.9482  4p   -165.5609  4d    -76.7853
  40-  1s -35942.2679  2s  -5671.2849  2p  -5096.1381  3s  -1188.4034  3p  -1001.9690
       3d   -729.1727  4s   -225.9607  4p   -165.5728  4d    -76.7956
  41-  1s -35942.2543  2s  -5671.2738  2p  -5096.1267  3s  -1188.3954  3p  -1001.9610
       3d   -729.1644  4s   -225.9580  4p   -165.5706  4d    -76.7948
  42-  1s -35942.5381  2s  -5671.5574  2p  -5096.4103  3s  -1188.6792  3p  -1002.2448
       3d   -729.4482  4s   -226.2422  4p   -165.8548  4d    -77.0789
  43-  1s -35942.0760  2s  -5671.0943  2p  -5095.9474  3s  -1188.2153  3p  -1001.7809
       3d   -728.9844  4s   -225.7772  4p   -165.3897  4d    -76.6135
  44-  1s -80992.1943  2s -14345.6949  2p -12414.5939  3s  -3407.7034  3p  -2845.9527
       3d  -2248.5244  4s   -751.1031  4p   -565.6146  4d   -342.7663  4f    -94.3681
  45-  1s -80992.3732  2s -14345.8752  2p -12414.7742  3s  -3407.8818  3p  -2846.1310
       3d  -2248.7031  4s   -751.2786  4p   -565.7900  4d   -342.9417  4f    -94.5429
  46-  1s -80992.4850  2s -14345.9896  2p -12414.8886  3s  -3407.9960  3p  -2846.2452
       3d  -2248.8174  4s   -751.3928  4p   -565.9043  4d   -343.0562  4f    -94.6573
  47-  1s -80992.2086  2s -14345.7087  2p -12414.6078  3s  -3407.7143  3p  -2845.9635
       3d  -2248.5356  4s   -751.1096  4p   -565.6208  4d   -342.7722  4f    -94.3732
  48-  1s -80992.5231  2s -14346.0303  2p -12414.9292  3s  -3408.0387  3p  -2846.2880
       3d  -2248.8600  4s   -751.4388  4p   -565.9507  4d   -343.1030  4f    -94.7047
  49-  1s -80992.6146  2s -14346.1204  2p -12415.0193  3s  -3408.1299  3p  -2846.3792
       3d  -2248.9510  4s   -751.5312  4p   -566.0431  4d   -343.1954  4f    -94.7974
  50-  1s -85844.2367  2s -15339.9317  2p -13206.1829  3s  -3682.7662  3p  -3066.9568
       3d  -2431.7757  4s   -832.6838  4p   -629.4991  4d   -391.3041  4f   -126.9803
       5p    -77.8337
  51-  1s -85843.8747  2s -15339.5738  2p -13205.8246  3s  -3682.4136  3p  -3066.6043
       3d  -2431.4226  4s   -832.3386  4p   -629.1546  4d   -390.9604  4f   -126.6377
       5p    -77.5124
  52-  1s -85843.5130  2s -15339.2083  2p -13205.4595  3s  -3682.0439  3p  -3066.2345
       3d  -2431.0532  4s   -831.9632  4p   -628.7787  4d   -390.5839  4f   -126.2603
       5p    -77.1182
  53-  1s -85843.5887  2s -15339.2836  2p -13205.5348  3s  -3682.1190  3p  -3066.3096
       3d  -2431.1284  4s   -832.0382  4p   -628.8536  4d   -390.6588  4f   -126.3352
       5p    -77.1924
  54-  1s -85843.7778  2s -15339.4745  2p -13205.7258  3s  -3682.3071  3p  -3066.4977
       3d  -2431.3169  4s   -832.2225  4p   -629.0377  4d   -390.8428  4f   -126.5185
       5p    -77.3661
```

A level's depth is the highest filled level less its own energy:

| Site | Shell | Depth in r²SCAN (eV) | Depth in LAK (eV) |
| --- | --- | --- | --- |
| F1 | 1s | 667.506 | 668.436 |
| F2 | 1s | 667.265 | 668.217 |
| F3 | 1s | 667.074 | 668.033 |
| F4 | 1s | 667.189 | 668.136 |
| F5 | 1s | 666.357 | 667.389 |
| F6 | 1s | 667.156 | 668.141 |
| F7 | 1s | 667.184 | 668.171 |
| F8 | 1s | 666.623 | 667.636 |
| F9 | 1s | 667.032 | 667.997 |
| Cl1 | 2p | 192.498 | 195.082 |
| Cl2 | 2p | 194.158 | 196.715 |
| Cl3 | 2p | 192.578 | 195.176 |
| Cl4 | 2p | 194.142 | 196.689 |
| Cl5 | 2p | 194.317 | 196.873 |
| Cl6 | 2p | 194.156 | 196.706 |
| Cl7 | 2p | 194.206 | 196.767 |
| Cl8 | 2p | 192.538 | 195.096 |
| Cl9 | 2p | 194.129 | 196.692 |
| Cl10 | 2p | 194.145 | 196.710 |
| Cl11 | 2p | 192.573 | 195.207 |
| Cl12 | 2p | 194.065 | 196.611 |
| Cl13 | 2p | 192.863 | 195.441 |
| Cl14 | 2p | 194.079 | 196.650 |
| Cl15 | 2p | 194.137 | 196.699 |
| Cl16 | 2p | 194.278 | 196.810 |
| Cl17 | 2p | 192.759 | 195.368 |
| Cl18 | 2p | 194.290 | 196.838 |
| K1 | 2p | 284.307 | 287.368 |
| K2 | 2p | 284.058 | 287.101 |
| K3 | 2p | 284.286 | 287.350 |
| K4 | 2p | 284.181 | 287.202 |
| K5 | 2p | 283.723 | 286.753 |
| Rb1 | 3d | 106.920 | 109.989 |
| Rb2 | 3d | 106.926 | 110.015 |
| Rb3 | 3d | 106.826 | 109.863 |
| Rb4 | 3d | 107.072 | 110.146 |
| Rb5 | 3d | 106.438 | 109.493 |
| Rb6 | 3d | 107.123 | 110.205 |
| Cs1 | 3d | 722.334 | 729.295 |
| Cs2 | 3d | 722.345 | 729.314 |
| Cs3 | 3d | 722.353 | 729.306 |
| Cs4 | 3d | 722.601 | 729.589 |
| Cs5 | 3d | 722.155 | 729.126 |
| Au1 | 4f | 90.536 | 94.509 |
| Au2 | 4f | 90.702 | 94.684 |
| Au3 | 4f | 90.820 | 94.799 |
| Au4 | 4f | 90.524 | 94.514 |
| Au5 | 4f | 90.875 | 94.846 |
| Au6 | 4f | 90.985 | 94.939 |
| Tl1 | 4f | 122.846 | 127.121 |
| Tl2 | 4f | 122.496 | 126.779 |
| Tl3 | 4f | 122.151 | 126.401 |
| Tl4 | 4f | 122.218 | 126.476 |
| Tl5 | 4f | 122.398 | 126.660 |

Its holes are made in a supercell of 54 atoms, in which a hole's images lie at least 11.5 Å away. The electron leaves the cell, whose charge a uniform background cancels.

The charge's images are screened by the electrons' permittivity, which r²SCAN gives, for independent particles and at zero frequency, as:

```
  frequency dependent      REAL DIELECTRIC FUNCTION (independent particle, no local field effects) density-density
     E(ev)        X           Y           Z
  ------------------------------------------------
    0.000000    3.197691    3.177619    3.183121
```

Only the diagonal is shown and used.

With it, Ewald's sum for a point charge in this supercell gives 0.561 eV, which the images have taken off the hole's energy and is added back.

A hole in F1's 1s shell, on a 2×2×2 mesh. The settings with the hole are below, and then the last cycles without it and with it.

```
ENCUT = 450
LREAL = Auto
NBANDS = 205
ISMEAR = 0
SIGMA = 0.03
METAGGA = R2SCAN
ICORELEVEL = 2
CLNT = 1
CLN = 1
CLL = 0
CLZ = 1
NELECT = 392.0

       N       E                     dE             d eps       ncg     rms          rms(c)
DAV:   7    -0.104256475842E+04    0.12837E-03   -0.89802E-04  4245   0.107E-01    0.469E-02
DAV:   8    -0.104256473572E+04    0.22694E-04   -0.15068E-04  2955   0.421E-02
   1 F= -.10425647E+04 E0= -.10425647E+04  d E =-.796510E-13
the core state eigenenergies are
   1-  1s   -668.6730

       N       E                     dE             d eps       ncg     rms          rms(c)
DAV:  11    -0.122020443914E+04    0.53657E-04   -0.30466E-03  3885   0.158E-01    0.865E-02
DAV:  12    -0.122020439005E+04    0.49092E-04   -0.46096E-04  3465   0.700E-02
   1 F= -.12202044E+04 E0= -.12202044E+04  d E =-.159401E-13
```

VASP's list of core levels for the supercell without the hole has it at -668.6730 eV. So the hole adds (-1220.204) − (-1042.565) + (-668.673) + 0.561 = -845.752 eV to the level's depth.

A hole in F3's 1s shell, on a 2×2×2 mesh. The settings with the hole are below, and then the last cycles without it and with it.

```
ENCUT = 450
LREAL = Auto
NBANDS = 205
ISMEAR = 0
SIGMA = 0.03
METAGGA = R2SCAN
ICORELEVEL = 2
CLNT = 1
CLN = 1
CLL = 0
CLZ = 1
NELECT = 392.0

       N       E                     dE             d eps       ncg     rms          rms(c)
DAV:   7    -0.104256658323E+04    0.22065E-03   -0.21468E-03  3645   0.142E-01    0.611E-02
DAV:   8    -0.104256656740E+04    0.15829E-04   -0.32045E-04  3120   0.563E-02
   1 F= -.10425666E+04 E0= -.10425666E+04  d E =-.272041E-15
the core state eigenenergies are
   1-  1s   -668.2267

       N       E                     dE             d eps       ncg     rms          rms(c)
DAV:  13    -0.122044784046E+04    0.17323E-04   -0.65906E-04  3945   0.749E-02    0.322E-02
DAV:  14    -0.122044784809E+04   -0.76295E-05   -0.17167E-04  3075   0.367E-02
   1 F= -.12204478E+04 E0= -.12204478E+04  d E =-.349064E-22
```

VASP's list of core levels for the supercell without the hole has it at -668.2267 eV. So the hole adds (-1220.448) − (-1042.567) + (-668.227) + 0.561 = -845.547 eV to the level's depth.

A hole in F4's 1s shell, on a 2×2×2 mesh. The settings with the hole are below, and then the last cycles without it and with it.

```
ENCUT = 450
LREAL = Auto
NBANDS = 205
ISMEAR = 0
SIGMA = 0.03
METAGGA = R2SCAN
ICORELEVEL = 2
CLNT = 1
CLN = 1
CLL = 0
CLZ = 1
NELECT = 392.0

       N       E                     dE             d eps       ncg     rms          rms(c)
DAV:   7    -0.104256472727E+04    0.11945E-03   -0.12201E-03  3930   0.114E-01    0.522E-02
DAV:   8    -0.104256469800E+04    0.29274E-04   -0.19898E-04  3135   0.492E-02
   1 F= -.10425647E+04 E0= -.10425647E+04  d E =-.625382E-15
the core state eigenenergies are
   1-  1s   -668.3485

       N       E                     dE             d eps       ncg     rms          rms(c)
DAV:  13    -0.122011904227E+04    0.89067E-04   -0.55249E-04  4035   0.728E-02    0.773E-02
DAV:  14    -0.122011900589E+04    0.36382E-04   -0.44928E-04  3600   0.784E-02
   1 F= -.12201190E+04 E0= -.12201190E+04  d E =-.164533E-23
```

VASP's list of core levels for the supercell without the hole has it at -668.3485 eV. So the hole adds (-1220.119) − (-1042.565) + (-668.348) + 0.561 = -845.342 eV to the level's depth.

A hole in F5's 1s shell, on a 2×2×2 mesh. The settings with the hole are below, and then the last cycles without it and with it.

```
ENCUT = 450
LREAL = Auto
NBANDS = 205
ISMEAR = 0
SIGMA = 0.03
METAGGA = R2SCAN
ICORELEVEL = 2
CLNT = 1
CLN = 1
CLL = 0
CLZ = 1
NELECT = 392.0

       N       E                     dE             d eps       ncg     rms          rms(c)
DAV:   7    -0.104256264188E+04    0.99608E-04   -0.16934E-03  3705   0.128E-01    0.603E-02
DAV:   8    -0.104256261654E+04    0.25341E-04   -0.23435E-04  3060   0.556E-02
   1 F= -.10425626E+04 E0= -.10425626E+04  d E =-.127410E-13
the core state eigenenergies are
   1-  1s   -667.5703

       N       E                     dE             d eps       ncg     rms          rms(c)
DAV:  12    -0.122069525917E+04   -0.11779E-03   -0.12686E-03  3615   0.984E-02    0.665E-02
DAV:  13    -0.122069529363E+04   -0.34454E-04   -0.24570E-04  3150   0.415E-02
   1 F= -.12206953E+04 E0= -.12206953E+04  d E =-.237858E-24
```

VASP's list of core levels for the supercell without the hole has it at -667.5703 eV. So the hole adds (-1220.695) − (-1042.563) + (-667.570) + 0.561 = -845.142 eV to the level's depth.

A hole in F6's 1s shell, on a 2×2×2 mesh. The settings with the hole are below, and then the last cycles without it and with it.

```
ENCUT = 450
LREAL = Auto
NBANDS = 205
ISMEAR = 0
SIGMA = 0.03
METAGGA = R2SCAN
ICORELEVEL = 2
CLNT = 1
CLN = 1
CLL = 0
CLZ = 1
NELECT = 392.0

       N       E                     dE             d eps       ncg     rms          rms(c)
DAV:   7    -0.104256780731E+04    0.24508E-03   -0.22765E-03  3555   0.145E-01    0.621E-02
DAV:   8    -0.104256779430E+04    0.13013E-04   -0.34330E-04  3120   0.580E-02
   1 F= -.10425678E+04 E0= -.10425678E+04  d E =-.800955E-14
the core state eigenenergies are
   1-  1s   -668.3173

       N       E                     dE             d eps       ncg     rms          rms(c)
DAV:  12    -0.122020457438E+04    0.77436E-04   -0.53374E-04  3735   0.867E-02    0.794E-02
DAV:  13    -0.122020458474E+04   -0.10355E-04   -0.38874E-04  3540   0.515E-02
   1 F= -.12202046E+04 E0= -.12202046E+04  d E =-.420862E-28
```

VASP's list of core levels for the supercell without the hole has it at -668.3173 eV. So the hole adds (-1220.205) − (-1042.568) + (-668.317) + 0.561 = -845.393 eV to the level's depth.

A hole in F7's 1s shell, on a 2×2×2 mesh. The settings with the hole are below, and then the last cycles without it and with it.

```
ENCUT = 450
LREAL = Auto
NBANDS = 205
ISMEAR = 0
SIGMA = 0.03
METAGGA = R2SCAN
ICORELEVEL = 2
CLNT = 1
CLN = 1
CLL = 0
CLZ = 1
NELECT = 392.0

       N       E                     dE             d eps       ncg     rms          rms(c)
DAV:   7    -0.104256318091E+04    0.11388E-03   -0.10485E-03  3705   0.104E-01    0.507E-02
DAV:   8    -0.104256315480E+04    0.26106E-04   -0.17294E-04  3060   0.442E-02
   1 F= -.10425632E+04 E0= -.10425632E+04  d E =-.525828E-15
the core state eigenenergies are
   1-  1s   -668.3858

       N       E                     dE             d eps       ncg     rms          rms(c)
DAV:  13    -0.122027138121E+04    0.86480E-04   -0.48171E-04  3735   0.831E-02    0.447E-02
DAV:  14    -0.122027136926E+04    0.11949E-04   -0.30832E-04  3765   0.432E-02
   1 F= -.12202714E+04 E0= -.12202714E+04  d E =-.214047E-11
```

VASP's list of core levels for the supercell without the hole has it at -668.3858 eV. So the hole adds (-1220.271) − (-1042.563) + (-668.386) + 0.561 = -845.533 eV to the level's depth.

A hole in F8's 1s shell, on a 2×2×2 mesh. The settings with the hole are below, and then the last cycles without it and with it.

```
ENCUT = 450
LREAL = Auto
NBANDS = 205
ISMEAR = 0
SIGMA = 0.03
METAGGA = R2SCAN
ICORELEVEL = 2
CLNT = 1
CLN = 1
CLL = 0
CLZ = 1
NELECT = 392.0

       N       E                     dE             d eps       ncg     rms          rms(c)
DAV:   7    -0.104256318160E+04    0.13790E-03   -0.13594E-03  3495   0.117E-01    0.544E-02
DAV:   8    -0.104256316038E+04    0.21218E-04   -0.22172E-04  3090   0.486E-02
   1 F= -.10425632E+04 E0= -.10425632E+04  d E =-.484656E-15
the core state eigenenergies are
   1-  1s   -667.8350

       N       E                     dE             d eps       ncg     rms          rms(c)
DAV:  14    -0.122050489950E+04    0.14038E-03   -0.47724E-04  3600   0.660E-02    0.488E-02
DAV:  15    -0.122050488510E+04    0.14407E-04   -0.22061E-04  3120   0.445E-02
   1 F= -.12205049E+04 E0= -.12205049E+04  d E =-.335878E-11
```

VASP's list of core levels for the supercell without the hole has it at -667.8350 eV. So the hole adds (-1220.505) − (-1042.563) + (-667.835) + 0.561 = -845.216 eV to the level's depth.

A hole in F9's 1s shell, on a 2×2×2 mesh. The settings with the hole are below, and then the last cycles without it and with it.

```
ENCUT = 450
LREAL = Auto
NBANDS = 205
ISMEAR = 0
SIGMA = 0.03
METAGGA = R2SCAN
ICORELEVEL = 2
CLNT = 1
CLN = 1
CLL = 0
CLZ = 1
NELECT = 392.0

       N       E                     dE             d eps       ncg     rms          rms(c)
DAV:   7    -0.104256939227E+04    0.12455E-03   -0.14833E-03  3645   0.123E-01    0.564E-02
DAV:   8    -0.104256937290E+04    0.19377E-04   -0.21281E-04  3105   0.464E-02
   1 F= -.10425694E+04 E0= -.10425694E+04  d E =-.205274E-14
the core state eigenenergies are
   1-  1s   -668.2187

       N       E                     dE             d eps       ncg     rms          rms(c)
DAV:  15    -0.122036636276E+04    0.54036E-04   -0.13020E-04  2280   0.516E-02    0.295E-02
DAV:  16    -0.122036635941E+04    0.33468E-05   -0.15829E-04  3030   0.408E-02
   1 F= -.12203664E+04 E0= -.12203664E+04  d E =-.546343E-13
```

VASP's list of core levels for the supercell without the hole has it at -668.2187 eV. So the hole adds (-1220.366) − (-1042.569) + (-668.219) + 0.561 = -845.455 eV to the level's depth.

A hole in Cl1's 2p shell, on a 2×2×2 mesh. The settings with the hole are below, and then the last cycles without it and with it.

```
ENCUT = 450
LREAL = Auto
NBANDS = 205
ISMEAR = 0
SIGMA = 0.03
METAGGA = R2SCAN
ICORELEVEL = 2
CLNT = 2
CLN = 2
CLL = 1
CLZ = 1
NELECT = 392.0

       N       E                     dE             d eps       ncg     rms          rms(c)
DAV:   7    -0.104259699092E+04    0.18333E-03   -0.11816E-03  3352   0.115E-01    0.518E-02
DAV:   8    -0.104259697431E+04    0.16616E-04   -0.26112E-04  2952   0.438E-02
   1 F= -.10425970E+04 E0= -.10425970E+04  d E =-.588206E-16
the core state eigenenergies are
  10-  1s  -2776.5420  2s   -254.5824  2p   -193.4711

       N       E                     dE             d eps       ncg     rms          rms(c)
DAV:  14    -0.112947103075E+04    0.81264E-04   -0.91037E-04  3632   0.921E-02    0.435E-02
DAV:  15    -0.112947102263E+04    0.81255E-05   -0.32034E-04  2960   0.442E-02
   1 F= -.11294710E+04 E0= -.11294710E+04  d E =-.235417E-15
```

VASP's list of core levels for the supercell without the hole has it at -193.4711 eV. So the hole adds (-1129.471) − (-1042.597) + (-193.471) + 0.561 = -279.784 eV to the level's depth.

A hole in Cl2's 2p shell, on a 2×2×2 mesh. The settings with the hole are below, and then the last cycles without it and with it.

```
ENCUT = 450
LREAL = Auto
NBANDS = 205
ISMEAR = 0
SIGMA = 0.03
METAGGA = R2SCAN
ICORELEVEL = 2
CLNT = 2
CLN = 2
CLL = 1
CLZ = 1
NELECT = 392.0

       N       E                     dE             d eps       ncg     rms          rms(c)
DAV:   7    -0.104258826154E+04    0.17498E-03   -0.11277E-03  3320   0.113E-01    0.509E-02
DAV:   8    -0.104258824394E+04    0.17603E-04   -0.26123E-04  2968   0.443E-02
   1 F= -.10425882E+04 E0= -.10425882E+04  d E =-.783504E-16
the core state eigenenergies are
  10-  1s  -2778.2935  2s   -256.2699  2p   -195.1643

       N       E                     dE             d eps       ncg     rms          rms(c)
DAV:  15    -0.112811204942E+04    0.64949E-04   -0.33831E-04  3104   0.618E-02    0.340E-02
DAV:  16    -0.112811206083E+04   -0.11414E-04   -0.24757E-04  2608   0.394E-02
   1 F= -.11281121E+04 E0= -.11281121E+04  d E =-.861968E-13
```

VASP's list of core levels for the supercell without the hole has it at -195.1643 eV. So the hole adds (-1128.112) − (-1042.588) + (-195.164) + 0.561 = -280.127 eV to the level's depth.

A hole in Cl5's 2p shell, on a 2×2×2 mesh. The settings with the hole are below, and then the last cycles without it and with it.

```
ENCUT = 450
LREAL = Auto
NBANDS = 205
ISMEAR = 0
SIGMA = 0.03
METAGGA = R2SCAN
ICORELEVEL = 2
CLNT = 2
CLN = 2
CLL = 1
CLZ = 1
NELECT = 392.0

       N       E                     dE             d eps       ncg     rms          rms(c)
DAV:   7    -0.104258685891E+04    0.17746E-03   -0.11192E-03  3328   0.113E-01    0.513E-02
DAV:   8    -0.104258684048E+04    0.18429E-04   -0.26379E-04  3024   0.446E-02
   1 F= -.10425868E+04 E0= -.10425868E+04  d E =-.557730E-16
the core state eigenenergies are
  10-  1s  -2778.4299  2s   -256.4249  2p   -195.3177

       N       E                     dE             d eps       ncg     rms          rms(c)
DAV:  13    -0.112790485780E+04    0.11977E-03   -0.76528E-04  4176   0.740E-02    0.805E-02
DAV:  14    -0.112790483732E+04    0.20476E-04   -0.44318E-04  3320   0.741E-02
   1 F= -.11279048E+04 E0= -.11279048E+04  d E =-.729413E-11
```

VASP's list of core levels for the supercell without the hole has it at -195.3177 eV. So the hole adds (-1127.905) − (-1042.587) + (-195.318) + 0.561 = -280.075 eV to the level's depth.

A hole in Cl8's 2p shell, on a 2×2×2 mesh. The settings with the hole are below, and then the last cycles without it and with it.

```
ENCUT = 450
LREAL = Auto
NBANDS = 205
ISMEAR = 0
SIGMA = 0.03
METAGGA = R2SCAN
ICORELEVEL = 2
CLNT = 2
CLN = 2
CLL = 1
CLZ = 1
NELECT = 392.0

       N       E                     dE             d eps       ncg     rms          rms(c)
DAV:   7    -0.104259676559E+04    0.18336E-03   -0.11979E-03  3336   0.116E-01    0.522E-02
DAV:   8    -0.104259674953E+04    0.16062E-04   -0.26174E-04  2968   0.438E-02
   1 F= -.10425967E+04 E0= -.10425967E+04  d E =-.621887E-16
the core state eigenenergies are
  10-  1s  -2776.5902  2s   -254.6281  2p   -193.5171

       N       E                     dE             d eps       ncg     rms          rms(c)
DAV:  14    -0.112950840086E+04    0.46186E-04   -0.66474E-04  3328   0.688E-02    0.473E-02
DAV:  15    -0.112950838288E+04    0.17986E-04   -0.30158E-04  2928   0.450E-02
   1 F= -.11295084E+04 E0= -.11295084E+04  d E =-.247939E-15
```

VASP's list of core levels for the supercell without the hole has it at -193.5171 eV. So the hole adds (-1129.508) − (-1042.597) + (-193.517) + 0.561 = -279.868 eV to the level's depth.

A hole in Cl9's 2p shell, on a 2×2×2 mesh. The settings with the hole are below, and then the last cycles without it and with it.

```
ENCUT = 450
LREAL = Auto
NBANDS = 205
ISMEAR = 0
SIGMA = 0.03
METAGGA = R2SCAN
ICORELEVEL = 2
CLNT = 2
CLN = 2
CLL = 1
CLZ = 1
NELECT = 392.0

       N       E                     dE             d eps       ncg     rms          rms(c)
DAV:   7    -0.104258819459E+04    0.18670E-03   -0.12133E-03  3328   0.116E-01    0.519E-02
DAV:   8    -0.104258818001E+04    0.14581E-04   -0.26781E-04  2968   0.441E-02
   1 F= -.10425882E+04 E0= -.10425882E+04  d E =-.532238E-16
the core state eigenenergies are
  10-  1s  -2778.2415  2s   -256.2370  2p   -195.1297

       N       E                     dE             d eps       ncg     rms          rms(c)
DAV:  13    -0.112802367570E+04   -0.94017E-05   -0.23331E-03  3656   0.134E-01    0.103E-01
DAV:  14    -0.112802372231E+04   -0.46605E-04   -0.50619E-04  3448   0.711E-02
   1 F= -.11280237E+04 E0= -.11280237E+04  d E =-.170851E-22
```

VASP's list of core levels for the supercell without the hole has it at -195.1297 eV. So the hole adds (-1128.024) − (-1042.588) + (-195.130) + 0.561 = -280.004 eV to the level's depth.

A hole in Cl12's 2p shell, on a 2×2×2 mesh. The settings with the hole are below, and then the last cycles without it and with it.

```
ENCUT = 450
LREAL = Auto
NBANDS = 205
ISMEAR = 0
SIGMA = 0.03
METAGGA = R2SCAN
ICORELEVEL = 2
CLNT = 2
CLN = 2
CLL = 1
CLZ = 1
NELECT = 392.0

       N       E                     dE             d eps       ncg     rms          rms(c)
DAV:   7    -0.104258760612E+04    0.17716E-03   -0.11232E-03  3344   0.113E-01    0.510E-02
DAV:   8    -0.104258758833E+04    0.17785E-04   -0.26323E-04  2968   0.444E-02
   1 F= -.10425876E+04 E0= -.10425876E+04  d E =-.693274E-16
the core state eigenenergies are
  10-  1s  -2778.1994  2s   -256.1783  2p   -195.0725

       N       E                     dE             d eps       ncg     rms          rms(c)
DAV:  13    -0.112820116307E+04    0.27709E-04   -0.61465E-04  3720   0.803E-02    0.826E-02
DAV:  14    -0.112820115247E+04    0.10600E-04   -0.47927E-04  3368   0.716E-02
   1 F= -.11282012E+04 E0= -.11282012E+04  d E =-.455323E-11
```

VASP's list of core levels for the supercell without the hole has it at -195.0725 eV. So the hole adds (-1128.201) − (-1042.588) + (-195.072) + 0.561 = -280.125 eV to the level's depth.

A hole in Cl13's 2p shell, on a 2×2×2 mesh. The settings with the hole are below, and then the last cycles without it and with it.

```
ENCUT = 450
LREAL = Auto
NBANDS = 205
ISMEAR = 0
SIGMA = 0.03
METAGGA = R2SCAN
ICORELEVEL = 2
CLNT = 2
CLN = 2
CLL = 1
CLZ = 1
NELECT = 392.0

       N       E                     dE             d eps       ncg     rms          rms(c)
DAV:   7    -0.104259635848E+04    0.17528E-03   -0.11590E-03  3312   0.114E-01    0.517E-02
DAV:   8    -0.104259634022E+04    0.18258E-04   -0.24916E-04  2944   0.438E-02
   1 F= -.10425963E+04 E0= -.10425963E+04  d E =-.598682E-16
the core state eigenenergies are
  10-  1s  -2776.9195  2s   -254.9500  2p   -193.8398

       N       E                     dE             d eps       ncg     rms          rms(c)
DAV:  13    -0.112932957589E+04   -0.19473E-03   -0.18839E-03  3720   0.145E-01    0.858E-02
DAV:  14    -0.112932957054E+04    0.53484E-05   -0.42824E-04  3208   0.626E-02
   1 F= -.11293296E+04 E0= -.11293296E+04  d E =-.650207E-15
```

VASP's list of core levels for the supercell without the hole has it at -193.8398 eV. So the hole adds (-1129.330) − (-1042.596) + (-193.840) + 0.561 = -280.012 eV to the level's depth.

A hole in Cl17's 2p shell, on a 2×2×2 mesh. The settings with the hole are below, and then the last cycles without it and with it.

```
ENCUT = 450
LREAL = Auto
NBANDS = 205
ISMEAR = 0
SIGMA = 0.03
METAGGA = R2SCAN
ICORELEVEL = 2
CLNT = 2
CLN = 2
CLL = 1
CLZ = 1
NELECT = 392.0

       N       E                     dE             d eps       ncg     rms          rms(c)
DAV:   7    -0.104259686932E+04    0.18631E-03   -0.12277E-03  3328   0.117E-01    0.528E-02
DAV:   8    -0.104259685363E+04    0.15690E-04   -0.26273E-04  2968   0.441E-02
   1 F= -.10425969E+04 E0= -.10425969E+04  d E =-.603727E-16
the core state eigenenergies are
  10-  1s  -2776.8048  2s   -254.8430  2p   -193.7320

       N       E                     dE             d eps       ncg     rms          rms(c)
DAV:  13    -0.112921687460E+04   -0.28048E-03   -0.13955E-03  4176   0.107E-01    0.836E-02
DAV:  14    -0.112921686902E+04    0.55836E-05   -0.49407E-04  3256   0.670E-02
   1 F= -.11292169E+04 E0= -.11292169E+04  d E =-.689478E-24
```

VASP's list of core levels for the supercell without the hole has it at -193.7320 eV. So the hole adds (-1129.217) − (-1042.597) + (-193.732) + 0.561 = -279.791 eV to the level's depth.

A hole in K1's 2p shell, on a 2×2×2 mesh. The settings with the hole are below, and then the last cycles without it and with it.

```
ENCUT = 450
LREAL = Auto
NBANDS = 206
ISMEAR = 0
SIGMA = 0.03
NELECT = 394.0
METAGGA = R2SCAN
ICORELEVEL = 2
CLNT = 3
CLN = 2
CLL = 1
CLZ = 1

       N       E                     dE             d eps       ncg     rms          rms(c)
DAV:   9    -0.104514023653E+04    0.56834E-04   -0.27758E-04  2768   0.612E-02    0.238E-02
DAV:  10    -0.104514019756E+04    0.38970E-04   -0.12284E-04  2256   0.504E-02
   1 F= -.10451402E+04 E0= -.10451402E+04  d E =-.134437E-20
the core state eigenenergies are
  28-  1s  -3553.6946  2s   -358.2139  2p   -285.1663

       N       E                     dE             d eps       ncg     rms          rms(c)
DAV:  15    -0.118295998918E+04    0.99159E-04   -0.58287E-04  3432   0.722E-02    0.102E-01
DAV:  16    -0.118295995624E+04    0.32946E-04   -0.14634E-04  2552   0.347E-02
   1 F= -.11829600E+04 E0= -.11829600E+04  d E =-.379109E-19
```

VASP's list of core levels for the supercell without the hole has it at -285.1663 eV. So the hole adds (-1182.960) − (-1045.140) + (-285.166) + 0.561 = -422.425 eV to the level's depth.

A hole in K2's 2p shell, on a 2×2×2 mesh. The settings with the hole are below, and then the last cycles without it and with it.

```
ENCUT = 450
LREAL = Auto
NBANDS = 206
ISMEAR = 0
SIGMA = 0.03
NELECT = 394.0
METAGGA = R2SCAN
ICORELEVEL = 2
CLNT = 3
CLN = 2
CLL = 1
CLZ = 1

       N       E                     dE             d eps       ncg     rms          rms(c)
DAV:   9    -0.104513268654E+04    0.69237E-04   -0.43254E-04  3144   0.688E-02    0.286E-02
DAV:  10    -0.104513263385E+04    0.52687E-04   -0.11353E-04  2288   0.509E-02
   1 F= -.10451326E+04 E0= -.10451326E+04  d E =-.799790E-26
the core state eigenenergies are
  28-  1s  -3553.4516  2s   -357.9734  2p   -284.9256

       N       E                     dE             d eps       ncg     rms          rms(c)
DAV:  19    -0.118320162168E+04    0.59752E-04   -0.16501E-04  2728   0.528E-02    0.729E-02
DAV:  20    -0.118320161485E+04    0.68318E-05   -0.40812E-04  3136   0.560E-02
   1 F= -.11832016E+04 E0= -.11832016E+04  d E =-.207736E-34
```

VASP's list of core levels for the supercell without the hole has it at -284.9256 eV. So the hole adds (-1183.202) − (-1045.133) + (-284.926) + 0.561 = -422.433 eV to the level's depth.

A hole in K3's 2p shell, on a 2×2×2 mesh. The settings with the hole are below, and then the last cycles without it and with it.

```
ENCUT = 450
LREAL = Auto
NBANDS = 206
ISMEAR = 0
SIGMA = 0.03
NELECT = 394.0
METAGGA = R2SCAN
ICORELEVEL = 2
CLNT = 3
CLN = 2
CLL = 1
CLZ = 1

       N       E                     dE             d eps       ncg     rms          rms(c)
DAV:   9    -0.104514058164E+04    0.75646E-04   -0.32783E-04  2808   0.647E-02    0.281E-02
DAV:  10    -0.104514053874E+04    0.42896E-04   -0.15238E-04  2464   0.511E-02
   1 F= -.10451405E+04 E0= -.10451405E+04  d E =-.431556E-19
the core state eigenenergies are
  28-  1s  -3553.6857  2s   -358.2044  2p   -285.1569

       N       E                     dE             d eps       ncg     rms          rms(c)
DAV:  15    -0.118302365824E+04    0.16249E-03   -0.72446E-04  3552   0.870E-02    0.693E-02
DAV:  16    -0.118302360670E+04    0.51538E-04   -0.28425E-04  3088   0.496E-02
   1 F= -.11830236E+04 E0= -.11830236E+04  d E =-.255144E-17
```

VASP's list of core levels for the supercell without the hole has it at -285.1569 eV. So the hole adds (-1183.024) − (-1045.141) + (-285.157) + 0.561 = -422.479 eV to the level's depth.

A hole in K4's 2p shell, on a 2×2×2 mesh. The settings with the hole are below, and then the last cycles without it and with it.

```
ENCUT = 450
LREAL = Auto
NBANDS = 206
ISMEAR = 0
SIGMA = 0.03
NELECT = 394.0
METAGGA = R2SCAN
ICORELEVEL = 2
CLNT = 3
CLN = 2
CLL = 1
CLZ = 1

       N       E                     dE             d eps       ncg     rms          rms(c)
DAV:   9    -0.104513909386E+04    0.83985E-04   -0.36487E-04  2944   0.686E-02    0.263E-02
DAV:  10    -0.104513905633E+04    0.37526E-04   -0.17573E-04  2664   0.519E-02
   1 F= -.10451391E+04 E0= -.10451391E+04  d E =-.905752E-20
the core state eigenenergies are
  28-  1s  -3553.5655  2s   -358.0833  2p   -285.0359

       N       E                     dE             d eps       ncg     rms          rms(c)
DAV:  15    -0.118302296014E+04    0.64416E-04   -0.53223E-04  3496   0.871E-02    0.662E-02
DAV:  16    -0.118302296924E+04   -0.91046E-05   -0.31807E-04  3080   0.454E-02
   1 F= -.11830230E+04 E0= -.11830230E+04  d E =-.131182E-17
```

VASP's list of core levels for the supercell without the hole has it at -285.0359 eV. So the hole adds (-1183.023) − (-1045.139) + (-285.036) + 0.561 = -422.359 eV to the level's depth.

A hole in K5's 2p shell, on a 2×2×2 mesh. The settings with the hole are below, and then the last cycles without it and with it.

```
ENCUT = 450
LREAL = Auto
NBANDS = 206
ISMEAR = 0
SIGMA = 0.03
NELECT = 394.0
METAGGA = R2SCAN
ICORELEVEL = 2
CLNT = 3
CLN = 2
CLL = 1
CLZ = 1

       N       E                     dE             d eps       ncg     rms          rms(c)
DAV:   9    -0.104517319512E+04    0.10300E-03   -0.42980E-04  3096   0.737E-02    0.285E-02
DAV:  10    -0.104517316162E+04    0.33502E-04   -0.28354E-04  3016   0.579E-02
   1 F= -.10451732E+04 E0= -.10451732E+04  d E =-.216743E-18
the core state eigenenergies are
  28-  1s  -3553.0807  2s   -357.6139  2p   -284.5649

       N       E                     dE             d eps       ncg     rms          rms(c)
DAV:  15    -0.118356386122E+04    0.99931E-04   -0.55810E-04  3768   0.786E-02    0.554E-02
DAV:  16    -0.118356382048E+04    0.40734E-04   -0.21169E-04  2816   0.516E-02
   1 F= -.11835638E+04 E0= -.11835638E+04  d E =-.111862E-13
```

VASP's list of core levels for the supercell without the hole has it at -284.5649 eV. So the hole adds (-1183.564) − (-1045.173) + (-284.565) + 0.561 = -422.394 eV to the level's depth.

A hole in Rb1's 3d shell, on a 2×2×2 mesh. The settings with the hole are below, and then the last cycles without it and with it.

```
ENCUT = 450
LREAL = Auto
NBANDS = 206
ISMEAR = 0
SIGMA = 0.03
NELECT = 394.0
METAGGA = R2SCAN
ICORELEVEL = 2
CLNT = 4
CLN = 3
CLL = 2
CLZ = 1

       N       E                     dE             d eps       ncg     rms          rms(c)
DAV:   9    -0.104489438107E+04    0.50168E-04   -0.14448E-03  3320   0.111E-01    0.177E-01
DAV:  10    -0.104489438019E+04    0.87680E-06   -0.28406E-04  2680   0.557E-02
   1 F= -.10448944E+04 E0= -.10448944E+04  d E =-.667114E-20
the core state eigenenergies are
  33-  1s -15108.3216  2s  -2030.3946  2p  -1804.0830  3s   -304.2702  3p   -230.4052
       3d   -107.8261

       N       E                     dE             d eps       ncg     rms          rms(c)
DAV:  24    -0.114744490545E+04    0.99406E-04   -0.76890E-04  3968   0.902E-02    0.646E-01
DAV:  25    -0.114744489869E+04    0.67528E-05   -0.52113E-04  3720   0.620E-02
   1 F= -.11474449E+04 E0= -.11474449E+04  d E =-.688380E-21
```

VASP's list of core levels for the supercell without the hole has it at -107.8261 eV. So the hole adds (-1147.445) − (-1044.894) + (-107.826) + 0.561 = -209.815 eV to the level's depth.

A hole in Rb2's 3d shell, on a 2×2×2 mesh. The settings with the hole are below, and then the last cycles without it and with it.

```
ENCUT = 450
LREAL = Auto
NBANDS = 206
ISMEAR = 0
SIGMA = 0.03
NELECT = 394.0
METAGGA = R2SCAN
ICORELEVEL = 2
CLNT = 4
CLN = 3
CLL = 2
CLZ = 1

       N       E                     dE             d eps       ncg     rms          rms(c)
DAV:  11    -0.104490921846E+04    0.17144E-04   -0.11508E-03  2984   0.105E-01    0.141E-01
DAV:  12    -0.104490920497E+04    0.13495E-04   -0.16494E-04  2440   0.424E-02
   1 F= -.10449092E+04 E0= -.10449092E+04  d E =-.345153E-18
the core state eigenenergies are
  33-  1s -15108.3165  2s  -2030.3906  2p  -1804.0789  3s   -304.2699  3p   -230.4050
       3d   -107.8258

       N       E                     dE             d eps       ncg     rms          rms(c)
DAV:  17    -0.114747026659E+04    0.70656E-04   -0.24205E-04  3128   0.469E-02    0.384E-01
DAV:  18    -0.114747025538E+04    0.11216E-04   -0.65268E-05  2048   0.255E-02
   1 F= -.11474703E+04 E0= -.11474703E+04  d E =-.380761E-14
```

VASP's list of core levels for the supercell without the hole has it at -107.8258 eV. So the hole adds (-1147.470) − (-1044.909) + (-107.826) + 0.561 = -209.826 eV to the level's depth.

A hole in Rb3's 3d shell, on a 2×2×2 mesh. The settings with the hole are below, and then the last cycles without it and with it.

```
ENCUT = 450
LREAL = Auto
NBANDS = 206
ISMEAR = 0
SIGMA = 0.03
NELECT = 394.0
METAGGA = R2SCAN
ICORELEVEL = 2
CLNT = 4
CLN = 3
CLL = 2
CLZ = 1

       N       E                     dE             d eps       ncg     rms          rms(c)
DAV:  12    -0.104491314526E+04    0.54848E-04   -0.41121E-04  2992   0.577E-02    0.297E-01
DAV:  13    -0.104491314548E+04   -0.22250E-06   -0.67729E-05  1960   0.258E-02
   1 F= -.10449131E+04 E0= -.10449131E+04  d E =-.769307E-11
the core state eigenenergies are
  33-  1s -15108.1986  2s  -2030.2733  2p  -1803.9615  3s   -304.1526  3p   -230.2877
       3d   -107.7086

       N       E                     dE             d eps       ncg     rms          rms(c)
DAV:  14    -0.114749193499E+04    0.85250E-04   -0.14011E-03  4072   0.912E-02    0.909E-01
DAV:  15    -0.114749195715E+04   -0.22155E-04   -0.34276E-04  3000   0.487E-02
   1 F= -.11474920E+04 E0= -.11474920E+04  d E =-.365198E-11
```

VASP's list of core levels for the supercell without the hole has it at -107.7086 eV. So the hole adds (-1147.492) − (-1044.913) + (-107.709) + 0.561 = -209.726 eV to the level's depth.

A hole in Rb4's 3d shell, on a 2×2×2 mesh. The settings with the hole are below, and then the last cycles without it and with it.

```
ENCUT = 450
LREAL = Auto
NBANDS = 206
ISMEAR = 0
SIGMA = 0.03
NELECT = 394.0
METAGGA = R2SCAN
ICORELEVEL = 2
CLNT = 4
CLN = 3
CLL = 2
CLZ = 1

       N       E                     dE             d eps       ncg     rms          rms(c)
DAV:   9    -0.104488375312E+04    0.68209E-04   -0.29413E-04  2800   0.553E-02    0.162E-01
DAV:  10    -0.104488373204E+04    0.21080E-04   -0.26399E-04  2832   0.523E-02
   1 F= -.10448837E+04 E0= -.10448837E+04  d E =-.184338E-16
the core state eigenenergies are
  33-  1s -15108.4788  2s  -2030.5481  2p  -1804.2371  3s   -304.4153  3p   -230.5502
       3d   -107.9709

       N       E                     dE             d eps       ncg     rms          rms(c)
DAV:  19    -0.114718064508E+04   -0.56629E-04   -0.22524E-03  5632   0.907E-02    0.616E-01
DAV:  20    -0.114718066685E+04   -0.21773E-04   -0.10512E-04  2544   0.213E-02
   1 F= -.11471807E+04 E0= -.11471807E+04  d E =-.874925E-18
```

VASP's list of core levels for the supercell without the hole has it at -107.9709 eV. So the hole adds (-1147.181) − (-1044.884) + (-107.971) + 0.561 = -209.707 eV to the level's depth.

A hole in Rb5's 3d shell, on a 2×2×2 mesh. The settings with the hole are below, and then the last cycles without it and with it.

```
ENCUT = 450
LREAL = Auto
NBANDS = 206
ISMEAR = 0
SIGMA = 0.03
NELECT = 394.0
METAGGA = R2SCAN
ICORELEVEL = 2
CLNT = 4
CLN = 3
CLL = 2
CLZ = 1

       N       E                     dE             d eps       ncg     rms          rms(c)
DAV:   9    -0.104492337975E+04    0.67702E-04   -0.65928E-04  3272   0.750E-02    0.621E-02
DAV:  10    -0.104492339054E+04   -0.10789E-04   -0.28700E-04  2552   0.618E-02
   1 F= -.10449234E+04 E0= -.10449234E+04  d E =-.301629E-15
the core state eigenenergies are
  33-  1s -15107.8054  2s  -2029.8809  2p  -1803.5690  3s   -303.7623  3p   -229.8975
       3d   -107.3183

       N       E                     dE             d eps       ncg     rms          rms(c)
DAV:  13    -0.114786169676E+04    0.74731E-05   -0.13044E-03  3712   0.104E-01    0.240E-01
DAV:  14    -0.114786174312E+04   -0.46362E-04   -0.36921E-04  3488   0.464E-02
   1 F= -.11478617E+04 E0= -.11478617E+04  d E =-.485487E-25
```

VASP's list of core levels for the supercell without the hole has it at -107.3183 eV. So the hole adds (-1147.862) − (-1044.923) + (-107.318) + 0.561 = -209.696 eV to the level's depth.

A hole in Rb6's 3d shell, on a 2×2×2 mesh. The settings with the hole are below, and then the last cycles without it and with it.

```
ENCUT = 450
LREAL = Auto
NBANDS = 206
ISMEAR = 0
SIGMA = 0.03
NELECT = 394.0
METAGGA = R2SCAN
ICORELEVEL = 2
CLNT = 4
CLN = 3
CLL = 2
CLZ = 1

       N       E                     dE             d eps       ncg     rms          rms(c)
DAV:  10    -0.104489316837E+04    0.23021E-03   -0.10977E-03  4072   0.131E-01    0.661E-02
DAV:  11    -0.104489314665E+04    0.21719E-04   -0.49561E-04  3624   0.592E-02
   1 F= -.10448931E+04 E0= -.10448931E+04  d E =-.274187E-17
the core state eigenenergies are
  33-  1s -15108.5149  2s  -2030.5845  2p  -1804.2735  3s   -304.4530  3p   -230.5879
       3d   -108.0086

       N       E                     dE             d eps       ncg     rms          rms(c)
DAV:  19    -0.114712852359E+04    0.10819E-03   -0.64640E-04  4176   0.712E-02    0.392E-01
DAV:  20    -0.114712853392E+04   -0.10330E-04   -0.15575E-04  2672   0.304E-02
   1 F= -.11471285E+04 E0= -.11471285E+04  d E =-.474529E-21
```

VASP's list of core levels for the supercell without the hole has it at -108.0086 eV. So the hole adds (-1147.129) − (-1044.893) + (-108.009) + 0.561 = -209.683 eV to the level's depth.

A hole in Cs1's 3d shell, on a 2×2×2 mesh. The settings with the hole are below, and then the last cycles without it and with it.

```
ENCUT = 450
LREAL = Auto
NBANDS = 205
ISMEAR = 0
SIGMA = 0.03
METAGGA = R2SCAN
ICORELEVEL = 2
CLNT = 5
CLN = 3
CLL = 2
CLZ = 1
NELECT = 392.0

       N       E                     dE             d eps       ncg     rms          rms(c)
DAV:   7    -0.104428387390E+04    0.19934E-03   -0.97237E-04  3480   0.109E-01    0.569E-02
DAV:   8    -0.104428384586E+04    0.28038E-04   -0.35711E-04  3096   0.524E-02
   1 F= -.10442838E+04 E0= -.10442838E+04  d E =-.129203E-16
the core state eigenenergies are
  39-  1s -35917.6014  2s  -5657.6870  2p  -5081.3231  3s  -1183.5643  3p   -996.9152
       3d   -723.2813  4s   -223.9365  4p   -163.6655  4d    -75.3695

       N       E                     dE             d eps       ncg     rms          rms(c)
DAV:  24    -0.105548520788E+04    0.21548E-03   -0.69856E-04  3640   0.524E-02    0.365E-01
DAV:  25    -0.105548515492E+04    0.52958E-04   -0.11359E-04  2528   0.253E-02
   1 F= -.10554852E+04 E0= -.10554852E+04  d E =-.153646E-13
```

VASP's list of core levels for the supercell without the hole has it at -723.2813 eV. So the hole adds (-1055.485) − (-1044.284) + (-723.281) + 0.561 = -733.921 eV to the level's depth.

A hole in Cs2's 3d shell, on a 2×2×2 mesh. The settings with the hole are below, and then the last cycles without it and with it.

```
ENCUT = 450
LREAL = Auto
NBANDS = 205
ISMEAR = 0
SIGMA = 0.03
METAGGA = R2SCAN
ICORELEVEL = 2
CLNT = 5
CLN = 3
CLL = 2
CLZ = 1
NELECT = 392.0

       N       E                     dE             d eps       ncg     rms          rms(c)
DAV:   7    -0.104428450056E+04    0.22557E-03   -0.99799E-04  3384   0.108E-01    0.539E-02
DAV:   8    -0.104428444962E+04    0.50939E-04   -0.32159E-04  3016   0.533E-02
   1 F= -.10442844E+04 E0= -.10442844E+04  d E =-.107820E-22
the core state eigenenergies are
  39-  1s -35917.6163  2s  -5657.6994  2p  -5081.3359  3s  -1183.5732  3p   -996.9241
       3d   -723.2906  4s   -223.9396  4p   -163.6681  4d    -75.3706

       N       E                     dE             d eps       ncg     rms          rms(c)
DAV:  21    -0.105543429523E+04    0.52546E-04   -0.56634E-04  3440   0.485E-02    0.174E-01
DAV:  22    -0.105543429760E+04   -0.23771E-05   -0.11281E-04  2424   0.280E-02
   1 F= -.10554343E+04 E0= -.10554343E+04  d E =-.140453E-19
```

VASP's list of core levels for the supercell without the hole has it at -723.2906 eV. So the hole adds (-1055.434) − (-1044.284) + (-723.291) + 0.561 = -733.879 eV to the level's depth.

A hole in Cs3's 3d shell, on a 2×2×2 mesh. The settings with the hole are below, and then the last cycles without it and with it.

```
ENCUT = 450
LREAL = Auto
NBANDS = 205
ISMEAR = 0
SIGMA = 0.03
METAGGA = R2SCAN
ICORELEVEL = 2
CLNT = 5
CLN = 3
CLL = 2
CLZ = 1
NELECT = 392.0

       N       E                     dE             d eps       ncg     rms          rms(c)
DAV:   8    -0.104428400525E+04    0.12032E-03   -0.42055E-04  3480   0.813E-02    0.373E-02
DAV:   9    -0.104428397888E+04    0.26372E-04   -0.26419E-04  2968   0.419E-02
   1 F= -.10442840E+04 E0= -.10442840E+04  d E =-.671195E-16
the core state eigenenergies are
  39-  1s -35917.6093  2s  -5657.6948  2p  -5081.3310  3s  -1183.5718  3p   -996.9227
       3d   -723.2889  4s   -223.9435  4p   -163.6725  4d    -75.3764

       N       E                     dE             d eps       ncg     rms          rms(c)
DAV:  21    -0.105545433966E+04    0.72321E-04   -0.31128E-04  3024   0.555E-02    0.164E-01
DAV:  22    -0.105545433669E+04    0.29622E-05   -0.27470E-04  3080   0.479E-02
   1 F= -.10554543E+04 E0= -.10554543E+04  d E =-.114319E-19
```

VASP's list of core levels for the supercell without the hole has it at -723.2889 eV. So the hole adds (-1055.454) − (-1044.284) + (-723.289) + 0.561 = -733.898 eV to the level's depth.

A hole in Cs4's 3d shell, on a 2×2×2 mesh. The settings with the hole are below, and then the last cycles without it and with it.

```
ENCUT = 450
LREAL = Auto
NBANDS = 205
ISMEAR = 0
SIGMA = 0.03
METAGGA = R2SCAN
ICORELEVEL = 2
CLNT = 5
CLN = 3
CLL = 2
CLZ = 1
NELECT = 392.0

       N       E                     dE             d eps       ncg     rms          rms(c)
DAV:   7    -0.104428428720E+04    0.19591E-03   -0.10071E-03  3464   0.110E-01    0.544E-02
DAV:   8    -0.104428426163E+04    0.25569E-04   -0.28109E-04  2984   0.487E-02
   1 F= -.10442843E+04 E0= -.10442843E+04  d E =-.406605E-19
the core state eigenenergies are
  39-  1s -35917.8885  2s  -5657.9737  2p  -5081.6099  3s  -1183.8506  3p   -997.2015
       3d   -723.5677  4s   -224.2222  4p   -163.9512  4d    -75.6550

       N       E                     dE             d eps       ncg     rms          rms(c)
DAV:  22    -0.105522797603E+04    0.20473E-03   -0.69438E-04  3656   0.509E-02    0.700E-01
DAV:  23    -0.105522795307E+04    0.22961E-04   -0.16396E-04  2480   0.314E-02
   1 F= -.10552280E+04 E0= -.10552280E+04  d E =-.512206E-23
```

VASP's list of core levels for the supercell without the hole has it at -723.5677 eV. So the hole adds (-1055.228) − (-1044.284) + (-723.568) + 0.561 = -733.950 eV to the level's depth.

A hole in Cs5's 3d shell, on a 2×2×2 mesh. The settings with the hole are below, and then the last cycles without it and with it.

```
ENCUT = 450
LREAL = Auto
NBANDS = 205
ISMEAR = 0
SIGMA = 0.03
METAGGA = R2SCAN
ICORELEVEL = 2
CLNT = 5
CLN = 3
CLL = 2
CLZ = 1
NELECT = 392.0

       N       E                     dE             d eps       ncg     rms          rms(c)
DAV:   8    -0.104428633933E+04    0.14198E-03   -0.38192E-04  3288   0.792E-02    0.369E-02
DAV:   9    -0.104428630308E+04    0.36250E-04   -0.30960E-04  3072   0.477E-02
   1 F= -.10442863E+04 E0= -.10442863E+04  d E =-.220415E-16
the core state eigenenergies are
  39-  1s -35917.4117  2s  -5657.4958  2p  -5081.1321  3s  -1183.3719  3p   -996.7229
       3d   -723.0891  4s   -223.7426  4p   -163.4715  4d    -75.1749

       N       E                     dE             d eps       ncg     rms          rms(c)
DAV:  31    -0.105570619101E+04    0.76715E-04   -0.17231E-04  2504   0.295E-02    0.844E-01
DAV:  32    -0.105570617418E+04    0.16831E-04   -0.81374E-05  2280   0.216E-02
   1 F= -.10557062E+04 E0= -.10557062E+04  d E =-.105223E-21
```

VASP's list of core levels for the supercell without the hole has it at -723.0891 eV. So the hole adds (-1055.706) − (-1044.286) + (-723.089) + 0.561 = -733.948 eV to the level's depth.

A hole in Au1's 4f shell, on a 2×2×2 mesh. The settings with the hole are below, and then the last cycles without it and with it.

```
ENCUT = 450
LREAL = Auto
NBANDS = 209
ISMEAR = 0
SIGMA = 0.03
NELECT = 400.0
METAGGA = R2SCAN
ICORELEVEL = 2
CLNT = 6
CLN = 4
CLL = 3
CLZ = 1

       N       E                     dE             d eps       ncg     rms          rms(c)
DAV:   9    -0.104188483313E+04    0.58861E-04   -0.99469E-05  2152   0.626E-02    0.254E-02
DAV:  10    -0.104188479403E+04    0.39095E-04   -0.28692E-04  3288   0.711E-02
   1 F= -.10418848E+04 E0= -.10418848E+04  d E =-.149320E-40
the core state eigenenergies are
  44-  1s -80959.2259  2s -14325.2661  2p -12392.0823  3s  -3399.1682  3p  -2836.8703
       3d  -2238.1183  4s   -747.6231  4p   -562.1940  4d   -339.3030  4f    -91.5466

       N       E                     dE             d eps       ncg     rms          rms(c)
DAV:  16    -0.140702910112E+04    0.58513E-04   -0.47548E-04  3728   0.991E-02    0.362E-01
DAV:  17    -0.140702905898E+04    0.42136E-04   -0.92145E-05  2432   0.458E-02
   1 F= -.14070291E+04 E0= -.14070291E+04  d E =-.116494-103
```

VASP's list of core levels for the supercell without the hole has it at -91.5466 eV. So the hole adds (-1407.029) − (-1041.885) + (-91.547) + 0.561 = -456.130 eV to the level's depth.

A hole in Au2's 4f shell, on a 2×2×2 mesh. The settings with the hole are below, and then the last cycles without it and with it.

```
ENCUT = 450
LREAL = Auto
NBANDS = 209
ISMEAR = 0
SIGMA = 0.03
NELECT = 400.0
METAGGA = R2SCAN
ICORELEVEL = 2
CLNT = 6
CLN = 4
CLL = 3
CLZ = 1

       N       E                     dE             d eps       ncg     rms          rms(c)
DAV:   9    -0.104188547417E+04    0.64648E-04   -0.32362E-04  3456   0.715E-02    0.252E-02
DAV:  10    -0.104188544737E+04    0.26797E-04   -0.11149E-04  2216   0.461E-02
   1 F= -.10418854E+04 E0= -.10418854E+04  d E =-.614563E-51
the core state eigenenergies are
  44-  1s -80959.4012  2s -14325.4424  2p -12392.2587  3s  -3399.3429  3p  -2837.0450
       3d  -2238.2933  4s   -747.7955  4p   -562.3661  4d   -339.4750  4f    -91.7181

       N       E                     dE             d eps       ncg     rms          rms(c)
DAV:  15    -0.140687629704E+04    0.19322E-03   -0.10965E-03  5192   0.135E-01    0.333E-01
DAV:  16    -0.140687627825E+04    0.18782E-04   -0.27648E-04  3144   0.487E-02
   1 F= -.14068763E+04 E0= -.14068763E+04  d E =-.101816E-24
```

VASP's list of core levels for the supercell without the hole has it at -91.7181 eV. So the hole adds (-1406.876) − (-1041.885) + (-91.718) + 0.561 = -456.148 eV to the level's depth.

A hole in Au3's 4f shell, on a 2×2×2 mesh. The settings with the hole are below, and then the last cycles without it and with it.

```
ENCUT = 450
LREAL = Auto
NBANDS = 209
ISMEAR = 0
SIGMA = 0.03
NELECT = 400.0
METAGGA = R2SCAN
ICORELEVEL = 2
CLNT = 6
CLN = 4
CLL = 3
CLZ = 1

       N       E                     dE             d eps       ncg     rms          rms(c)
DAV:   9    -0.104188485580E+04    0.71164E-04   -0.24818E-04  3112   0.713E-02    0.246E-02
DAV:  10    -0.104188482444E+04    0.31354E-04   -0.15166E-04  2328   0.545E-02
   1 F= -.10418848E+04 E0= -.10418848E+04  d E =-.115936E-42
the core state eigenenergies are
  44-  1s -80959.5245  2s -14325.5684  2p -12392.3847  3s  -3399.4689  3p  -2837.1710
       3d  -2238.4194  4s   -747.9216  4p   -562.4924  4d   -339.6014  4f    -91.8445

       N       E                     dE             d eps       ncg     rms          rms(c)
DAV:  17    -0.140673951621E+04    0.40583E-04   -0.59485E-04  3800   0.147E-01    0.482E-01
DAV:  18    -0.140673951033E+04    0.58815E-05   -0.78464E-05  2160   0.362E-02
   1 F= -.14067395E+04 E0= -.14067395E+04  d E =-.336971E-26
```

VASP's list of core levels for the supercell without the hole has it at -91.8445 eV. So the hole adds (-1406.740) − (-1041.885) + (-91.844) + 0.561 = -456.138 eV to the level's depth.

A hole in Au4's 4f shell, on a 2×2×2 mesh. The settings with the hole are below, and then the last cycles without it and with it.

```
ENCUT = 450
LREAL = Auto
NBANDS = 209
ISMEAR = 0
SIGMA = 0.03
NELECT = 400.0
METAGGA = R2SCAN
ICORELEVEL = 2
CLNT = 6
CLN = 4
CLL = 3
CLZ = 1

       N       E                     dE             d eps       ncg     rms          rms(c)
DAV:   9    -0.104188470307E+04    0.56282E-04   -0.26673E-04  3224   0.667E-02    0.233E-02
DAV:  10    -0.104188467314E+04    0.29926E-04   -0.85427E-05  1992   0.483E-02
   1 F= -.10418847E+04 E0= -.10418847E+04  d E =-.207230E-40
the core state eigenenergies are
  44-  1s -80959.2285  2s -14325.2679  2p -12392.0843  3s  -3399.1684  3p  -2836.8705
       3d  -2238.1186  4s   -747.6210  4p   -562.1916  4d   -339.3004  4f    -91.5435

       N       E                     dE             d eps       ncg     rms          rms(c)
DAV:  30    -0.140696228358E+04    0.52015E-04   -0.11227E-03  4272   0.119E-01    0.189E-01
DAV:  31    -0.140696231825E+04   -0.34668E-04   -0.44671E-04  3792   0.927E-02
   1 F= -.14069623E+04 E0= -.14069623E+04  d E =-.128702E-93
```

VASP's list of core levels for the supercell without the hole has it at -91.5435 eV. So the hole adds (-1406.962) − (-1041.885) + (-91.543) + 0.561 = -456.060 eV to the level's depth.

A hole in Au5's 4f shell, on a 2×2×2 mesh. The settings with the hole are below, and then the last cycles without it and with it.

```
ENCUT = 450
LREAL = Auto
NBANDS = 209
ISMEAR = 0
SIGMA = 0.03
NELECT = 400.0
METAGGA = R2SCAN
ICORELEVEL = 2
CLNT = 6
CLN = 4
CLL = 3
CLZ = 1

       N       E                     dE             d eps       ncg     rms          rms(c)
DAV:   9    -0.104188654997E+04    0.68318E-04   -0.25869E-04  3096   0.689E-02    0.226E-02
DAV:  10    -0.104188652964E+04    0.20322E-04   -0.18657E-04  2672   0.544E-02
   1 F= -.10418865E+04 E0= -.10418865E+04  d E =-.881762E-37
the core state eigenenergies are
  44-  1s -80959.5560  2s -14325.6024  2p -12392.4185  3s  -3399.5047  3p  -2837.2068
       3d  -2238.4550  4s   -747.9602  4p   -562.5313  4d   -339.6408  4f    -91.8844

       N       E                     dE             d eps       ncg     rms          rms(c)
DAV:  16    -0.140671462331E+04    0.54477E-04   -0.27233E-04  2992   0.648E-02    0.382E-02
DAV:  17    -0.140671461566E+04    0.76571E-05   -0.13384E-04  2464   0.572E-02
   1 F= -.14067146E+04 E0= -.14067146E+04  d E =-.201276E-14
```

VASP's list of core levels for the supercell without the hole has it at -91.8844 eV. So the hole adds (-1406.715) − (-1041.887) + (-91.884) + 0.561 = -456.151 eV to the level's depth.

A hole in Au6's 4f shell, on a 2×2×2 mesh. The settings with the hole are below, and then the last cycles without it and with it.

```
ENCUT = 450
LREAL = Auto
NBANDS = 209
ISMEAR = 0
SIGMA = 0.03
NELECT = 400.0
METAGGA = R2SCAN
ICORELEVEL = 2
CLNT = 6
CLN = 4
CLL = 3
CLZ = 1

       N       E                     dE             d eps       ncg     rms          rms(c)
DAV:   9    -0.104188442775E+04    0.88778E-04   -0.17330E-04  2592   0.756E-02    0.254E-02
DAV:  10    -0.104188439380E+04    0.33952E-04   -0.32374E-04  3432   0.673E-02
   1 F= -.10418844E+04 E0= -.10418844E+04  d E =-.410545E-35
the core state eigenenergies are
  44-  1s -80959.6701  2s -14325.7157  2p -12392.5318  3s  -3399.6178  3p  -2837.3199
       3d  -2238.5682  4s   -748.0726  4p   -562.6436  4d   -339.7529  4f    -91.9964

       N       E                     dE             d eps       ncg     rms          rms(c)
DAV:  16    -0.140665063612E+04    0.17337E-03   -0.74048E-04  4808   0.138E-01    0.292E-01
DAV:  17    -0.140665062824E+04    0.78793E-05   -0.25019E-04  2960   0.722E-02
   1 F= -.14066506E+04 E0= -.14066506E+04  d E =-.772532E-21
```

VASP's list of core levels for the supercell without the hole has it at -91.9964 eV. So the hole adds (-1406.651) − (-1041.884) + (-91.996) + 0.561 = -456.201 eV to the level's depth.

A hole in Tl1's 4f shell, on a 2×2×2 mesh. The settings with the hole are below, and then the last cycles without it and with it.

```
ENCUT = 450
LREAL = Auto
NBANDS = 211
ISMEAR = 0
SIGMA = 0.03
NELECT = 404.0
METAGGA = R2SCAN
ICORELEVEL = 2
CLNT = 7
CLN = 4
CLL = 3
CLZ = 1

       N       E                     dE             d eps       ncg     rms          rms(c)
DAV:   7    -0.104246043945E+04    0.33525E-03   -0.22379E-03  3584   0.143E-01    0.598E-02
DAV:   8    -0.104246039002E+04    0.49433E-04   -0.49129E-04  3776   0.724E-02
   1 F= -.10424604E+04 E0= -.10424604E+04  d E =-.318854-119
the core state eigenenergies are
  50-  1s -85810.5049  2s -15318.8166  2p -13182.7381  3s  -3673.8311  3p  -3057.4127
       3d  -2420.9015  4s   -829.0239  4p   -625.9007  4d   -387.6346  4f   -123.8654
       5p    -77.5135

       N       E                     dE             d eps       ncg     rms          rms(c)
DAV:  13    -0.128675230540E+04    0.37538E-04   -0.86379E-04  4160   0.859E-02    0.488E-02
DAV:  14    -0.128675232229E+04   -0.16888E-04   -0.30365E-04  3180   0.542E-02
   1 F= -.12867523E+04 E0= -.12867523E+04  d E =-.383878E-66
```

VASP's list of core levels for the supercell without the hole has it at -123.8654 eV. So the hole adds (-1286.752) − (-1042.460) + (-123.865) + 0.561 = -367.596 eV to the level's depth.

A hole in Tl2's 4f shell, on a 2×2×2 mesh. The settings with the hole are below, and then the last cycles without it and with it.

```
ENCUT = 450
LREAL = Auto
NBANDS = 211
ISMEAR = 0
SIGMA = 0.03
NELECT = 404.0
METAGGA = R2SCAN
ICORELEVEL = 2
CLNT = 7
CLN = 4
CLL = 3
CLZ = 1

       N       E                     dE             d eps       ncg     rms          rms(c)
DAV:   7    -0.104241266321E+04    0.34131E-03   -0.24980E-03  3560   0.152E-01    0.637E-02
DAV:   8    -0.104241261526E+04    0.47955E-04   -0.53113E-04  3824   0.731E-02
   1 F= -.10424126E+04 E0= -.10424126E+04  d E =-.291228E-11
the core state eigenenergies are
  50-  1s -85810.1297  2s -15318.4423  2p -13182.3635  3s  -3673.4602  3p  -3057.0418
       3d  -2420.5302  4s   -828.6571  4p   -625.5343  4d   -387.2684  4f   -123.4998
       5p    -77.1530

       N       E                     dE             d eps       ncg     rms          rms(c)
DAV:  13    -0.128726757709E+04    0.96834E-04   -0.93402E-04  4432   0.103E-01    0.368E-02
DAV:  14    -0.128726758339E+04   -0.63072E-05   -0.17696E-04  2764   0.373E-02
   1 F= -.12872676E+04 E0= -.12872676E+04  d E =-.222318E-77
```

VASP's list of core levels for the supercell without the hole has it at -123.4998 eV. So the hole adds (-1287.268) − (-1042.413) + (-123.500) + 0.561 = -367.794 eV to the level's depth.

A hole in Tl3's 4f shell, on a 2×2×2 mesh. The settings with the hole are below, and then the last cycles without it and with it.

```
ENCUT = 450
LREAL = Auto
NBANDS = 211
ISMEAR = 0
SIGMA = 0.03
NELECT = 404.0
METAGGA = R2SCAN
ICORELEVEL = 2
CLNT = 7
CLN = 4
CLL = 3
CLZ = 1

       N       E                     dE             d eps       ncg     rms          rms(c)
DAV:   8    -0.104238549419E+04    0.44960E-04   -0.54891E-04  3840   0.802E-02    0.504E-02
DAV:   9    -0.104238544207E+04    0.52127E-04   -0.19232E-04  2764   0.519E-02
   1 F= -.10423854E+04 E0= -.10423854E+04  d E =-.642401E-15
the core state eigenenergies are
  50-  1s -85809.7760  2s -15318.0884  2p -13182.0098  3s  -3673.1041  3p  -3056.6857
       3d  -2420.1743  4s   -828.2990  4p   -625.1761  4d   -386.9102  4f   -123.1413
       5p    -76.7953

       N       E                     dE             d eps       ncg     rms          rms(c)
DAV:  13    -0.128719736370E+04    0.61852E-04   -0.67143E-04  4376   0.102E-01    0.315E-02
DAV:  14    -0.128719738884E+04   -0.25148E-04   -0.30349E-04  3164   0.421E-02
   1 F= -.12871974E+04 E0= -.12871974E+04  d E =-.519379E-59
```

VASP's list of core levels for the supercell without the hole has it at -123.1413 eV. So the hole adds (-1287.197) − (-1042.385) + (-123.141) + 0.561 = -367.392 eV to the level's depth.

A hole in Tl4's 4f shell, on a 2×2×2 mesh. The settings with the hole are below, and then the last cycles without it and with it.

```
ENCUT = 450
LREAL = Auto
NBANDS = 211
ISMEAR = 0
SIGMA = 0.03
NELECT = 404.0
METAGGA = R2SCAN
ICORELEVEL = 2
CLNT = 7
CLN = 4
CLL = 3
CLZ = 1

       N       E                     dE             d eps       ncg     rms          rms(c)
DAV:   7    -0.104241788795E+04    0.31957E-03   -0.19160E-03  3552   0.134E-01    0.564E-02
DAV:   8    -0.104241784842E+04    0.39522E-04   -0.50308E-04  3704   0.692E-02
   1 F= -.10424178E+04 E0= -.10424178E+04  d E =-.575777E-14
the core state eigenenergies are
  50-  1s -85809.8716  2s -15318.1840  2p -13182.1054  3s  -3673.1997  3p  -3056.7813
       3d  -2420.2699  4s   -828.3946  4p   -625.2717  4d   -387.0058  4f   -123.2369
       5p    -76.8912

       N       E                     dE             d eps       ncg     rms          rms(c)
DAV:  13    -0.128716498422E+04    0.22181E-04   -0.60240E-04  4160   0.905E-02    0.339E-02
DAV:  14    -0.128716499338E+04   -0.91578E-05   -0.16654E-04  2636   0.371E-02
   1 F= -.12871650E+04 E0= -.12871650E+04  d E =-.196312E-97
```

VASP's list of core levels for the supercell without the hole has it at -123.2369 eV. So the hole adds (-1287.165) − (-1042.418) + (-123.237) + 0.561 = -367.423 eV to the level's depth.

A hole in Tl5's 4f shell, on a 2×2×2 mesh. The settings with the hole are below, and then the last cycles without it and with it.

```
ENCUT = 450
LREAL = Auto
NBANDS = 211
ISMEAR = 0
SIGMA = 0.03
NELECT = 404.0
METAGGA = R2SCAN
ICORELEVEL = 2
CLNT = 7
CLN = 4
CLL = 3
CLZ = 1

       N       E                     dE             d eps       ncg     rms          rms(c)
DAV:   8    -0.104242188122E+04    0.33207E-04   -0.54154E-04  3824   0.713E-02    0.497E-02
DAV:   9    -0.104242183136E+04    0.49861E-04   -0.14269E-04  2436   0.495E-02
   1 F= -.10424218E+04 E0= -.10424218E+04  d E =-.543352E-12
the core state eigenenergies are
  50-  1s -85810.0383  2s -15318.3521  2p -13182.2736  3s  -3673.3657  3p  -3056.9473
       3d  -2420.4363  4s   -828.5577  4p   -625.4346  4d   -387.1686  4f   -123.3993
       5p    -77.0471

       N       E                     dE             d eps       ncg     rms          rms(c)
DAV:  13    -0.128713379761E+04   -0.11677E-04   -0.60352E-04  3912   0.738E-02    0.536E-02
DAV:  14    -0.128713376145E+04    0.36160E-04   -0.24859E-04  2848   0.581E-02
   1 F= -.12871338E+04 E0= -.12871338E+04  d E =-.111226E-61
```

VASP's list of core levels for the supercell without the hole has it at -123.3993 eV. So the hole adds (-1287.134) − (-1042.422) + (-123.399) + 0.561 = -367.550 eV to the level's depth.

| Site | Depth (eV) | Hole taken from | What it adds (eV) | Sum (eV) |
| --- | --- | --- | --- | --- |
| F1 | 667.506 | F1 | -845.752 | -178.246 |
| F2 | 667.265 | F9 | -845.455 | -178.189 |
| F3 | 667.074 | F3 | -845.547 | -178.472 |
| F4 | 667.189 | F4 | -845.342 | -178.153 |
| F5 | 666.357 | F5 | -845.142 | -178.784 |
| F6 | 667.156 | F6 | -845.393 | -178.237 |
| F7 | 667.184 | F7 | -845.533 | -178.348 |
| F8 | 666.623 | F8 | -845.216 | -178.593 |
| F9 | 667.032 | F9 | -845.455 | -178.423 |
| Cl1 | 192.498 | Cl1 | -279.784 | -87.286 |
| Cl2 | 194.158 | Cl2 | -280.127 | -85.969 |
| Cl3 | 192.578 | Cl1 | -279.784 | -87.206 |
| Cl4 | 194.142 | Cl12 | -280.125 | -85.983 |
| Cl5 | 194.317 | Cl5 | -280.075 | -85.757 |
| Cl6 | 194.156 | Cl2 | -280.127 | -85.971 |
| Cl7 | 194.206 | Cl12 | -280.125 | -85.919 |
| Cl8 | 192.538 | Cl8 | -279.868 | -87.329 |
| Cl9 | 194.129 | Cl9 | -280.004 | -85.875 |
| Cl10 | 194.145 | Cl5 | -280.075 | -85.930 |
| Cl11 | 192.573 | Cl1 | -279.784 | -87.211 |
| Cl12 | 194.065 | Cl12 | -280.125 | -86.060 |
| Cl13 | 192.863 | Cl13 | -280.012 | -87.149 |
| Cl14 | 194.079 | Cl2 | -280.127 | -86.048 |
| Cl15 | 194.137 | Cl5 | -280.075 | -85.937 |
| Cl16 | 194.278 | Cl5 | -280.075 | -85.797 |
| Cl17 | 192.759 | Cl17 | -279.791 | -87.031 |
| Cl18 | 194.290 | Cl2 | -280.127 | -85.837 |
| K1 | 284.307 | K1 | -422.425 | -138.118 |
| K2 | 284.058 | K2 | -422.433 | -138.376 |
| K3 | 284.286 | K3 | -422.479 | -138.193 |
| K4 | 284.181 | K4 | -422.359 | -138.177 |
| K5 | 283.723 | K5 | -422.394 | -138.671 |
| Rb1 | 106.920 | Rb1 | -209.815 | -102.896 |
| Rb2 | 106.926 | Rb2 | -209.826 | -102.900 |
| Rb3 | 106.826 | Rb3 | -209.726 | -102.901 |
| Rb4 | 107.072 | Rb4 | -209.707 | -102.635 |
| Rb5 | 106.438 | Rb5 | -209.696 | -103.258 |
| Rb6 | 107.123 | Rb6 | -209.683 | -102.560 |
| Cs1 | 722.334 | Cs1 | -733.921 | -11.587 |
| Cs2 | 722.345 | Cs2 | -733.879 | -11.534 |
| Cs3 | 722.353 | Cs3 | -733.898 | -11.546 |
| Cs4 | 722.601 | Cs4 | -733.950 | -11.349 |
| Cs5 | 722.155 | Cs5 | -733.948 | -11.792 |
| Au1 | 90.536 | Au1 | -456.130 | -365.594 |
| Au2 | 90.702 | Au2 | -456.148 | -365.446 |
| Au3 | 90.820 | Au3 | -456.138 | -365.318 |
| Au4 | 90.524 | Au4 | -456.060 | -365.536 |
| Au5 | 90.875 | Au5 | -456.151 | -365.276 |
| Au6 | 90.985 | Au6 | -456.201 | -365.217 |
| Tl1 | 122.846 | Tl1 | -367.596 | -244.750 |
| Tl2 | 122.496 | Tl2 | -367.794 | -245.298 |
| Tl3 | 122.151 | Tl3 | -367.392 | -245.241 |
| Tl4 | 122.218 | Tl4 | -367.423 | -245.205 |
| Tl5 | 122.398 | Tl5 | -367.550 | -245.152 |

### Cs3TlCl6, a competing phase

Within 0.02 Å its space group is Pbcm, and its cell of 80 atoms has these vectors in Å, which fix x, y and z: a₁ = (8.0700, 0.0000, 0.0000); a₂ = (0.0000, 12.7915, 0.0000); a₃ = (0.0000, 0.0000, 26.2244). Each atom's number in VASP's tables for this cell (a supercell has its own), its site and its fractional coordinates are:

(This output is printed above, under “NMR shieldings of Cs5K5Rb6Tl5Au6Cl18F9, polymorph F1”.)

(This table is printed above, under “NMR shieldings of Cs5K5Rb6Tl5Au6Cl18F9, polymorph F1”.)

The ground state in r²SCAN, on a 3×2×1 mesh, where the highest filled level is at -0.6535 and the lowest empty one at 2.1745 eV. Its core levels, by atom, are:

```
       N       E                     dE             d eps       ncg     rms          rms(c)
DAV:   9    -0.149791300556E+04   -0.44687E-05   -0.13787E-05  2280   0.152E-02
   1 F= -.14979130E+04 E0= -.14979130E+04  d E =-.237761E-29

the core state eigenenergies are
   1-  1s  -2776.4057  2s   -254.4459  2p   -193.3348
   2-  1s  -2776.4057  2s   -254.4459  2p   -193.3348
   3-  1s  -2776.4057  2s   -254.4459  2p   -193.3348
   4-  1s  -2776.4057  2s   -254.4459  2p   -193.3348
   5-  1s  -2776.3368  2s   -254.3642  2p   -193.2543
   6-  1s  -2776.3368  2s   -254.3642  2p   -193.2543
   7-  1s  -2776.3368  2s   -254.3642  2p   -193.2543
   8-  1s  -2776.3368  2s   -254.3642  2p   -193.2543
   9-  1s  -2776.3368  2s   -254.3642  2p   -193.2543
  10-  1s  -2776.3368  2s   -254.3642  2p   -193.2543
  11-  1s  -2776.3368  2s   -254.3642  2p   -193.2543
  12-  1s  -2776.3368  2s   -254.3642  2p   -193.2543
  13-  1s  -2776.3986  2s   -254.4415  2p   -193.3302
  14-  1s  -2776.3986  2s   -254.4415  2p   -193.3302
  15-  1s  -2776.3986  2s   -254.4415  2p   -193.3302
  16-  1s  -2776.3986  2s   -254.4415  2p   -193.3302
  17-  1s  -2776.3981  2s   -254.4224  2p   -193.3128
  18-  1s  -2776.3981  2s   -254.4224  2p   -193.3128
  19-  1s  -2776.3981  2s   -254.4224  2p   -193.3128
  20-  1s  -2776.3981  2s   -254.4224  2p   -193.3128
  21-  1s  -2776.3981  2s   -254.4224  2p   -193.3128
  22-  1s  -2776.3981  2s   -254.4224  2p   -193.3128
  23-  1s  -2776.3981  2s   -254.4224  2p   -193.3128
  24-  1s  -2776.3981  2s   -254.4224  2p   -193.3128
  25-  1s  -2776.3453  2s   -254.3731  2p   -193.2631
  26-  1s  -2776.3453  2s   -254.3731  2p   -193.2631
  27-  1s  -2776.3453  2s   -254.3731  2p   -193.2631
  28-  1s  -2776.3453  2s   -254.3731  2p   -193.2631
  29-  1s  -2776.3453  2s   -254.3731  2p   -193.2631
  30-  1s  -2776.3453  2s   -254.3731  2p   -193.2631
  31-  1s  -2776.3453  2s   -254.3731  2p   -193.2631
  32-  1s  -2776.3453  2s   -254.3731  2p   -193.2631
  33-  1s  -2776.3207  2s   -254.3498  2p   -193.2398
  34-  1s  -2776.3207  2s   -254.3498  2p   -193.2398
  35-  1s  -2776.3207  2s   -254.3498  2p   -193.2398
  36-  1s  -2776.3207  2s   -254.3498  2p   -193.2398
  37-  1s  -2776.3207  2s   -254.3498  2p   -193.2398
  38-  1s  -2776.3207  2s   -254.3498  2p   -193.2398
  39-  1s  -2776.3207  2s   -254.3498  2p   -193.2398
  40-  1s  -2776.3207  2s   -254.3498  2p   -193.2398
  41-  1s  -2776.3279  2s   -254.3541  2p   -193.2443
  42-  1s  -2776.3279  2s   -254.3541  2p   -193.2443
  43-  1s  -2776.3279  2s   -254.3541  2p   -193.2443
  44-  1s  -2776.3279  2s   -254.3541  2p   -193.2443
  45-  1s  -2776.3279  2s   -254.3541  2p   -193.2443
  46-  1s  -2776.3279  2s   -254.3541  2p   -193.2443
  47-  1s  -2776.3279  2s   -254.3541  2p   -193.2443
  48-  1s  -2776.3279  2s   -254.3541  2p   -193.2443
  49-  1s -35916.6824  2s  -5656.7683  2p  -5080.4045  3s  -1182.6451  3p   -995.9961
       3d   -722.3623  4s   -223.0164  4p   -162.7453  4d    -74.4490
  50-  1s -35916.6824  2s  -5656.7683  2p  -5080.4045  3s  -1182.6451  3p   -995.9961
       3d   -722.3623  4s   -223.0164  4p   -162.7453  4d    -74.4490
  51-  1s -35916.6824  2s  -5656.7683  2p  -5080.4045  3s  -1182.6451  3p   -995.9961
       3d   -722.3623  4s   -223.0164  4p   -162.7453  4d    -74.4490
  52-  1s -35916.6824  2s  -5656.7683  2p  -5080.4045  3s  -1182.6451  3p   -995.9961
       3d   -722.3623  4s   -223.0164  4p   -162.7453  4d    -74.4490
  53-  1s -35916.6824  2s  -5656.7683  2p  -5080.4045  3s  -1182.6451  3p   -995.9961
       3d   -722.3623  4s   -223.0164  4p   -162.7453  4d    -74.4490
  54-  1s -35916.6824  2s  -5656.7683  2p  -5080.4045  3s  -1182.6451  3p   -995.9961
       3d   -722.3623  4s   -223.0164  4p   -162.7453  4d    -74.4490
  55-  1s -35916.6824  2s  -5656.7683  2p  -5080.4045  3s  -1182.6451  3p   -995.9961
       3d   -722.3623  4s   -223.0164  4p   -162.7453  4d    -74.4490
  56-  1s -35916.6824  2s  -5656.7683  2p  -5080.4045  3s  -1182.6451  3p   -995.9961
       3d   -722.3623  4s   -223.0164  4p   -162.7453  4d    -74.4490
  57-  1s -35916.5558  2s  -5656.6429  2p  -5080.2789  3s  -1182.5223  3p   -995.8732
       3d   -722.2391  4s   -222.8977  4p   -162.6271  4d    -74.3318
  58-  1s -35916.5558  2s  -5656.6429  2p  -5080.2789  3s  -1182.5223  3p   -995.8732
       3d   -722.2391  4s   -222.8977  4p   -162.6271  4d    -74.3318
  59-  1s -35916.5558  2s  -5656.6429  2p  -5080.2789  3s  -1182.5223  3p   -995.8732
       3d   -722.2391  4s   -222.8977  4p   -162.6271  4d    -74.3318
  60-  1s -35916.5558  2s  -5656.6429  2p  -5080.2789  3s  -1182.5223  3p   -995.8732
       3d   -722.2391  4s   -222.8977  4p   -162.6271  4d    -74.3318
  61-  1s -35916.5558  2s  -5656.6429  2p  -5080.2789  3s  -1182.5223  3p   -995.8732
       3d   -722.2391  4s   -222.8977  4p   -162.6271  4d    -74.3318
  62-  1s -35916.5558  2s  -5656.6429  2p  -5080.2789  3s  -1182.5223  3p   -995.8732
       3d   -722.2391  4s   -222.8977  4p   -162.6271  4d    -74.3318
  63-  1s -35916.5558  2s  -5656.6429  2p  -5080.2789  3s  -1182.5223  3p   -995.8732
       3d   -722.2391  4s   -222.8977  4p   -162.6271  4d    -74.3318
  64-  1s -35916.5558  2s  -5656.6429  2p  -5080.2789  3s  -1182.5223  3p   -995.8732
       3d   -722.2391  4s   -222.8977  4p   -162.6271  4d    -74.3318
  65-  1s -35916.7572  2s  -5656.8391  2p  -5080.4759  3s  -1182.7079  3p   -996.0589
       3d   -722.4260  4s   -223.0649  4p   -162.7924  4d    -74.4926
  66-  1s -35916.7572  2s  -5656.8391  2p  -5080.4759  3s  -1182.7079  3p   -996.0589
       3d   -722.4260  4s   -223.0649  4p   -162.7924  4d    -74.4926
  67-  1s -35916.7572  2s  -5656.8391  2p  -5080.4759  3s  -1182.7079  3p   -996.0589
       3d   -722.4260  4s   -223.0649  4p   -162.7924  4d    -74.4926
  68-  1s -35916.7572  2s  -5656.8391  2p  -5080.4759  3s  -1182.7079  3p   -996.0589
       3d   -722.4260  4s   -223.0649  4p   -162.7924  4d    -74.4926
  69-  1s -35916.7572  2s  -5656.8391  2p  -5080.4759  3s  -1182.7079  3p   -996.0589
       3d   -722.4260  4s   -223.0649  4p   -162.7924  4d    -74.4926
  70-  1s -35916.7572  2s  -5656.8391  2p  -5080.4759  3s  -1182.7079  3p   -996.0589
       3d   -722.4260  4s   -223.0649  4p   -162.7924  4d    -74.4926
  71-  1s -35916.7572  2s  -5656.8391  2p  -5080.4759  3s  -1182.7079  3p   -996.0589
       3d   -722.4260  4s   -223.0649  4p   -162.7924  4d    -74.4926
  72-  1s -35916.7572  2s  -5656.8391  2p  -5080.4759  3s  -1182.7079  3p   -996.0589
       3d   -722.4260  4s   -223.0649  4p   -162.7924  4d    -74.4926
  73-  1s -85809.8007  2s -15318.0646  2p -13181.9839  3s  -3673.1127  3p  -3056.6947
       3d  -2420.1769  4s   -828.3449  4p   -625.2229  4d   -386.9566  4f   -123.1929
       5p    -76.9363
  74-  1s -85809.8007  2s -15318.0646  2p -13181.9839  3s  -3673.1127  3p  -3056.6947
       3d  -2420.1769  4s   -828.3449  4p   -625.2229  4d   -386.9566  4f   -123.1929
       5p    -76.9363
  75-  1s -85809.8007  2s -15318.0646  2p -13181.9839  3s  -3673.1127  3p  -3056.6947
       3d  -2420.1769  4s   -828.3449  4p   -625.2229  4d   -386.9566  4f   -123.1929
       5p    -76.9363
  76-  1s -85809.8007  2s -15318.0646  2p -13181.9839  3s  -3673.1127  3p  -3056.6947
       3d  -2420.1769  4s   -828.3449  4p   -625.2229  4d   -386.9566  4f   -123.1929
       5p    -76.9363
  77-  1s -85809.7703  2s -15318.0322  2p -13181.9516  3s  -3673.0796  3p  -3056.6616
       3d  -2420.1438  4s   -828.3107  4p   -625.1886  4d   -386.9221  4f   -123.1583
       5p    -76.9002
  78-  1s -85809.7703  2s -15318.0322  2p -13181.9516  3s  -3673.0796  3p  -3056.6616
       3d  -2420.1438  4s   -828.3107  4p   -625.1886  4d   -386.9221  4f   -123.1583
       5p    -76.9002
  79-  1s -85809.7703  2s -15318.0322  2p -13181.9516  3s  -3673.0796  3p  -3056.6616
       3d  -2420.1438  4s   -828.3107  4p   -625.1886  4d   -386.9221  4f   -123.1583
       5p    -76.9002
  80-  1s -85809.7703  2s -15318.0322  2p -13181.9516  3s  -3673.0796  3p  -3056.6616
       3d  -2420.1438  4s   -828.3107  4p   -625.1886  4d   -386.9221  4f   -123.1583
       5p    -76.9002
```

The ground state in LAK, on a 3×2×1 mesh, where the highest filled level is at -0.7096 and the lowest empty one at 2.3053 eV. Its core levels, by atom, are:

```
       N       E                     dE             d eps       ncg     rms          rms(c)
DAV:  10     0.117272902195E+04   -0.47171E-06   -0.13770E-05  2352   0.172E-02
   1 F= 0.11727290E+04 E0= 0.11727290E+04  d E =-.531183E-26

the core state eigenenergies are
   1-  1s  -2781.2705  2s   -257.1505  2p   -195.8898
   2-  1s  -2781.2705  2s   -257.1505  2p   -195.8898
   3-  1s  -2781.2705  2s   -257.1505  2p   -195.8898
   4-  1s  -2781.2705  2s   -257.1505  2p   -195.8898
   5-  1s  -2781.2150  2s   -257.0813  2p   -195.8217
   6-  1s  -2781.2150  2s   -257.0813  2p   -195.8217
   7-  1s  -2781.2150  2s   -257.0813  2p   -195.8217
   8-  1s  -2781.2150  2s   -257.0813  2p   -195.8217
   9-  1s  -2781.2150  2s   -257.0813  2p   -195.8217
  10-  1s  -2781.2150  2s   -257.0813  2p   -195.8217
  11-  1s  -2781.2150  2s   -257.0813  2p   -195.8217
  12-  1s  -2781.2150  2s   -257.0813  2p   -195.8217
  13-  1s  -2781.2602  2s   -257.1428  2p   -195.8819
  14-  1s  -2781.2602  2s   -257.1428  2p   -195.8819
  15-  1s  -2781.2602  2s   -257.1428  2p   -195.8819
  16-  1s  -2781.2602  2s   -257.1428  2p   -195.8819
  17-  1s  -2781.2570  2s   -257.1216  2p   -195.8621
  18-  1s  -2781.2570  2s   -257.1216  2p   -195.8621
  19-  1s  -2781.2570  2s   -257.1216  2p   -195.8621
  20-  1s  -2781.2570  2s   -257.1216  2p   -195.8621
  21-  1s  -2781.2570  2s   -257.1216  2p   -195.8621
  22-  1s  -2781.2570  2s   -257.1216  2p   -195.8621
  23-  1s  -2781.2570  2s   -257.1216  2p   -195.8621
  24-  1s  -2781.2570  2s   -257.1216  2p   -195.8621
  25-  1s  -2781.2185  2s   -257.0845  2p   -195.8250
  26-  1s  -2781.2185  2s   -257.0845  2p   -195.8250
  27-  1s  -2781.2185  2s   -257.0845  2p   -195.8250
  28-  1s  -2781.2185  2s   -257.0845  2p   -195.8250
  29-  1s  -2781.2185  2s   -257.0845  2p   -195.8250
  30-  1s  -2781.2185  2s   -257.0845  2p   -195.8250
  31-  1s  -2781.2185  2s   -257.0845  2p   -195.8250
  32-  1s  -2781.2185  2s   -257.0845  2p   -195.8250
  33-  1s  -2781.1810  2s   -257.0493  2p   -195.7896
  34-  1s  -2781.1810  2s   -257.0493  2p   -195.7896
  35-  1s  -2781.1810  2s   -257.0493  2p   -195.7896
  36-  1s  -2781.1810  2s   -257.0493  2p   -195.7896
  37-  1s  -2781.1810  2s   -257.0493  2p   -195.7896
  38-  1s  -2781.1810  2s   -257.0493  2p   -195.7896
  39-  1s  -2781.1810  2s   -257.0493  2p   -195.7896
  40-  1s  -2781.1810  2s   -257.0493  2p   -195.7896
  41-  1s  -2781.2060  2s   -257.0711  2p   -195.8116
  42-  1s  -2781.2060  2s   -257.0711  2p   -195.8116
  43-  1s  -2781.2060  2s   -257.0711  2p   -195.8116
  44-  1s  -2781.2060  2s   -257.0711  2p   -195.8116
  45-  1s  -2781.2060  2s   -257.0711  2p   -195.8116
  46-  1s  -2781.2060  2s   -257.0711  2p   -195.8116
  47-  1s  -2781.2060  2s   -257.0711  2p   -195.8116
  48-  1s  -2781.2060  2s   -257.0711  2p   -195.8116
  49-  1s -35942.3838  2s  -5671.4030  2p  -5096.2561  3s  -1188.5237  3p  -1002.0894
       3d   -729.2929  4s   -226.0846  4p   -165.6971  4d    -76.9209
  50-  1s -35942.3838  2s  -5671.4030  2p  -5096.2561  3s  -1188.5237  3p  -1002.0894
       3d   -729.2929  4s   -226.0846  4p   -165.6971  4d    -76.9209
  51-  1s -35942.3838  2s  -5671.4030  2p  -5096.2561  3s  -1188.5237  3p  -1002.0894
       3d   -729.2929  4s   -226.0846  4p   -165.6971  4d    -76.9209
  52-  1s -35942.3838  2s  -5671.4030  2p  -5096.2561  3s  -1188.5237  3p  -1002.0894
       3d   -729.2929  4s   -226.0846  4p   -165.6971  4d    -76.9209
  53-  1s -35942.3838  2s  -5671.4030  2p  -5096.2561  3s  -1188.5237  3p  -1002.0894
       3d   -729.2929  4s   -226.0846  4p   -165.6971  4d    -76.9209
  54-  1s -35942.3838  2s  -5671.4030  2p  -5096.2561  3s  -1188.5237  3p  -1002.0894
       3d   -729.2929  4s   -226.0846  4p   -165.6971  4d    -76.9209
  55-  1s -35942.3838  2s  -5671.4030  2p  -5096.2561  3s  -1188.5237  3p  -1002.0894
       3d   -729.2929  4s   -226.0846  4p   -165.6971  4d    -76.9209
  56-  1s -35942.3838  2s  -5671.4030  2p  -5096.2561  3s  -1188.5237  3p  -1002.0894
       3d   -729.2929  4s   -226.0846  4p   -165.6971  4d    -76.9209
  57-  1s -35942.2734  2s  -5671.2946  2p  -5096.1473  3s  -1188.4186  3p  -1001.9842
       3d   -729.1874  4s   -225.9851  4p   -165.5980  4d    -76.8232
  58-  1s -35942.2734  2s  -5671.2946  2p  -5096.1473  3s  -1188.4186  3p  -1001.9842
       3d   -729.1874  4s   -225.9851  4p   -165.5980  4d    -76.8232
  59-  1s -35942.2734  2s  -5671.2946  2p  -5096.1473  3s  -1188.4186  3p  -1001.9842
       3d   -729.1874  4s   -225.9851  4p   -165.5980  4d    -76.8232
  60-  1s -35942.2734  2s  -5671.2946  2p  -5096.1473  3s  -1188.4186  3p  -1001.9842
       3d   -729.1874  4s   -225.9851  4p   -165.5980  4d    -76.8232
  61-  1s -35942.2734  2s  -5671.2946  2p  -5096.1473  3s  -1188.4186  3p  -1001.9842
       3d   -729.1874  4s   -225.9851  4p   -165.5980  4d    -76.8232
  62-  1s -35942.2734  2s  -5671.2946  2p  -5096.1473  3s  -1188.4186  3p  -1001.9842
       3d   -729.1874  4s   -225.9851  4p   -165.5980  4d    -76.8232
  63-  1s -35942.2734  2s  -5671.2946  2p  -5096.1473  3s  -1188.4186  3p  -1001.9842
       3d   -729.1874  4s   -225.9851  4p   -165.5980  4d    -76.8232
  64-  1s -35942.2734  2s  -5671.2946  2p  -5096.1473  3s  -1188.4186  3p  -1001.9842
       3d   -729.1874  4s   -225.9851  4p   -165.5980  4d    -76.8232
  65-  1s -35942.4942  2s  -5671.5084  2p  -5096.3622  3s  -1188.6196  3p  -1002.1852
       3d   -729.3898  4s   -226.1640  4p   -165.7749  4d    -76.9950
  66-  1s -35942.4942  2s  -5671.5084  2p  -5096.3622  3s  -1188.6196  3p  -1002.1852
       3d   -729.3898  4s   -226.1640  4p   -165.7749  4d    -76.9950
  67-  1s -35942.4942  2s  -5671.5084  2p  -5096.3622  3s  -1188.6196  3p  -1002.1852
       3d   -729.3898  4s   -226.1640  4p   -165.7749  4d    -76.9950
  68-  1s -35942.4942  2s  -5671.5084  2p  -5096.3622  3s  -1188.6196  3p  -1002.1852
       3d   -729.3898  4s   -226.1640  4p   -165.7749  4d    -76.9950
  69-  1s -35942.4942  2s  -5671.5084  2p  -5096.3622  3s  -1188.6196  3p  -1002.1852
       3d   -729.3898  4s   -226.1640  4p   -165.7749  4d    -76.9950
  70-  1s -35942.4942  2s  -5671.5084  2p  -5096.3622  3s  -1188.6196  3p  -1002.1852
       3d   -729.3898  4s   -226.1640  4p   -165.7749  4d    -76.9950
  71-  1s -35942.4942  2s  -5671.5084  2p  -5096.3622  3s  -1188.6196  3p  -1002.1852
       3d   -729.3898  4s   -226.1640  4p   -165.7749  4d    -76.9950
  72-  1s -35942.4942  2s  -5671.5084  2p  -5096.3622  3s  -1188.6196  3p  -1002.1852
       3d   -729.3898  4s   -226.1640  4p   -165.7749  4d    -76.9950
  73-  1s -85844.6284  2s -15340.2805  2p -13206.5287  3s  -3683.1668  3p  -3067.3585
       3d  -2432.1687  4s   -833.1520  4p   -629.9685  4d   -391.7738  4f   -127.4627
       5p    -78.5448
  74-  1s -85844.6284  2s -15340.2805  2p -13206.5287  3s  -3683.1668  3p  -3067.3585
       3d  -2432.1687  4s   -833.1520  4p   -629.9685  4d   -391.7738  4f   -127.4627
       5p    -78.5448
  75-  1s -85844.6284  2s -15340.2805  2p -13206.5287  3s  -3683.1668  3p  -3067.3585
       3d  -2432.1687  4s   -833.1520  4p   -629.9685  4d   -391.7738  4f   -127.4627
       5p    -78.5448
  76-  1s -85844.6284  2s -15340.2805  2p -13206.5287  3s  -3683.1668  3p  -3067.3585
       3d  -2432.1687  4s   -833.1520  4p   -629.9685  4d   -391.7738  4f   -127.4627
       5p    -78.5448
  77-  1s -85844.6050  2s -15340.2549  2p -13206.5032  3s  -3683.1402  3p  -3067.3319
       3d  -2432.1421  4s   -833.1240  4p   -629.9402  4d   -391.7454  4f   -127.4341
       5p    -78.5137
  78-  1s -85844.6050  2s -15340.2549  2p -13206.5032  3s  -3683.1402  3p  -3067.3319
       3d  -2432.1421  4s   -833.1240  4p   -629.9402  4d   -391.7454  4f   -127.4341
       5p    -78.5137
  79-  1s -85844.6050  2s -15340.2549  2p -13206.5032  3s  -3683.1402  3p  -3067.3319
       3d  -2432.1421  4s   -833.1240  4p   -629.9402  4d   -391.7454  4f   -127.4341
       5p    -78.5137
  80-  1s -85844.6050  2s -15340.2549  2p -13206.5032  3s  -3683.1402  3p  -3067.3319
       3d  -2432.1421  4s   -833.1240  4p   -629.9402  4d   -391.7454  4f   -127.4341
       5p    -78.5137
```

A level's depth is the highest filled level less its own energy:

| Site | Shell | Depth in r²SCAN (eV) | Depth in LAK (eV) |
| --- | --- | --- | --- |
| Cl1 | 2p | 192.681 | 195.180 |
| Cl2 | 2p | 192.601 | 195.112 |
| Cl3 | 2p | 192.677 | 195.172 |
| Cl4 | 2p | 192.659 | 195.153 |
| Cl5 | 2p | 192.610 | 195.115 |
| Cl6 | 2p | 192.586 | 195.080 |
| Cl7 | 2p | 192.591 | 195.102 |
| Cs1 | 3d | 721.709 | 728.583 |
| Cs2 | 3d | 721.586 | 728.478 |
| Cs3 | 3d | 721.773 | 728.680 |
| Tl1 | 4f | 122.539 | 126.753 |
| Tl2 | 4f | 122.505 | 126.725 |

Its holes are made in a supercell of 160 atoms, in which a hole's images lie at least 15.1 Å away. The electron leaves the cell, whose charge a uniform background cancels.

The charge's images are screened by the electrons' permittivity, which r²SCAN gives, for independent particles and at zero frequency, as:

```
  frequency dependent      REAL DIELECTRIC FUNCTION (independent particle, no local field effects) density-density
     E(ev)        X           Y           Z          XY          YZ          ZX
  --------------------------------------------------------------------------------------------------------------
    0.000000    3.190226    3.195797    3.224209   -0.000000    0.000000    0.000000
```

With it, Ewald's sum for a point charge in this supercell gives 0.315 eV, which the images have taken off the hole's energy and is added back.

A hole in Cl1's 2p shell, on a 2×2×1 mesh. The settings with the hole are below, and then the last cycles without it and with it.

```
ENCUT = 450
LREAL = Auto
NBANDS = 600
ISMEAR = 0
SIGMA = 0.03
METAGGA = R2SCAN
ICORELEVEL = 2
CLNT = 1
CLN = 2
CLL = 1
CLZ = 1
NELECT = 1152.0

       N       E                     dE             d eps       ncg     rms          rms(c)
DAV:   4    -0.291403895047E+04   -0.30917E-02   -0.16345E-02  5832   0.153E-01    0.210E-01
DAV:   5    -0.291403892012E+04    0.30352E-04   -0.11041E-03  4408   0.441E-02
   1 F= -.29140389E+04 E0= -.29140389E+04  d E =-.144094E-12
the core state eigenenergies are
   1-  1s  -2776.6871  2s   -254.7382  2p   -193.6262

       N       E                     dE             d eps       ncg     rms          rms(c)
DAV:  22    -0.300085138931E+04   -0.15067E-03   -0.21620E-03  4496   0.517E-02    0.262E-01
DAV:  23    -0.300085133333E+04    0.55979E-04   -0.71853E-05  2496   0.113E-02
   1 F= -.30008513E+04 E0= -.30008513E+04  d E =-.292220E-16
```

VASP's list of core levels for the supercell without the hole has it at -193.6262 eV. So the hole adds (-3000.851) − (-2914.039) + (-193.626) + 0.315 = -280.124 eV to the level's depth.

A hole in Cl5's 2p shell, on a 2×2×1 mesh. The settings with the hole are below, and then the last cycles without it and with it.

```
ENCUT = 450
LREAL = Auto
NBANDS = 600
ISMEAR = 0
SIGMA = 0.03
METAGGA = R2SCAN
ICORELEVEL = 2
CLNT = 1
CLN = 2
CLL = 1
CLZ = 1
NELECT = 1152.0

       N       E                     dE             d eps       ncg     rms          rms(c)
DAV:   4    -0.291403882291E+04   -0.30999E-02   -0.16443E-02  5816   0.154E-01    0.211E-01
DAV:   5    -0.291403878903E+04    0.33877E-04   -0.10862E-03  4408   0.438E-02
   1 F= -.29140388E+04 E0= -.29140388E+04  d E =-.276374E-12
the core state eigenenergies are
   1-  1s  -2776.6282  2s   -254.6655  2p   -193.5547

       N       E                     dE             d eps       ncg     rms          rms(c)
DAV:  21    -0.300091394896E+04    0.30546E-03   -0.10922E-03  4280   0.522E-02    0.177E-01
DAV:  22    -0.300091393648E+04    0.12486E-04   -0.26608E-04  2696   0.202E-02
   1 F= -.30009139E+04 E0= -.30009139E+04  d E =-.911211E-26
```

VASP's list of core levels for the supercell without the hole has it at -193.5547 eV. So the hole adds (-3000.914) − (-2914.039) + (-193.555) + 0.315 = -280.115 eV to the level's depth.

A hole in Cs1's 3d shell, on a 2×2×1 mesh. The settings with the hole are below, and then the last cycles without it and with it.

```
ENCUT = 450
LREAL = Auto
NBANDS = 600
ISMEAR = 0
SIGMA = 0.03
METAGGA = R2SCAN
ICORELEVEL = 2
CLNT = 2
CLN = 3
CLL = 2
CLZ = 1
NELECT = 1152.0

       N       E                     dE             d eps       ncg     rms          rms(c)
DAV:   6    -0.291572669073E+04   -0.17969E-03   -0.14045E-03  4272   0.484E-02    0.631E-02
DAV:   7    -0.291572676370E+04   -0.72968E-04   -0.10529E-04  2496   0.231E-02
   1 F= -.29157268E+04 E0= -.29157268E+04  d E =-.142905E-15
the core state eigenenergies are
  97-  1s -35916.9852  2s  -5657.0704  2p  -5080.7067  3s  -1182.9463  3p   -996.2972
       3d   -722.6635  4s   -223.3159  4p   -163.0447  4d    -74.7481

       N       E                     dE             d eps       ncg     rms          rms(c)
DAV:  34    -0.292734149006E+04    0.33336E-03   -0.10949E-03  4008   0.377E-02    0.325E-01
DAV:  35    -0.292734145754E+04    0.32518E-04   -0.16372E-04  2680   0.145E-02
   1 F= -.29273415E+04 E0= -.29273415E+04  d E =-.148999E-14
```

VASP's list of core levels for the supercell without the hole has it at -722.6635 eV. So the hole adds (-2927.341) − (-2915.727) + (-722.663) + 0.315 = -733.963 eV to the level's depth.

A hole in Cs3's 3d shell, on a 2×2×1 mesh. The settings with the hole are below, and then the last cycles without it and with it.

```
ENCUT = 450
LREAL = Auto
NBANDS = 600
ISMEAR = 0
SIGMA = 0.03
METAGGA = R2SCAN
ICORELEVEL = 2
CLNT = 2
CLN = 3
CLL = 2
CLZ = 1
NELECT = 1152.0

       N       E                     dE             d eps       ncg     rms          rms(c)
DAV:   5    -0.291572272696E+04    0.17614E-03   -0.15386E-03  4896   0.570E-02    0.184E-01
DAV:   6    -0.291572287368E+04   -0.14671E-03   -0.14241E-03  4176   0.481E-02
   1 F= -.29157229E+04 E0= -.29157229E+04  d E =-.532089E-25
the core state eigenenergies are
  97-  1s -35917.0579  2s  -5657.1385  2p  -5080.7755  3s  -1183.0054  3p   -996.3564
       3d   -722.7237  4s   -223.3593  4p   -163.0865  4d    -74.7860

       N       E                     dE             d eps       ncg     rms          rms(c)
DAV:  29    -0.292709229650E+04   -0.19898E-03   -0.78861E-03  4864   0.800E-02    0.159E+00
DAV:  30    -0.292709228863E+04    0.78728E-05   -0.12384E-03  3416   0.409E-02
   1 F= -.29270923E+04 E0= -.29270923E+04  d E =-.943382E-22
```

VASP's list of core levels for the supercell without the hole has it at -722.7237 eV. So the hole adds (-2927.092) − (-2915.723) + (-722.724) + 0.315 = -733.778 eV to the level's depth.

A hole in Tl1's 4f shell, on a 2×2×1 mesh. The settings with the hole are below, and then the last cycles without it and with it.

```
ENCUT = 450
LREAL = Auto
NBANDS = 606
ISMEAR = 0
SIGMA = 0.03
NELECT = 1164.0
METAGGA = R2SCAN
ICORELEVEL = 2
CLNT = 3
CLN = 4
CLL = 3
CLZ = 1

       N       E                     dE             d eps       ncg     rms          rms(c)
DAV:   4    -0.291408730330E+04   -0.28024E-02   -0.17272E-02  7736   0.239E-01    0.195E-01
DAV:   5    -0.291408736260E+04   -0.59305E-04   -0.61284E-04  3520   0.409E-02
   1 F= -.29140874E+04 E0= -.29140874E+04  d E =-.291078E-19
the core state eigenenergies are
 145-  1s -85810.0757  2s -15318.3438  2p -13182.2627  3s  -3673.3979  3p  -3056.9800
       3d  -2420.4615  4s   -828.6391  4p   -625.5181  4d   -387.2527  4f   -123.4898
       5p    -77.2459

       N       E                     dE             d eps       ncg     rms          rms(c)
DAV:  28    -0.315897010469E+04   -0.31295E-03   -0.37350E-03  5016   0.602E-02    0.563E-02
DAV:  29    -0.315897006965E+04    0.35033E-04   -0.13257E-04  2672   0.304E-02
   1 F= -.31589701E+04 E0= -.31589701E+04  d E =-.213751E-13
```

VASP's list of core levels for the supercell without the hole has it at -123.4898 eV. So the hole adds (-3158.970) − (-2914.087) + (-123.490) + 0.315 = -368.057 eV to the level's depth.

A hole in Tl2's 4f shell, on a 2×2×1 mesh. The settings with the hole are below, and then the last cycles without it and with it.

```
ENCUT = 450
LREAL = Auto
NBANDS = 606
ISMEAR = 0
SIGMA = 0.03
NELECT = 1164.0
METAGGA = R2SCAN
ICORELEVEL = 2
CLNT = 3
CLN = 4
CLL = 3
CLZ = 1

       N       E                     dE             d eps       ncg     rms          rms(c)
DAV:   4    -0.291408316683E+04   -0.29105E-02   -0.16965E-02  7728   0.231E-01    0.193E-01
DAV:   5    -0.291408323239E+04   -0.65559E-04   -0.62443E-04  3584   0.399E-02
   1 F= -.29140832E+04 E0= -.29140832E+04  d E =-.115278E-20
the core state eigenenergies are
 145-  1s -85810.0456  2s -15318.3117  2p -13182.2307  3s  -3673.3652  3p  -3056.9473
       3d  -2420.4287  4s   -828.6055  4p   -625.4843  4d   -387.2187  4f   -123.4557
       5p    -77.2107

       N       E                     dE             d eps       ncg     rms          rms(c)
DAV:  30    -0.315899332199E+04    0.97824E-03   -0.16009E-03  5256   0.695E-02    0.100E-01
DAV:  31    -0.315899344450E+04   -0.12251E-03   -0.69251E-04  3928   0.324E-02
   1 F= -.31589934E+04 E0= -.31589934E+04  d E =-.108198E-17
```

VASP's list of core levels for the supercell without the hole has it at -123.4557 eV. So the hole adds (-3158.993) − (-2914.083) + (-123.456) + 0.315 = -368.051 eV to the level's depth.

| Site | Depth (eV) | Hole taken from | What it adds (eV) | Sum (eV) |
| --- | --- | --- | --- | --- |
| Cl1 | 192.681 | Cl1 | -280.124 | -87.442 |
| Cl2 | 192.601 | Cl1 | -280.124 | -87.523 |
| Cl3 | 192.677 | Cl1 | -280.124 | -87.447 |
| Cl4 | 192.659 | Cl1 | -280.124 | -87.464 |
| Cl5 | 192.610 | Cl5 | -280.115 | -87.505 |
| Cl6 | 192.586 | Cl5 | -280.115 | -87.528 |
| Cl7 | 192.591 | Cl1 | -280.124 | -87.533 |
| Cs1 | 721.709 | Cs1 | -733.963 | -12.254 |
| Cs2 | 721.586 | Cs1 | -733.963 | -12.378 |
| Cs3 | 721.773 | Cs3 | -733.778 | -12.006 |
| Tl1 | 122.539 | Tl1 | -368.057 | -245.518 |
| Tl2 | 122.505 | Tl2 | -368.051 | -245.546 |

### KRb2TlF6, a competing phase

Within 0.02 Å its space group is P21/c, and its cell of 20 atoms has these vectors in Å, which fix x, y and z: a₁ = (6.3947, 0.0000, 0.0032); a₂ = (0.0000, 6.5704, 0.0000); a₃ = (0.0133, 0.0000, 9.0924). Each atom's number in VASP's tables for this cell (a supercell has its own), its site and its fractional coordinates are:

(This output is printed above, under “NMR shieldings of Cs5K5Rb6Tl5Au6Cl18F9, polymorph F1”.)

(This table is printed above, under “NMR shieldings of Cs5K5Rb6Tl5Au6Cl18F9, polymorph F1”.)

The ground state in r²SCAN, on a 4×4×3 mesh, where the highest filled level is at -1.8894 and the lowest empty one at 2.6515 eV. Its core levels, by atom, are:

```
       N       E                     dE             d eps       ncg     rms          rms(c)
DAV:  10    -0.278301214999E+03   -0.12458E-05   -0.56111E-06  3720   0.181E-02
   1 F= -.27830121E+03 E0= -.27830121E+03  d E =-.133546-117

the core state eigenenergies are
   1-  1s   -668.0552
   2-  1s   -668.0552
   3-  1s   -668.0552
   4-  1s   -668.0552
   5-  1s   -668.0246
   6-  1s   -668.0246
   7-  1s   -668.0246
   8-  1s   -668.0246
   9-  1s   -668.0624
  10-  1s   -668.0624
  11-  1s   -668.0624
  12-  1s   -668.0624
  13-  1s  -3552.1994  2s   -356.7363  2p   -283.6869
  14-  1s  -3552.1994  2s   -356.7363  2p   -283.6869
  15-  1s -15107.1270  2s  -2029.1995  2p  -1802.8881  3s   -303.0718  3p   -229.2068
       3d   -106.6278
  16-  1s -15107.1270  2s  -2029.1995  2p  -1802.8881  3s   -303.0718  3p   -229.2068
       3d   -106.6278
  17-  1s -15107.1270  2s  -2029.1995  2p  -1802.8881  3s   -303.0718  3p   -229.2068
       3d   -106.6278
  18-  1s -15107.1270  2s  -2029.1995  2p  -1802.8881  3s   -303.0718  3p   -229.2068
       3d   -106.6278
  19-  1s -85808.8799  2s -15317.1233  2p -13181.0408  3s  -3672.2082  3p  -3055.7908
       3d  -2419.2663  4s   -827.4960  4p   -624.3785  4d   -386.1154  4f   -122.3590
       5p    -76.2566
  20-  1s -85808.8799  2s -15317.1233  2p -13181.0408  3s  -3672.2082  3p  -3055.7908
       3d  -2419.2663  4s   -827.4960  4p   -624.3785  4d   -386.1154  4f   -122.3590
       5p    -76.2566
```

The ground state in LAK, on a 4×4×3 mesh, where the highest filled level is at -1.9495 and the lowest empty one at 2.6481 eV. Its core levels, by atom, are:

```
       N       E                     dE             d eps       ncg     rms          rms(c)
DAV:  36     0.110089872600E+03   -0.30728E-06   -0.89488E-07  2520   0.863E-03
   1 F= 0.11008987E+03 E0= 0.11008987E+03  d E =-.446537E-44

the core state eigenenergies are
   1-  1s   -669.0420
   2-  1s   -669.0420
   3-  1s   -669.0420
   4-  1s   -669.0420
   5-  1s   -669.0177
   6-  1s   -669.0177
   7-  1s   -669.0177
   8-  1s   -669.0177
   9-  1s   -669.0441
  10-  1s   -669.0441
  11-  1s   -669.0441
  12-  1s   -669.0441
  13-  1s  -3558.2079  2s   -359.6954  2p   -286.6891
  14-  1s  -3558.2079  2s   -359.6954  2p   -286.6891
  15-  1s -15123.0401  2s  -2037.4886  2p  -1812.0622  3s   -306.9428  3p   -232.8385
       3d   -109.6998
  16-  1s -15123.0401  2s  -2037.4886  2p  -1812.0622  3s   -306.9428  3p   -232.8385
       3d   -109.6998
  17-  1s -15123.0401  2s  -2037.4886  2p  -1812.0622  3s   -306.9428  3p   -232.8385
       3d   -109.6998
  18-  1s -15123.0401  2s  -2037.4886  2p  -1812.0622  3s   -306.9428  3p   -232.8385
       3d   -109.6998
  19-  1s -85843.7070  2s -15339.3386  2p -13205.5851  3s  -3682.2616  3p  -3066.4541
       3d  -2431.2578  4s   -832.3012  4p   -629.1209  4d   -390.9285  4f   -126.6259
       5p    -77.8707
  20-  1s -85843.7070  2s -15339.3386  2p -13205.5851  3s  -3682.2616  3p  -3066.4541
       3d  -2431.2578  4s   -832.3012  4p   -629.1209  4d   -390.9285  4f   -126.6259
       5p    -77.8707
```

A level's depth is the highest filled level less its own energy:

| Site | Shell | Depth in r²SCAN (eV) | Depth in LAK (eV) |
| --- | --- | --- | --- |
| F1 | 1s | 666.166 | 667.093 |
| F2 | 1s | 666.135 | 667.068 |
| F3 | 1s | 666.173 | 667.095 |
| K1 | 2p | 281.797 | 284.740 |
| Rb1 | 3d | 104.738 | 107.750 |
| Tl1 | 4f | 120.470 | 124.676 |

Its holes are made in a supercell of 40 atoms, in which a hole's images lie at least 9.2 Å away. The electron leaves the cell, whose charge a uniform background cancels.

The charge's images are screened by the electrons' permittivity, which r²SCAN gives, for independent particles and at zero frequency, as:

```
  frequency dependent      REAL DIELECTRIC FUNCTION (independent particle, no local field effects) density-density
     E(ev)        X           Y           Z          XY          YZ          ZX
  --------------------------------------------------------------------------------------------------------------
    0.000000    2.270580    2.268610    2.266695    0.000000    0.000000    0.004134
```

With it, Ewald's sum for a point charge in this supercell gives 0.996 eV, which the images have taken off the hole's energy and is added back.

A hole in F1's 1s shell, on a 2×2×2 mesh. The settings with the hole are below, and then the last cycles without it and with it.

```
ENCUT = 450
LREAL = Auto
NBANDS = 140
ISMEAR = 0
SIGMA = 0.03
METAGGA = R2SCAN
ICORELEVEL = 2
CLNT = 1
CLN = 1
CLL = 0
CLZ = 1
NELECT = 264.0

       N       E                     dE             d eps       ncg     rms          rms(c)
DAV:   6    -0.526683397066E+03   -0.26431E-03   -0.33812E-04  2128   0.681E-02    0.259E-02
DAV:   7    -0.526683414639E+03   -0.17572E-04   -0.85384E-05  1580   0.602E-02
   1 F= -.52668341E+03 E0= -.52668341E+03  d E =-.451809E-13
the core state eigenenergies are
   1-  1s   -670.7831

       N       E                     dE             d eps       ncg     rms          rms(c)
DAV:  12    -0.702063547068E+03    0.34171E-04   -0.54782E-04  2648   0.975E-02    0.459E-02
DAV:  13    -0.702063574335E+03   -0.27267E-04   -0.11492E-04  1704   0.465E-02
   1 F= -.70206357E+03 E0= -.70206357E+03  d E =-.105286E-19
```

VASP's list of core levels for the supercell without the hole has it at -670.7831 eV. So the hole adds (-702.064) − (-526.683) + (-670.783) + 0.996 = -845.167 eV to the level's depth.

A hole in F3's 1s shell, on a 2×2×2 mesh. The settings with the hole are below, and then the last cycles without it and with it.

```
ENCUT = 450
LREAL = Auto
NBANDS = 140
ISMEAR = 0
SIGMA = 0.03
METAGGA = R2SCAN
ICORELEVEL = 2
CLNT = 1
CLN = 1
CLL = 0
CLZ = 1
NELECT = 264.0

       N       E                     dE             d eps       ncg     rms          rms(c)
DAV:   6    -0.526685731852E+03   -0.29167E-03   -0.32838E-04  2128   0.685E-02    0.230E-02
DAV:   7    -0.526685763013E+03   -0.31160E-04   -0.82538E-05  1496   0.507E-02
   1 F= -.52668576E+03 E0= -.52668576E+03  d E =-.650831E-14
the core state eigenenergies are
   1-  1s   -670.7817

       N       E                     dE             d eps       ncg     rms          rms(c)
DAV:  13    -0.702060627340E+03   -0.86273E-04   -0.15634E-04  1928   0.481E-02    0.232E-02
DAV:  14    -0.702060655492E+03   -0.28152E-04   -0.14307E-04  2056   0.510E-02
   1 F= -.70206066E+03 E0= -.70206066E+03  d E =-.445852E-16
```

VASP's list of core levels for the supercell without the hole has it at -670.7817 eV. So the hole adds (-702.061) − (-526.686) + (-670.782) + 0.996 = -845.161 eV to the level's depth.

A hole in K1's 2p shell, on a 2×2×2 mesh. The settings with the hole are below, and then the last cycles without it and with it.

```
ENCUT = 450
LREAL = Auto
NBANDS = 141
ISMEAR = 0
SIGMA = 0.03
NELECT = 266.0
METAGGA = R2SCAN
ICORELEVEL = 2
CLNT = 2
CLN = 2
CLL = 1
CLZ = 1

       N       E                     dE             d eps       ncg     rms          rms(c)
DAV:   8    -0.529303389048E+03   -0.21719E-04   -0.56897E-04  2560   0.104E-01    0.512E-02
DAV:   9    -0.529303384733E+03    0.43151E-05   -0.20551E-04  1961   0.735E-02
   1 F= -.52930338E+03 E0= -.52930338E+03  d E =-.219277E-14
the core state eigenenergies are
  25-  1s  -3554.4522  2s   -358.9953  2p   -285.9453

       N       E                     dE             d eps       ncg     rms          rms(c)
DAV:  14    -0.666412934299E+03    0.40376E-03   -0.75494E-04  2912   0.126E-01    0.733E-02
DAV:  15    -0.666412897890E+03    0.36409E-04   -0.26555E-04  2400   0.719E-02
   1 F= -.66641290E+03 E0= -.66641290E+03  d E =-.232545E-35
```

VASP's list of core levels for the supercell without the hole has it at -285.9453 eV. So the hole adds (-666.413) − (-529.303) + (-285.945) + 0.996 = -422.059 eV to the level's depth.

A hole in Rb1's 3d shell, on a 2×2×2 mesh. The settings with the hole are below, and then the last cycles without it and with it.

```
ENCUT = 450
LREAL = Auto
NBANDS = 141
ISMEAR = 0
SIGMA = 0.03
NELECT = 266.0
METAGGA = R2SCAN
ICORELEVEL = 2
CLNT = 3
CLN = 3
CLL = 2
CLZ = 1

       N       E                     dE             d eps       ncg     rms          rms(c)
DAV:  12    -0.529013535568E+03    0.95915E-04   -0.71292E-05  1483   0.338E-02    0.433E-02
DAV:  13    -0.529013544248E+03   -0.86801E-05   -0.16736E-05  1203   0.137E-02
   1 F= -.52901354E+03 E0= -.52901354E+03  d E =-.117703E-21
the core state eigenenergies are
  29-  1s -15109.4166  2s  -2031.4882  2p  -1805.1769  3s   -305.3590  3p   -231.4939
       3d   -108.9148

       N       E                     dE             d eps       ncg     rms          rms(c)
DAV:  38    -0.630337745301E+03    0.13338E-03   -0.13756E-04  2024   0.378E-02    0.161E+00
DAV:  39    -0.630337711354E+03    0.33947E-04   -0.68991E-05  1320   0.276E-02
   1 F= -.63033771E+03 E0= -.63033771E+03  d E =-.176337E-22
```

VASP's list of core levels for the supercell without the hole has it at -108.9148 eV. So the hole adds (-630.338) − (-529.014) + (-108.915) + 0.996 = -209.243 eV to the level's depth.

A hole in Tl1's 4f shell, on a 2×2×2 mesh. The settings with the hole are below, and then the last cycles without it and with it.

```
ENCUT = 450
LREAL = Auto
NBANDS = 146
ISMEAR = 0
SIGMA = 0.03
NELECT = 276.0
METAGGA = R2SCAN
ICORELEVEL = 2
CLNT = 4
CLN = 4
CLL = 3
CLZ = 1

       N       E                     dE             d eps       ncg     rms          rms(c)
DAV:   7    -0.526935213846E+03   -0.64165E-04   -0.31751E-05  1354   0.340E-02    0.517E-03
DAV:   8    -0.526935212886E+03    0.96023E-06   -0.10526E-05  1330   0.226E-02
   1 F= -.52693521E+03 E0= -.52693521E+03  d E =-.851202E-72
the core state eigenenergies are
  37-  1s -85811.4019  2s -15319.6490  2p -13183.5663  3s  -3674.7381  3p  -3058.3209
       3d  -2421.7958  4s   -830.0325  4p   -626.9158  4d   -388.6533  4f   -124.8974
       5p    -78.8040

       N       E                     dE             d eps       ncg     rms          rms(c)
DAV:  12    -0.770144868916E+03    0.51015E-04   -0.45220E-04  2696   0.111E-01    0.212E-02
DAV:  13    -0.770144906657E+03   -0.37741E-04   -0.74658E-05  1564   0.349E-02
   1 F= -.77014491E+03 E0= -.77014491E+03  d E =-.148529-137
```

VASP's list of core levels for the supercell without the hole has it at -124.8974 eV. So the hole adds (-770.145) − (-526.935) + (-124.897) + 0.996 = -367.111 eV to the level's depth.

| Site | Depth (eV) | Hole taken from | What it adds (eV) | Sum (eV) |
| --- | --- | --- | --- | --- |
| F1 | 666.166 | F1 | -845.167 | -179.002 |
| F2 | 666.135 | F1 | -845.167 | -179.032 |
| F3 | 666.173 | F3 | -845.161 | -178.988 |
| K1 | 281.797 | K1 | -422.059 | -140.261 |
| Rb1 | 104.738 | Rb1 | -209.243 | -104.505 |
| Tl1 | 120.470 | Tl1 | -367.111 | -246.642 |

### KCl, a competing phase

Within 0.02 Å its space group is Fm-3m, and its cell of 2 atoms has these vectors in Å, which fix x, y and z: a₁ = (0.0000, 3.1157, 3.1157); a₂ = (3.1157, 0.0000, 3.1157); a₃ = (3.1157, 3.1157, 0.0000). Each atom's number in VASP's tables for this cell (a supercell has its own), its site and its fractional coordinates are:

```
  1 Cl1   0.50000 0.50000 0.50000
  2 K1    0.00000 0.00000 0.00000
```

| Site | Atoms in the cell | Neighbours (within 1.2 times either atom's nearest, as they are or scaled by covalent radii, with no atom but hydrogen between; a cation among anions lists only those) |
| --- | --- | --- |
| Cl1 | 1 | 6 K at 3.12 Å |
| K1 | 1 | 6 Cl at 3.12 Å |

The ground state in r²SCAN, on a 7×7×7 mesh, where the highest filled level is at -0.9111 and the lowest empty one at 5.0346 eV. Its core levels, by atom, are:

```
       N       E                     dE             d eps       ncg     rms          rms(c)
DAV:   8    -0.189602593382E+02    0.80407E-07   -0.85014E-09   832   0.836E-04
   1 F= -.18960259E+02 E0= -.18960259E+02  d E =-.368773E-37

the core state eigenenergies are
   1-  1s  -2775.9003  2s   -253.9398  2p   -192.8286
   2-  1s  -3552.9921  2s   -357.5049  2p   -284.4579
```

The ground state in LAK, on a 7×7×7 mesh, where the highest filled level is at -1.0167 and the lowest empty one at 4.8178 eV. Its core levels, by atom, are:

```
       N       E                     dE             d eps       ncg     rms          rms(c)
DAV:   7    -0.411716764487E+01    0.44764E-07   -0.28513E-07   656   0.402E-03
   1 F= -.41171676E+01 E0= -.41171676E+01  d E =-.728256E-21

the core state eigenenergies are
   1-  1s  -2780.8883  2s   -256.7511  2p   -195.4920
   2-  1s  -3559.0638  2s   -360.5301  2p   -287.5258
```

A level's depth is the highest filled level less its own energy:

| Site | Shell | Depth in r²SCAN (eV) | Depth in LAK (eV) |
| --- | --- | --- | --- |
| Cl1 | 2p | 191.917 | 194.475 |
| K1 | 2p | 283.547 | 286.509 |

Its holes are made in a supercell of 26 atoms, in which a hole's images lie at least 9.9 Å away. The electron leaves the cell, whose charge a uniform background cancels.

The charge's images are screened by the electrons' permittivity, which r²SCAN gives, for independent particles and at zero frequency, as:

```
  frequency dependent      REAL DIELECTRIC FUNCTION (independent particle, no local field effects) density-density
     E(ev)        X           Y           Z          XY          YZ          ZX
  --------------------------------------------------------------------------------------------------------------
    0.000000    2.478545    2.478545    2.478545   -0.000000   -0.000000   -0.000000
```

With it, Ewald's sum for a point charge in this supercell gives 0.908 eV, which the images have taken off the hole's energy and is added back.

A hole in Cl1's 2p shell, on a 2×2×2 mesh. The settings with the hole are below, and then the last cycles without it and with it.

```
ENCUT = 450
LREAL = Auto
NBANDS = 99
ISMEAR = 0
SIGMA = 0.03
METAGGA = R2SCAN
ICORELEVEL = 2
CLNT = 1
CLN = 2
CLL = 1
CLZ = 1
NELECT = 182.0

       N       E                     dE             d eps       ncg     rms          rms(c)
DAV:   6    -0.213660901972E+03   -0.10180E-03   -0.10559E-05   520   0.137E-02    0.464E-03
DAV:   7    -0.213660915507E+03   -0.13535E-04   -0.51715E-06   496   0.866E-03
   1 F= -.21366092E+03 E0= -.21366092E+03  d E =-.426191E-21
the core state eigenenergies are
   1-  1s  -2778.4360  2s   -256.4805  2p   -195.3688

       N       E                     dE             d eps       ncg     rms          rms(c)
DAV:  13    -0.298600023470E+03    0.53967E-04   -0.16519E-04   672   0.356E-02    0.450E-02
DAV:  14    -0.298600024294E+03   -0.82380E-06   -0.27769E-05   568   0.168E-02
   1 F= -.29860002E+03 E0= -.29860002E+03  d E =-.433581E-16
```

VASP's list of core levels for the supercell without the hole has it at -195.3688 eV. So the hole adds (-298.600) − (-213.661) + (-195.369) + 0.908 = -279.400 eV to the level's depth.

A hole in K1's 2p shell, on a 2×2×2 mesh. The settings with the hole are below, and then the last cycles without it and with it.

```
ENCUT = 450
LREAL = Auto
NBANDS = 100
ISMEAR = 0
SIGMA = 0.03
NELECT = 184.0
METAGGA = R2SCAN
ICORELEVEL = 2
CLNT = 2
CLN = 2
CLL = 1
CLZ = 1

       N       E                     dE             d eps       ncg     rms          rms(c)
DAV:   9    -0.216176611575E+03   -0.26631E-04   -0.12833E-05   496   0.205E-02    0.109E-02
DAV:  10    -0.216176599409E+03    0.12166E-04   -0.66328E-06   544   0.264E-02
   1 F= -.21617660E+03 E0= -.21617660E+03  d E =-.885354E-22
the core state eigenenergies are
  14-  1s  -3555.3231  2s   -359.8426  2p   -286.7950

       N       E                     dE             d eps       ncg     rms          rms(c)
DAV:  15    -0.352566031856E+03    0.26388E-03   -0.25218E-03  1000   0.150E-01    0.481E-01
DAV:  16    -0.352566043511E+03   -0.11655E-04   -0.23758E-04   844   0.535E-02
   1 F= -.35256604E+03 E0= -.35256604E+03  d E =-.238094E-15
```

VASP's list of core levels for the supercell without the hole has it at -286.7950 eV. So the hole adds (-352.566) − (-216.177) + (-286.795) + 0.908 = -422.277 eV to the level's depth.

| Site | Depth (eV) | Hole taken from | What it adds (eV) | Sum (eV) |
| --- | --- | --- | --- | --- |
| Cl1 | 191.917 | Cl1 | -279.400 | -87.483 |
| K1 | 283.547 | K1 | -422.277 | -138.730 |

### RbCl, a competing phase

Within 0.02 Å its space group is Fm-3m, and its cell of 2 atoms has these vectors in Å, which fix x, y and z: a₁ = (0.0000, 3.2767, 3.2767); a₂ = (3.2767, 0.0000, 3.2767); a₃ = (3.2767, 3.2767, 0.0000). Each atom's number in VASP's tables for this cell (a supercell has its own), its site and its fractional coordinates are:

```
  1 Cl1   0.50000 0.50000 0.50000
  2 Rb1   0.00000 0.00000 0.00000
```

| Site | Atoms in the cell | Neighbours (within 1.2 times either atom's nearest, as they are or scaled by covalent radii, with no atom but hydrogen between; a cation among anions lists only those) |
| --- | --- | --- |
| Cl1 | 1 | 6 Rb at 3.28 Å |
| Rb1 | 1 | 6 Cl at 3.28 Å |

The ground state in r²SCAN, on a 6×6×6 mesh, where the highest filled level is at -1.6449 and the lowest empty one at 4.0073 eV. Its core levels, by atom, are:

```
       N       E                     dE             d eps       ncg     rms          rms(c)
DAV:   9    -0.266302964457E+02   -0.14035E-06   -0.44812E-08   464   0.152E-03
   1 F= -.26630296E+02 E0= -.26630296E+02  d E =-.303828E-12

the core state eigenenergies are
   1-  1s  -2776.5664  2s   -254.5991  2p   -193.4885
   2-  1s -15108.0538  2s  -2030.1287  2p  -1803.8170  3s   -304.0065  3p   -230.1416
       3d   -107.5627
```

The ground state in LAK, on a 6×6×6 mesh, where the highest filled level is at -1.7505 and the lowest empty one at 3.7061 eV. Its core levels, by atom, are:

```
       N       E                     dE             d eps       ncg     rms          rms(c)
DAV:  18     0.135982234327E+02   -0.17477E-06   -0.18467E-08   288   0.126E-03
   1 F= 0.13598223E+02 E0= 0.13598223E+02  d E =-.724116E-11

the core state eigenenergies are
   1-  1s  -2781.5605  2s   -257.4176  2p   -196.1589
   2-  1s -15123.9805  2s  -2038.4326  2p  -1813.0057  3s   -307.8940  3p   -233.7899
       3d   -110.6514
```

A level's depth is the highest filled level less its own energy:

| Site | Shell | Depth in r²SCAN (eV) | Depth in LAK (eV) |
| --- | --- | --- | --- |
| Cl1 | 2p | 191.844 | 194.408 |
| Rb1 | 3d | 105.918 | 108.901 |

Its holes are made in a supercell of 26 atoms, in which a hole's images lie at least 10.4 Å away. The electron leaves the cell, whose charge a uniform background cancels.

The charge's images are screened by the electrons' permittivity, which r²SCAN gives, for independent particles and at zero frequency, as:

```
  frequency dependent      REAL DIELECTRIC FUNCTION (independent particle, no local field effects) density-density
     E(ev)        X           Y           Z          XY          YZ          ZX
  --------------------------------------------------------------------------------------------------------------
    0.000000    2.516472    2.516472    2.516472   -0.000000    0.000000    0.000000
```

With it, Ewald's sum for a point charge in this supercell gives 0.850 eV, which the images have taken off the hole's energy and is added back.

A hole in Cl1's 2p shell, on a 2×2×2 mesh. The settings with the hole are below, and then the last cycles without it and with it.

```
ENCUT = 450
LREAL = Auto
NBANDS = 99
ISMEAR = 0
SIGMA = 0.03
METAGGA = R2SCAN
ICORELEVEL = 2
CLNT = 1
CLN = 2
CLL = 1
CLZ = 1
NELECT = 182.0

       N       E                     dE             d eps       ncg     rms          rms(c)
DAV:   6    -0.316320039275E+03   -0.49562E-04   -0.22309E-05   500   0.177E-02    0.410E-03
DAV:   7    -0.316320043018E+03   -0.37424E-05   -0.57452E-06   472   0.796E-03
   1 F= -.31632004E+03 E0= -.31632004E+03  d E =-.397368E-12
the core state eigenenergies are
   1-  1s  -2778.5868  2s   -256.6234  2p   -195.5125

       N       E                     dE             d eps       ncg     rms          rms(c)
DAV:  11    -0.401117762220E+03   -0.26368E-03   -0.15621E-03   848   0.104E-01    0.693E-02
DAV:  12    -0.401117752479E+03    0.97409E-05   -0.17082E-04   768   0.369E-02
   1 F= -.40111775E+03 E0= -.40111775E+03  d E =-.138479E-16
```

VASP's list of core levels for the supercell without the hole has it at -195.5125 eV. So the hole adds (-401.118) − (-316.320) + (-195.512) + 0.850 = -279.460 eV to the level's depth.

A hole in Rb1's 3d shell, on a 2×2×2 mesh. The settings with the hole are below, and then the last cycles without it and with it.

```
ENCUT = 450
LREAL = Auto
NBANDS = 100
ISMEAR = 0
SIGMA = 0.03
NELECT = 184.0
METAGGA = R2SCAN
ICORELEVEL = 2
CLNT = 2
CLN = 3
CLL = 2
CLZ = 1

       N       E                     dE             d eps       ncg     rms          rms(c)
DAV:   7    -0.318611132831E+03   -0.68540E-04   -0.20323E-04   744   0.534E-02    0.484E-02
DAV:   8    -0.318611129046E+03    0.37850E-05   -0.44220E-05   704   0.232E-02
   1 F= -.31861113E+03 E0= -.31861113E+03  d E =-.134793E-21
the core state eigenenergies are
  14-  1s -15109.9257  2s  -2031.9991  2p  -1805.6875  3s   -305.8744  3p   -232.0094
       3d   -109.4303

       N       E                     dE             d eps       ncg     rms          rms(c)
DAV:  16    -0.419555952228E+03    0.63421E-04   -0.75977E-05   648   0.247E-02    0.985E-02
DAV:  17    -0.419555942484E+03    0.97449E-05   -0.88290E-06   496   0.109E-02
   1 F= -.41955594E+03 E0= -.41955594E+03  d E =-.235894E-15
```

VASP's list of core levels for the supercell without the hole has it at -109.4303 eV. So the hole adds (-419.556) − (-318.611) + (-109.430) + 0.850 = -209.525 eV to the level's depth.

| Site | Depth (eV) | Hole taken from | What it adds (eV) | Sum (eV) |
| --- | --- | --- | --- | --- |
| Cl1 | 191.844 | Cl1 | -279.460 | -87.616 |
| Rb1 | 105.918 | Rb1 | -209.525 | -103.607 |

### Au, a competing phase

Within 0.02 Å its space group is Fm-3m, and its cell of 1 atom has these vectors in Å, which fix x, y and z: a₁ = (0.0000, 2.0514, 2.0514); a₂ = (2.0514, 0.0000, 2.0514); a₃ = (2.0514, 2.0514, 0.0000). Each atom's number in VASP's tables for this cell (a supercell has its own), its site and its fractional coordinates are:

```
  1 Au1   0.50000 0.50000 0.50000
```

| Site | Atoms in the cell | Neighbours (within 1.2 times either atom's nearest, as they are or scaled by covalent radii, with no atom but hydrogen between; a cation among anions lists only those) |
| --- | --- | --- |
| Au1 | 1 | 12 Au at 2.90 Å |

The ground state in r²SCAN, on a 14×14×14 mesh, where the Fermi level is at 8.3817 eV. Its core levels, by atom, are:

```
       N       E                     dE             d eps       ncg     rms          rms(c)
DAV:   7    -0.498839658713E+02   -0.59089E-07   -0.11054E-08  2432   0.263E-03
   1 F= -.49883966E+02 E0= -.49883359E+02  d E =-.121470E-02

the core state eigenenergies are
   1-  1s -80951.9610  2s -14318.0118  2p -12384.8276  3s  -3391.9137  3p  -2829.6157
       3d  -2230.8646  4s   -740.3646  4p   -554.9352  4d   -332.0445  4f    -84.2882
```

The ground state in LAK, on a 14×14×14 mesh, where the Fermi level is at 8.8516 eV. Its core levels, by atom, are:

```
       N       E                     dE             d eps       ncg     rms          rms(c)
DAV:   7     0.565352377776E+02    0.10686E-06   -0.29416E-07  4275   0.188E-02
   1 F= 0.56535238E+02 E0= 0.56536059E+02  d E =-.164323E-02

the core state eigenenergies are
   1-  1s -80985.6348  2s -14339.1474  2p -12408.0455  3s  -3401.1644  3p  -2839.4138
       3d  -2241.9850  4s   -744.5748  4p   -559.0876  4d   -336.2407  4f    -87.8443
```

A level's depth is the Fermi level less its own energy:

| Site | Shell | Depth in r²SCAN (eV) | Depth in LAK (eV) |
| --- | --- | --- | --- |
| Au1 | 4f | 92.670 | 96.696 |

Its holes are made in a supercell of 27 atoms, in which a hole's images lie at least 8.7 Å away. It has no gap, so the electron stays in the cell, at the Fermi level.

A hole in Au1's 4f shell, on a 5×5×5 mesh. The settings with the hole are below, and then the last cycles without it and with it.

```
ENCUT = 450
LREAL = Auto
NBANDS = 165
ISMEAR = 0
SIGMA = 0.1
NELECT = 306.0
METAGGA = R2SCAN
ICORELEVEL = 2
CLNT = 1
CLN = 4
CLL = 3
CLZ = 1

       N       E                     dE             d eps       ncg     rms          rms(c)
DAV:   8    -0.136531378374E+04    0.30035E-04   -0.31191E-04  7676   0.184E-01    0.269E-02
DAV:   9    -0.136531380800E+04   -0.24262E-04   -0.22831E-04  6147   0.397E-02
   1 F= -.13653138E+04 E0= -.13652997E+04  d E =-.281264E-01
the core state eigenenergies are
   1-  1s -80951.3494  2s -14317.4011  2p -12384.2170  3s  -3391.3001  3p  -2829.0020
       3d  -2230.2515  4s   -739.7462  4p   -554.3163  4d   -331.4251  4f    -83.6677

       N       E                     dE             d eps       ncg     rms          rms(c)
DAV:   9    -0.173013749478E+04   -0.39438E-04   -0.13851E-03 10802   0.214E-01    0.527E-01
DAV:  10    -0.173013749936E+04   -0.45795E-05   -0.13648E-04  5215   0.905E-02
   1 F= -.17301375E+04 E0= -.17301057E+04  d E =-.635654E-01
```

VASP's list of core levels for the supercell without the hole has it at -83.6677 eV, and that run has its Fermi level at 9.2103 eV. So the hole adds (-1730.106) − (-1365.300) + (-83.668) − (9.210) = -457.684 eV to the level's depth.

| Site | Depth (eV) | Hole taken from | What it adds (eV) | Sum (eV) |
| --- | --- | --- | --- | --- |
| Au1 | 92.670 | Au1 | -457.684 | -365.014 |

### TlCl, a competing phase

Within 0.02 Å its space group is Pm-3m, and its cell of 2 atoms has these vectors in Å, which fix x, y and z: a₁ = (3.7955, 0.0000, 0.0000); a₂ = (0.0000, 3.7955, 0.0000); a₃ = (0.0000, 0.0000, 3.7955). Each atom's number in VASP's tables for this cell (a supercell has its own), its site and its fractional coordinates are:

```
  1 Cl1   0.50000 0.50000 0.50000
  2 Tl1   0.00000 0.00000 0.00000
```

| Site | Atoms in the cell | Neighbours (within 1.2 times either atom's nearest, as they are or scaled by covalent radii, with no atom but hydrogen between; a cation among anions lists only those) |
| --- | --- | --- |
| Cl1 | 1 | 8 Tl at 3.29 Å; 6 Cl at 3.80 Å |
| Tl1 | 1 | 8 Cl at 3.29 Å |

The ground state in r²SCAN, on a 6×6×6 mesh, where the highest filled level is at 0.9055 and the lowest empty one at 3.3409 eV. Its core levels, by atom, are:

```
       N       E                     dE             d eps       ncg     rms          rms(c)
DAV:   8    -0.614583988149E+02    0.97274E-07   -0.43921E-09  1040   0.862E-04
   1 F= -.61458399E+02 E0= -.61458399E+02  d E =-.207266E-56

the core state eigenenergies are
   1-  1s  -2775.8337  2s   -253.8521  2p   -192.7431
   2-  1s -85808.8677  2s -15317.1800  2p -13181.1020  3s  -3672.1863  3p  -3055.7678
       3d  -2419.2577  4s   -827.3686  4p   -624.2446  4d   -385.9779  4f   -122.2076
       5p    -75.8422
```

The ground state in LAK, on a 6×6×6 mesh, where the highest filled level is at 0.9463 and the lowest empty one at 3.6708 eV. Its core levels, by atom, are:

```
       N       E                     dE             d eps       ncg     rms          rms(c)
DAV:   8     0.538100651719E+02    0.17757E-06   -0.20990E-08  1248   0.971E-04
   1 F= 0.53810065E+02 E0= 0.53810065E+02  d E =-.182867-142

the core state eigenenergies are
   1-  1s  -2780.4783  2s   -256.3550  2p   -195.0947
   2-  1s -85843.6559  2s -15339.3551  2p -13205.6067  3s  -3682.1828  3p  -3066.3732
       3d  -2431.1931  4s   -832.0919  4p   -628.9070  4d   -390.7120  4f   -126.3866
       5p    -77.2179
```

A level's depth is the highest filled level less its own energy:

| Site | Shell | Depth in r²SCAN (eV) | Depth in LAK (eV) |
| --- | --- | --- | --- |
| Cl1 | 2p | 193.649 | 196.041 |
| Tl1 | 4f | 123.113 | 127.333 |

Its holes are made in a supercell of 32 atoms, in which a hole's images lie at least 10.7 Å away. The electron leaves the cell, whose charge a uniform background cancels.

The charge's images are screened by the electrons' permittivity, which r²SCAN gives, for independent particles and at zero frequency, as:

```
  frequency dependent      REAL DIELECTRIC FUNCTION (independent particle, no local field effects) density-density
     E(ev)        X           Y           Z          XY          YZ          ZX
  --------------------------------------------------------------------------------------------------------------
    0.000000    4.989470    4.989470    4.989470   -0.000000    0.000000   -0.000000
```

With it, Ewald's sum for a point charge in this supercell gives 0.436 eV, which the images have taken off the hole's energy and is added back.

A hole in Cl1's 2p shell, on a 2×3×2 mesh. The settings with the hole are below, and then the last cycles without it and with it.

```
ENCUT = 450
LREAL = Auto
NBANDS = 88
ISMEAR = 0
SIGMA = 0.03
METAGGA = R2SCAN
ICORELEVEL = 2
CLNT = 1
CLN = 2
CLL = 1
CLZ = 1
NELECT = 160.0

       N       E                     dE             d eps       ncg     rms          rms(c)
DAV:   5    -0.986177451612E+03    0.20018E-03   -0.81102E-04  1336   0.781E-02    0.288E-02
DAV:   6    -0.986177462596E+03   -0.10984E-04   -0.20228E-04   944   0.373E-02
   1 F= -.98617746E+03 E0= -.98617746E+03  d E =-.198162E-11
the core state eigenenergies are
   1-  1s  -2775.0218  2s   -253.0372  2p   -191.9285

       N       E                     dE             d eps       ncg     rms          rms(c)
DAV:  11    -0.107535788750E+04   -0.29272E-03   -0.13745E-03  1376   0.116E-01    0.132E-01
DAV:  12    -0.107535791394E+04   -0.26440E-04   -0.24698E-04   960   0.494E-02
   1 F= -.10753579E+04 E0= -.10753579E+04  d E =-.373669E-23
```

VASP's list of core levels for the supercell without the hole has it at -191.9285 eV. So the hole adds (-1075.358) − (-986.177) + (-191.929) + 0.436 = -280.673 eV to the level's depth.

A hole in Tl1's 4f shell, on a 2×3×2 mesh. The settings with the hole are below, and then the last cycles without it and with it.

```
ENCUT = 450
LREAL = Auto
NBANDS = 94
ISMEAR = 0
SIGMA = 0.03
NELECT = 172.0
METAGGA = R2SCAN
ICORELEVEL = 2
CLNT = 2
CLN = 4
CLL = 3
CLZ = 1

       N       E                     dE             d eps       ncg     rms          rms(c)
DAV:   5    -0.985997446915E+03    0.30521E-04   -0.64025E-04  1546   0.105E-01    0.320E-02
DAV:   6    -0.985997452398E+03   -0.54824E-05   -0.37109E-05   786   0.305E-02
   1 F= -.98599745E+03 E0= -.98599745E+03  d E =-.538826E-51
the core state eigenenergies are
  17-  1s -85808.0735  2s -15316.3884  2p -13180.3103  3s  -3671.3985  3p  -3054.9800
       3d  -2418.4694  4s   -826.5863  4p   -623.4630  4d   -385.1968  4f   -121.4270
       5p    -75.0690

       N       E                     dE             d eps       ncg     rms          rms(c)
DAV:  10    -0.123290430161E+04    0.56902E-04   -0.71460E-04  1354   0.994E-02    0.418E-02
DAV:  11    -0.123290429541E+04    0.62013E-05   -0.77796E-05  1018   0.490E-02
   1 F= -.12329043E+04 E0= -.12329043E+04  d E =-.213599E-33
```

VASP's list of core levels for the supercell without the hole has it at -121.4270 eV. So the hole adds (-1232.904) − (-985.997) + (-121.427) + 0.436 = -367.898 eV to the level's depth.

| Site | Depth (eV) | Hole taken from | What it adds (eV) | Sum (eV) |
| --- | --- | --- | --- | --- |
| Cl1 | 193.649 | Cl1 | -280.673 | -87.025 |
| Tl1 | 123.113 | Tl1 | -367.898 | -244.785 |

### Cs2KTlF6, a competing phase

Within 0.02 Å its space group is P-1, and its cell of 10 atoms has these vectors in Å, which fix x, y and z: a₁ = (6.5604, 0.0057, 0.0022); a₂ = (3.2430, 5.7109, 0.0036); a₃ = (3.2673, 1.8651, 5.3995). Each atom's number in VASP's tables for this cell (a supercell has its own), its site and its fractional coordinates are:

(This output is printed above, under “NMR shieldings of Cs5K5Rb6Tl5Au6Cl18F9, polymorph F1”.)

(This table is printed above, under “NMR shieldings of Cs5K5Rb6Tl5Au6Cl18F9, polymorph F1”.)

The ground state in r²SCAN, on a 4×4×4 mesh, where the highest filled level is at -1.1286 and the lowest empty one at 3.4877 eV. Its core levels, by atom, are:

```
       N       E                     dE             d eps       ncg     rms          rms(c)
DAV:   7    -0.160469980912E+03   -0.11951E-05   -0.28157E-06  3216   0.236E-02
   1 F= -.16046998E+03 E0= -.16046998E+03  d E =-.110837E-83

the core state eigenenergies are
   1-  1s   -667.3704
   2-  1s   -667.3707
   3-  1s   -667.3707
   4-  1s   -667.3697
   5-  1s   -667.3697
   6-  1s   -667.3704
   7-  1s  -3551.3533  2s   -355.8979  2p   -282.8477
   8-  1s -35916.0650  2s  -5656.1483  2p  -5079.7849  3s  -1182.0192  3p   -995.3701
       3d   -721.7370  4s   -222.3797  4p   -162.1076  4d    -73.8088
   9-  1s -35916.0650  2s  -5656.1483  2p  -5079.7849  3s  -1182.0192  3p   -995.3701
       3d   -721.7370  4s   -222.3797  4p   -162.1076  4d    -73.8088
  10-  1s -85808.1393  2s -15316.3845  2p -13180.3019  3s  -3671.4718  3p  -3055.0545
       3d  -2418.5297  4s   -826.7632  4p   -623.6462  4d   -385.3834  4f   -121.6275
       5p    -75.5338
```

The ground state in LAK, on a 4×4×4 mesh, where the highest filled level is at -1.1586 and the lowest empty one at 3.5775 eV. Its core levels, by atom, are:

```
       N       E                     dE             d eps       ncg     rms          rms(c)
DAV:  10     0.898258201302E+02    0.55138E-06   -0.41445E-07  3000   0.693E-03
   1 F= 0.89825820E+02 E0= 0.89825820E+02  d E =-.207603E-42

the core state eigenenergies are
   1-  1s   -668.3182
   2-  1s   -668.3174
   3-  1s   -668.3174
   4-  1s   -668.3177
   5-  1s   -668.3177
   6-  1s   -668.3182
   7-  1s  -3557.3343  2s   -358.8298  2p   -285.8228
   8-  1s -35941.8022  2s  -5670.8173  2p  -5095.6710  3s  -1187.9303  3p  -1001.4959
       3d   -728.7003  4s   -225.4777  4p   -165.0888  4d    -76.3095
   9-  1s -35941.8022  2s  -5670.8173  2p  -5095.6710  3s  -1187.9303  3p  -1001.4959
       3d   -728.7003  4s   -225.4777  4p   -165.0888  4d    -76.3095
  10-  1s -85842.9380  2s -15338.5716  2p -13204.8179  3s  -3681.4972  3p  -3065.6898
       3d  -2430.4932  4s   -831.5408  4p   -628.3610  4d   -390.1690  4f   -125.8670
       5p    -77.1219
```

A level's depth is the highest filled level less its own energy:

| Site | Shell | Depth in r²SCAN (eV) | Depth in LAK (eV) |
| --- | --- | --- | --- |
| F1 | 1s | 666.242 | 667.160 |
| F2 | 1s | 666.242 | 667.159 |
| F3 | 1s | 666.241 | 667.159 |
| K1 | 2p | 281.719 | 284.664 |
| Cs1 | 3d | 720.608 | 727.542 |
| Tl1 | 4f | 120.499 | 124.708 |

Its holes are made in a supercell of 40 atoms, in which a hole's images lie at least 9.3 Å away. The electron leaves the cell, whose charge a uniform background cancels.

The charge's images are screened by the electrons' permittivity, which r²SCAN gives, for independent particles and at zero frequency, as:

```
  frequency dependent      REAL DIELECTRIC FUNCTION (independent particle, no local field effects) density-density
     E(ev)        X           Y           Z          XY          YZ          ZX
  --------------------------------------------------------------------------------------------------------------
    0.000000    2.399447    2.402034    2.402603   -0.002842   -0.002645    0.000879
```

With it, Ewald's sum for a point charge in this supercell gives 0.923 eV, which the images have taken off the hole's energy and is added back.

A hole in F1's 1s shell, on a 2×2×2 mesh. The settings with the hole are below, and then the last cycles without it and with it.

```
ENCUT = 450
LREAL = Auto
NBANDS = 148
ISMEAR = 0
SIGMA = 0.03
METAGGA = R2SCAN
ICORELEVEL = 2
CLNT = 1
CLN = 1
CLL = 0
CLZ = 1
NELECT = 280.0

       N       E                     dE             d eps       ncg     rms          rms(c)
DAV:   7    -0.616764482979E+03   -0.79256E-04   -0.39302E-05  1364   0.218E-02    0.285E-02
DAV:   8    -0.616764489261E+03   -0.62814E-05   -0.62127E-05  1304   0.346E-02
   1 F= -.61676449E+03 E0= -.61676449E+03  d E =-.265292E-18
the core state eigenenergies are
   1-  1s   -669.0845

       N       E                     dE             d eps       ncg     rms          rms(c)
DAV:  13    -0.793889426394E+03    0.67260E-04   -0.23034E-04  2040   0.527E-02    0.263E-02
DAV:  14    -0.793889415896E+03    0.10498E-04   -0.52422E-05  1344   0.349E-02
   1 F= -.79388942E+03 E0= -.79388942E+03  d E =-.281220E-34
```

VASP's list of core levels for the supercell without the hole has it at -669.0845 eV. So the hole adds (-793.889) − (-616.764) + (-669.085) + 0.923 = -845.287 eV to the level's depth.

A hole in F2's 1s shell, on a 2×2×2 mesh. The settings with the hole are below, and then the last cycles without it and with it.

```
ENCUT = 450
LREAL = Auto
NBANDS = 148
ISMEAR = 0
SIGMA = 0.03
METAGGA = R2SCAN
ICORELEVEL = 2
CLNT = 1
CLN = 1
CLL = 0
CLZ = 1
NELECT = 280.0

       N       E                     dE             d eps       ncg     rms          rms(c)
DAV:   7    -0.616766197609E+03   -0.79157E-04   -0.36778E-05  1372   0.218E-02    0.283E-02
DAV:   8    -0.616766204884E+03   -0.72747E-05   -0.66238E-05  1368   0.343E-02
   1 F= -.61676620E+03 E0= -.61676620E+03  d E =-.227513E-18
the core state eigenenergies are
   1-  1s   -669.0854

       N       E                     dE             d eps       ncg     rms          rms(c)
DAV:  13    -0.793897728356E+03   -0.11722E-03   -0.16451E-04  1752   0.495E-02    0.272E-02
DAV:  14    -0.793897753724E+03   -0.25368E-04   -0.10763E-04  1640   0.442E-02
   1 F= -.79389775E+03 E0= -.79389775E+03  d E =-.417230E-12
```

VASP's list of core levels for the supercell without the hole has it at -669.0854 eV. So the hole adds (-793.898) − (-616.766) + (-669.085) + 0.923 = -845.294 eV to the level's depth.

A hole in K1's 2p shell, on a 2×2×2 mesh. The settings with the hole are below, and then the last cycles without it and with it.

```
ENCUT = 450
LREAL = Auto
NBANDS = 149
ISMEAR = 0
SIGMA = 0.03
NELECT = 282.0
METAGGA = R2SCAN
ICORELEVEL = 2
CLNT = 2
CLN = 2
CLL = 1
CLZ = 1

       N       E                     dE             d eps       ncg     rms          rms(c)
DAV:   7    -0.619408169308E+03   -0.10753E-03   -0.11811E-04  1637   0.380E-02    0.366E-02
DAV:   8    -0.619408135608E+03    0.33700E-04   -0.12454E-04  1848   0.447E-02
   1 F= -.61940814E+03 E0= -.61940814E+03  d E =-.332956E-12
the core state eigenenergies are
  25-  1s  -3552.6235  2s   -357.1737  2p   -284.1230

       N       E                     dE             d eps       ncg     rms          rms(c)
DAV:  15    -0.758397476060E+03    0.10341E-03   -0.19149E-04  2152   0.588E-02    0.639E-02
DAV:  16    -0.758397460561E+03    0.15500E-04   -0.32027E-04  2395   0.769E-02
   1 F= -.75839746E+03 E0= -.75839746E+03  d E =-.141132E-29
```

VASP's list of core levels for the supercell without the hole has it at -284.1230 eV. So the hole adds (-758.397) − (-619.408) + (-284.123) + 0.923 = -422.189 eV to the level's depth.

A hole in Cs1's 3d shell, on a 2×2×2 mesh. The settings with the hole are below, and then the last cycles without it and with it.

```
ENCUT = 450
LREAL = Auto
NBANDS = 148
ISMEAR = 0
SIGMA = 0.03
METAGGA = R2SCAN
ICORELEVEL = 2
CLNT = 3
CLN = 3
CLL = 2
CLZ = 1
NELECT = 280.0

       N       E                     dE             d eps       ncg     rms          rms(c)
DAV:   7    -0.618469225744E+03   -0.24180E-03   -0.23261E-04  2056   0.501E-02    0.340E-02
DAV:   8    -0.618469220332E+03    0.54122E-05   -0.41978E-05  1280   0.238E-02
   1 F= -.61846922E+03 E0= -.61846922E+03  d E =-.135928E-17
the core state eigenenergies are
  29-  1s -35917.4698  2s  -5657.5527  2p  -5081.1894  3s  -1183.4231  3p   -996.7741
       3d   -723.1410  4s   -223.7829  4p   -163.5107  4d    -75.2117

       N       E                     dE             d eps       ncg     rms          rms(c)
DAV:  26    -0.629764499519E+03    0.14666E-03   -0.52680E-04  2480   0.801E-02    0.430E-01
DAV:  27    -0.629764473536E+03    0.25983E-04   -0.34762E-05  1280   0.191E-02
   1 F= -.62976447E+03 E0= -.62976447E+03  d E =-.654309E-23
```

VASP's list of core levels for the supercell without the hole has it at -723.1410 eV. So the hole adds (-629.764) − (-618.469) + (-723.141) + 0.923 = -733.513 eV to the level's depth.

A hole in Tl1's 4f shell, on a 2×2×2 mesh. The settings with the hole are below, and then the last cycles without it and with it.

```
ENCUT = 450
LREAL = Auto
NBANDS = 154
ISMEAR = 0
SIGMA = 0.03
NELECT = 292.0
METAGGA = R2SCAN
ICORELEVEL = 2
CLNT = 4
CLN = 4
CLL = 3
CLZ = 1

       N       E                     dE             d eps       ncg     rms          rms(c)
DAV:   7    -0.617040158622E+03   -0.49531E-04   -0.29314E-05  1440   0.255E-02    0.199E-02
DAV:   8    -0.617040162549E+03   -0.39264E-05   -0.38855E-05  1480   0.356E-02
   1 F= -.61704016E+03 E0= -.61704016E+03  d E =-.190505E-33
the core state eigenenergies are
  37-  1s -85809.6594  2s -15317.9083  2p -13181.8255  3s  -3673.0000  3p  -3056.5828
       3d  -2420.0575  4s   -828.2983  4p   -625.1820  4d   -386.9199  4f   -123.1646
       5p    -77.0803

       N       E                     dE             d eps       ncg     rms          rms(c)
DAV:  12    -0.861993725352E+03    0.16880E-04   -0.74973E-04  2900   0.122E-01    0.245E-02
DAV:  13    -0.861993726184E+03   -0.83141E-06   -0.99697E-05  1872   0.381E-02
   1 F= -.86199373E+03 E0= -.86199373E+03  d E =-.853655-143
```

VASP's list of core levels for the supercell without the hole has it at -123.1646 eV. So the hole adds (-861.994) − (-617.040) + (-123.165) + 0.923 = -367.195 eV to the level's depth.

| Site | Depth (eV) | Hole taken from | What it adds (eV) | Sum (eV) |
| --- | --- | --- | --- | --- |
| F1 | 666.242 | F1 | -845.287 | -179.045 |
| F2 | 666.242 | F2 | -845.294 | -179.052 |
| F3 | 666.241 | F1 | -845.287 | -179.045 |
| K1 | 281.719 | K1 | -422.189 | -140.470 |
| Cs1 | 720.608 | Cs1 | -733.513 | -12.905 |
| Tl1 | 120.499 | Tl1 | -367.195 | -246.696 |

### Shifts

The mean of F's sums in KRb2TlF6, weighted by atoms, is -179.007 eV. So F1's line lies at -178.246 − (-179.007) = +0.76 eV from it. The column without the hole is the same difference of the depths alone, and the error bar is how much that changes in LAK.

| Element | Reference | Mean of its sums (eV) |
| --- | --- | --- |
| F | KRb2TlF6 | -179.007 |
| Cl | Cs3TlCl6 | -87.500 |
| K | KRb2TlF6 | -140.261 |
| Rb | KRb2TlF6 | -104.505 |
| Cs | Cs3TlCl6 | -12.212 |
| Au | Au | -365.014 |
| Tl | Cs3TlCl6 | -245.532 |

| Line | Phase | Site | Atoms | Reference | Shift (eV) | That shell's level, without the hole (eV) | Own hole |
| --- | --- | --- | --- | --- | --- | --- | --- |
| F 1s | F1-176 | F1 | 1 | KRb2TlF6 | +0.76 ± <0.01 | +1.35 | yes |
| F 1s | F1-176 | F2 | 1 | KRb2TlF6 | +0.82 ± 0.02 | +1.11 | no |
| F 1s | F1-176 | F3 | 1 | KRb2TlF6 | +0.53 ± 0.03 | +0.92 | yes |
| F 1s | F1-176 | F4 | 1 | KRb2TlF6 | +0.85 ± 0.02 | +1.03 | yes |
| F 1s | F1-176 | F5 | 1 | KRb2TlF6 | +0.22 ± 0.10 | +0.20 | yes |
| F 1s | F1-176 | F6 | 1 | KRb2TlF6 | +0.77 ± 0.06 | +1.00 | yes |
| F 1s | F1-176 | F7 | 1 | KRb2TlF6 | +0.66 ± 0.06 | +1.03 | yes |
| F 1s | F1-176 | F8 | 1 | KRb2TlF6 | +0.41 ± 0.09 | +0.46 | yes |
| F 1s | F1-176 | F9 | 1 | KRb2TlF6 | +0.58 ± 0.04 | +0.87 | yes |
| F 1s | KRb2TlF6 | F1 | 4 | KRb2TlF6 | +0.01 ± <0.01 | +0.01 | yes |
| F 1s | KRb2TlF6 | F2 | 4 | KRb2TlF6 | -0.03 ± 0.01 | -0.02 | no |
| F 1s | KRb2TlF6 | F3 | 4 | KRb2TlF6 | +0.02 ± 0.01 | +0.01 | yes |
| F 1s | Cs2KTlF6 | F1 | 2 | KRb2TlF6 | -0.04 ± 0.01 | +0.08 | yes |
| F 1s | Cs2KTlF6 | F2 | 2 | KRb2TlF6 | -0.04 ± 0.01 | +0.08 | yes |
| F 1s | Cs2KTlF6 | F3 | 2 | KRb2TlF6 | -0.04 ± 0.01 | +0.08 | no |
| Cl 2p | F1-176 | Cl1 | 1 | Cs3TlCl6 | +0.21 ± 0.08 | -0.12 | yes |
| Cl 2p | F1-176 | Cl2 | 1 | Cs3TlCl6 | +1.53 ± 0.06 | +1.54 | yes |
| Cl 2p | F1-176 | Cl3 | 1 | Cs3TlCl6 | +0.29 ± 0.10 | -0.04 | no |
| Cl 2p | F1-176 | Cl4 | 1 | Cs3TlCl6 | +1.52 ± 0.04 | +1.52 | no |
| Cl 2p | F1-176 | Cl5 | 1 | Cs3TlCl6 | +1.74 ± 0.05 | +1.70 | yes |
| Cl 2p | F1-176 | Cl6 | 1 | Cs3TlCl6 | +1.53 ± 0.05 | +1.54 | no |
| Cl 2p | F1-176 | Cl7 | 1 | Cs3TlCl6 | +1.58 ± 0.06 | +1.59 | no |
| Cl 2p | F1-176 | Cl8 | 1 | Cs3TlCl6 | +0.17 ± 0.06 | -0.08 | yes |
| Cl 2p | F1-176 | Cl9 | 1 | Cs3TlCl6 | +1.62 ± 0.06 | +1.51 | yes |
| Cl 2p | F1-176 | Cl10 | 1 | Cs3TlCl6 | +1.57 ± 0.06 | +1.52 | no |
| Cl 2p | F1-176 | Cl11 | 1 | Cs3TlCl6 | +0.29 ± 0.13 | -0.05 | no |
| Cl 2p | F1-176 | Cl12 | 1 | Cs3TlCl6 | +1.44 ± 0.04 | +1.44 | yes |
| Cl 2p | F1-176 | Cl13 | 1 | Cs3TlCl6 | +0.35 ± 0.08 | +0.24 | yes |
| Cl 2p | F1-176 | Cl14 | 1 | Cs3TlCl6 | +1.45 ± 0.07 | +1.46 | no |
| Cl 2p | F1-176 | Cl15 | 1 | Cs3TlCl6 | +1.56 ± 0.06 | +1.52 | no |
| Cl 2p | F1-176 | Cl16 | 1 | Cs3TlCl6 | +1.70 ± 0.03 | +1.66 | no |
| Cl 2p | F1-176 | Cl17 | 1 | Cs3TlCl6 | +0.47 ± 0.11 | +0.14 | yes |
| Cl 2p | F1-176 | Cl18 | 1 | Cs3TlCl6 | +1.66 ± 0.05 | +1.67 | no |
| Cl 2p | Cs3TlCl6 | Cl1 | 4 | Cs3TlCl6 | +0.06 ± <0.01 | +0.06 | yes |
| Cl 2p | Cs3TlCl6 | Cl2 | 8 | Cs3TlCl6 | -0.02 ± 0.01 | -0.02 | no |
| Cl 2p | Cs3TlCl6 | Cl3 | 4 | Cs3TlCl6 | +0.05 ± 0.01 | +0.06 | no |
| Cl 2p | Cs3TlCl6 | Cl4 | 8 | Cs3TlCl6 | +0.04 ± 0.01 | +0.04 | no |
| Cl 2p | Cs3TlCl6 | Cl5 | 8 | Cs3TlCl6 | -0.01 ± <0.01 | -0.01 | yes |
| Cl 2p | Cs3TlCl6 | Cl6 | 8 | Cs3TlCl6 | -0.03 ± 0.01 | -0.03 | no |
| Cl 2p | Cs3TlCl6 | Cl7 | 8 | Cs3TlCl6 | -0.03 ± 0.01 | -0.03 | no |
| Cl 2p | KCl | Cl1 | 1 | Cs3TlCl6 | +0.02 ± 0.06 | -0.70 | yes |
| Cl 2p | RbCl | Cl1 | 1 | Cs3TlCl6 | -0.12 ± 0.06 | -0.78 | yes |
| Cl 2p | TlCl | Cl1 | 1 | Cs3TlCl6 | +0.48 ± 0.11 | +1.03 | yes |
| K 2p | F1-176 | K1 | 1 | KRb2TlF6 | +2.14 ± 0.12 | +2.51 | yes |
| K 2p | F1-176 | K2 | 1 | KRb2TlF6 | +1.89 ± 0.10 | +2.26 | yes |
| K 2p | F1-176 | K3 | 1 | KRb2TlF6 | +2.07 ± 0.12 | +2.49 | yes |
| K 2p | F1-176 | K4 | 1 | KRb2TlF6 | +2.08 ± 0.08 | +2.38 | yes |
| K 2p | F1-176 | K5 | 1 | KRb2TlF6 | +1.59 ± 0.09 | +1.93 | yes |
| K 2p | KCl | K1 | 1 | KRb2TlF6 | +1.53 ± 0.02 | +1.75 | yes |
| K 2p | Cs2KTlF6 | K1 | 1 | KRb2TlF6 | -0.21 ± <0.01 | -0.08 | yes |
| Rb 3d | F1-176 | Rb1 | 1 | KRb2TlF6 | +1.61 ± 0.06 | +2.18 | yes |
| Rb 3d | F1-176 | Rb2 | 1 | KRb2TlF6 | +1.60 ± 0.08 | +2.19 | yes |
| Rb 3d | F1-176 | Rb3 | 1 | KRb2TlF6 | +1.60 ± 0.03 | +2.09 | yes |
| Rb 3d | F1-176 | Rb4 | 1 | KRb2TlF6 | +1.87 ± 0.06 | +2.33 | yes |
| Rb 3d | F1-176 | Rb5 | 1 | KRb2TlF6 | +1.25 ± 0.04 | +1.70 | yes |
| Rb 3d | F1-176 | Rb6 | 1 | KRb2TlF6 | +1.95 ± 0.07 | +2.38 | yes |
| Rb 3d | RbCl | Rb1 | 1 | KRb2TlF6 | +0.90 ± 0.03 | +1.18 | yes |
| Cs 3d | F1-176 | Cs1 | 1 | Cs3TlCl6 | +0.63 ± 0.07 | +0.65 | yes |
| Cs 3d | F1-176 | Cs2 | 1 | Cs3TlCl6 | +0.68 ± 0.08 | +0.66 | yes |
| Cs 3d | F1-176 | Cs3 | 1 | Cs3TlCl6 | +0.67 ± 0.06 | +0.66 | yes |
| Cs 3d | F1-176 | Cs4 | 1 | Cs3TlCl6 | +0.86 ± 0.10 | +0.91 | yes |
| Cs 3d | F1-176 | Cs5 | 1 | Cs3TlCl6 | +0.42 ± 0.08 | +0.47 | yes |
| Cs 3d | Cs3TlCl6 | Cs1 | 8 | Cs3TlCl6 | -0.04 ± 0.02 | +0.02 | yes |
| Cs 3d | Cs3TlCl6 | Cs2 | 8 | Cs3TlCl6 | -0.17 ± <0.01 | -0.10 | no |
| Cs 3d | Cs3TlCl6 | Cs3 | 8 | Cs3TlCl6 | +0.21 ± 0.02 | +0.08 | yes |
| Cs 3d | Cs2KTlF6 | Cs1 | 2 | Cs3TlCl6 | -0.69 ± 0.04 | -1.08 | yes |
| Au 4f | F1-176 | Au1 | 1 | Au | -0.58 ± 0.05 | -2.13 | yes |
| Au 4f | F1-176 | Au2 | 1 | Au | -0.43 ± 0.04 | -1.97 | yes |
| Au 4f | F1-176 | Au3 | 1 | Au | -0.30 ± 0.05 | -1.85 | yes |
| Au 4f | F1-176 | Au4 | 1 | Au | -0.52 ± 0.04 | -2.15 | yes |
| Au 4f | F1-176 | Au5 | 1 | Au | -0.26 ± 0.05 | -1.80 | yes |
| Au 4f | F1-176 | Au6 | 1 | Au | -0.20 ± 0.07 | -1.69 | yes |
| Tl 4f | F1-176 | Tl1 | 1 | Cs3TlCl6 | +0.78 ± 0.06 | +0.32 | yes |
| Tl 4f | F1-176 | Tl2 | 1 | Cs3TlCl6 | +0.23 ± 0.07 | -0.03 | yes |
| Tl 4f | F1-176 | Tl3 | 1 | Cs3TlCl6 | +0.29 ± 0.03 | -0.37 | yes |
| Tl 4f | F1-176 | Tl4 | 1 | Cs3TlCl6 | +0.33 ± 0.04 | -0.30 | yes |
| Tl 4f | F1-176 | Tl5 | 1 | Cs3TlCl6 | +0.38 ± 0.05 | -0.12 | yes |
| Tl 4f | Cs3TlCl6 | Tl1 | 4 | Cs3TlCl6 | +0.01 ± <0.01 | +0.02 | yes |
| Tl 4f | Cs3TlCl6 | Tl2 | 4 | Cs3TlCl6 | -0.01 ± <0.01 | -0.02 | yes |
| Tl 4f | KRb2TlF6 | Tl1 | 2 | Cs3TlCl6 | -1.11 ± 0.01 | -2.05 | yes |
| Tl 4f | TlCl | Tl1 | 1 | Cs3TlCl6 | +0.75 ± <0.01 | +0.59 | yes |
| Tl 4f | Cs2KTlF6 | Tl1 | 1 | Cs3TlCl6 | -1.16 ± 0.01 | -2.02 | yes |

The spacing of two elements' lines needs no valence top, and no correction for images while both holes stay compact, so its change from a competing phase is the surer mark. Its error bar is how much the same change, taken from the depths alone, differs in LAK.

| Lines | Phase | Competing phase | Difference of the mean sums (eV) | The same in the competing phase (eV) | Change (eV) |
| --- | --- | --- | --- | --- | --- |
| K 2p − F 1s | F1-176 | KRb2TlF6 | 40.076 | 38.746 | +1.33 ± 0.05 |
| K 2p − F 1s | F1-176 | Cs2KTlF6 | 40.076 | 38.577 | +1.50 ± 0.04 |
| Rb 3d − F 1s | F1-176 | KRb2TlF6 | 75.525 | 74.502 | +1.02 ± 0.01 |
| Cs 3d − F 1s | F1-176 | Cs2KTlF6 | 166.821 | 166.142 | +0.68 ± 0.02 |
| Tl 4f − F 1s | F1-176 | KRb2TlF6 | -66.746 | -67.634 | +0.89 ± 0.01 |
| Tl 4f − F 1s | F1-176 | Cs2KTlF6 | -66.746 | -67.649 | +0.90 ± <0.01 |
| K 2p − Cl 2p | F1-176 | KCl | -51.957 | -51.247 | -0.71 ± 0.07 |
| Rb 3d − Cl 2p | F1-176 | RbCl | -16.508 | -15.991 | -0.52 ± 0.08 |
| Cs 3d − Cl 2p | F1-176 | Cs3TlCl6 | 74.788 | 75.287 | -0.50 ± 0.01 |
| Tl 4f − Cl 2p | F1-176 | Cs3TlCl6 | -158.779 | -158.032 | -0.75 ± 0.02 |
| Tl 4f − Cl 2p | F1-176 | TlCl | -158.779 | -157.760 | -1.02 ± 0.13 |
| Rb 3d − K 2p | F1-176 | KRb2TlF6 | 35.449 | 35.757 | -0.31 ± 0.05 |
| Cs 3d − K 2p | F1-176 | Cs2KTlF6 | 126.745 | 127.565 | -0.82 ± 0.06 |
| Tl 4f − K 2p | F1-176 | KRb2TlF6 | -106.822 | -106.380 | -0.44 ± 0.04 |
| Tl 4f − K 2p | F1-176 | Cs2KTlF6 | -106.822 | -106.226 | -0.60 ± 0.04 |
| Tl 4f − Rb 3d | F1-176 | KRb2TlF6 | -142.271 | -142.137 | -0.13 ± <0.01 |
| Tl 4f − Cs 3d | F1-176 | Cs3TlCl6 | -233.567 | -233.320 | -0.25 ± 0.03 |
| Tl 4f − Cs 3d | F1-176 | Cs2KTlF6 | -233.567 | -233.791 | +0.22 ± 0.02 |

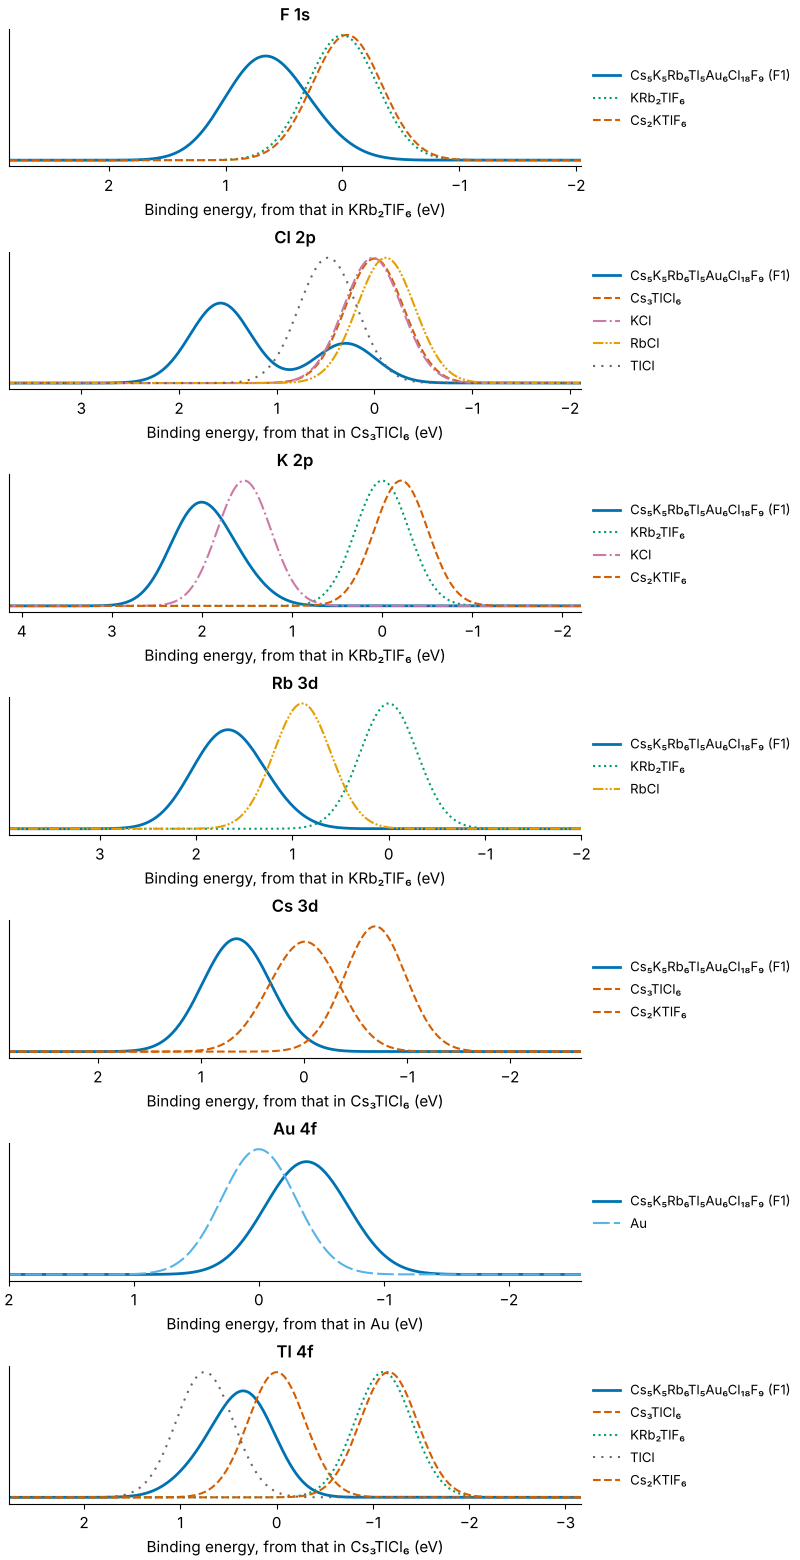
The core-level photoemission lines of Cs5K5Rb6Tl5Au6Cl18F9 (F1) and of its competing phases, with a core hole, in r²SCAN. Each crystal's energies are counted from its own valence top, or Fermi level if it has no gap, so unless both are metals, an offset between two crystals' lines includes the difference between those zeros. Each panel's zero is the mean line of the phase that its axis names. Lines are drawn 0.7 eV wide, without spin–orbit partners or satellites.

### Wall times

Each is the whole time from the start to the converged result. Like runs can differ several times over from one machine to another.

```
VASP, r²SCAN, core levels, Cs5K5Rb6Tl5Au6Cl18F9 (F1-176), 54 atoms, 500 eV, 2×2×2 k-points: 33.3 min on 16 virtual CPU cores (AMD EPYC)
VASP, LAK, core levels, Cs5K5Rb6Tl5Au6Cl18F9 (F1-176), 54 atoms, 500 eV, 2×2×2 k-points: 55.3 min on 16 virtual CPU cores (AMD EPYC)
VASP, r²SCAN, permittivity, Cs5K5Rb6Tl5Au6Cl18F9 (F1-176), 54 atoms, 450 eV, 2×2×2 k-points: 67.9 min on 16 virtual CPU cores (AMD EPYC)
VASP, r²SCAN, ground state, a hole in F1's 1s and its K edge, Cs5K5Rb6Tl5Au6Cl18F9 (F1-176), 54 atoms, 450 eV, 2×2×2 k-points, then 1080 bands on 3×3×3: 15.9 min on 60 virtual CPU cores (AMD EPYC)
VASP, r²SCAN, ground state, a hole in F3's 1s and its K edge, Cs5K5Rb6Tl5Au6Cl18F9 (F1-176), 54 atoms, 450 eV, 2×2×2 k-points, then 1080 bands on 3×3×3: 14.1 min on 60 virtual CPU cores (AMD EPYC)
VASP, r²SCAN, ground state, a hole in F4's 1s and its K edge, Cs5K5Rb6Tl5Au6Cl18F9 (F1-176), 54 atoms, 450 eV, 2×2×2 k-points, then 1080 bands on 3×3×3: 12.5 min on 60 virtual CPU cores (AMD EPYC)
VASP, r²SCAN, ground state, a hole in F5's 1s and its K edge, Cs5K5Rb6Tl5Au6Cl18F9 (F1-176), 54 atoms, 450 eV, 2×2×2 k-points, then 1080 bands on 3×3×3: 19.5 min on 60 virtual CPU cores (AMD EPYC)
VASP, r²SCAN, ground state, a hole in F6's 1s and its K edge, Cs5K5Rb6Tl5Au6Cl18F9 (F1-176), 54 atoms, 450 eV, 2×2×2 k-points, then 1080 bands on 3×3×3: 12.8 min on 60 virtual CPU cores (AMD EPYC)
VASP, r²SCAN, ground state, a hole in F7's 1s and its K edge, Cs5K5Rb6Tl5Au6Cl18F9 (F1-176), 54 atoms, 450 eV, 2×2×2 k-points, then 1080 bands on 3×3×3: 17.4 min on 60 virtual CPU cores (AMD EPYC)
VASP, r²SCAN, ground state, a hole in F8's 1s and its K edge, Cs5K5Rb6Tl5Au6Cl18F9 (F1-176), 54 atoms, 450 eV, 2×2×2 k-points, then 1080 bands on 3×3×3: 16.9 min on 60 virtual CPU cores (AMD EPYC)
VASP, r²SCAN, ground state, a hole in F9's 1s and its K edge, Cs5K5Rb6Tl5Au6Cl18F9 (F1-176), 54 atoms, 450 eV, 2×2×2 k-points, then 1080 bands on 3×3×3: 14.9 min on 60 virtual CPU cores (AMD EPYC)
VASP, r²SCAN, ground state and a hole in Cl1's 2p, Cs5K5Rb6Tl5Au6Cl18F9 (F1-176), 54 atoms, 450 eV, 2×2×2 k-points: 11.6 min on 16 virtual CPU cores (AMD EPYC)
VASP, r²SCAN, ground state and a hole in Cl2's 2p, Cs5K5Rb6Tl5Au6Cl18F9 (F1-176), 54 atoms, 450 eV, 2×2×2 k-points: 17.6 min on 16 virtual CPU cores (AMD EPYC)
VASP, r²SCAN, ground state and a hole in Cl5's 2p, Cs5K5Rb6Tl5Au6Cl18F9 (F1-176), 54 atoms, 450 eV, 2×2×2 k-points: 18.9 min on 16 virtual CPU cores (Intel(R) Xeon(R) Processor @ 2.80GHz)
VASP, r²SCAN, ground state and a hole in Cl8's 2p, Cs5K5Rb6Tl5Au6Cl18F9 (F1-176), 54 atoms, 450 eV, 2×2×2 k-points: 11.3 min on 16 virtual CPU cores (AMD EPYC)
VASP, r²SCAN, ground state and a hole in Cl9's 2p, Cs5K5Rb6Tl5Au6Cl18F9 (F1-176), 54 atoms, 450 eV, 2×2×2 k-points: 7.5 min on 16 virtual CPU cores (AMD EPYC)
VASP, r²SCAN, ground state and a hole in Cl12's 2p, Cs5K5Rb6Tl5Au6Cl18F9 (F1-176), 54 atoms, 450 eV, 2×2×2 k-points: 10.7 min on 16 virtual CPU cores (AMD EPYC)
VASP, r²SCAN, ground state and a hole in Cl13's 2p, Cs5K5Rb6Tl5Au6Cl18F9 (F1-176), 54 atoms, 450 eV, 2×2×2 k-points: 8.7 min on 16 virtual CPU cores (AMD EPYC)
VASP, r²SCAN, ground state and a hole in Cl17's 2p, Cs5K5Rb6Tl5Au6Cl18F9 (F1-176), 54 atoms, 450 eV, 2×2×2 k-points: 8.7 min on 16 virtual CPU cores (AMD EPYC)
VASP, r²SCAN, ground state and a hole in K1's 2p, Cs5K5Rb6Tl5Au6Cl18F9 (F1-176), 54 atoms, 450 eV, 2×2×2 k-points: 12.6 min on 16 virtual CPU cores (AMD EPYC)
VASP, r²SCAN, ground state and a hole in K2's 2p, Cs5K5Rb6Tl5Au6Cl18F9 (F1-176), 54 atoms, 450 eV, 2×2×2 k-points: 24.2 min on 16 virtual CPU cores (Intel(R) Xeon(R) Processor @ 2.80GHz)
VASP, r²SCAN, ground state and a hole in K3's 2p, Cs5K5Rb6Tl5Au6Cl18F9 (F1-176), 54 atoms, 450 eV, 2×2×2 k-points: 22.1 min on 16 virtual CPU cores (Intel(R) Xeon(R) Processor @ 2.80GHz)
VASP, r²SCAN, ground state and a hole in K4's 2p, Cs5K5Rb6Tl5Au6Cl18F9 (F1-176), 54 atoms, 450 eV, 2×2×2 k-points: 11.3 min on 16 virtual CPU cores (AMD EPYC)
VASP, r²SCAN, ground state and a hole in K5's 2p, Cs5K5Rb6Tl5Au6Cl18F9 (F1-176), 54 atoms, 450 eV, 2×2×2 k-points: 15.5 min on 16 virtual CPU cores (AMD EPYC)
VASP, r²SCAN, ground state and a hole in Rb1's 3d, Cs5K5Rb6Tl5Au6Cl18F9 (F1-176), 54 atoms, 450 eV, 2×2×2 k-points: 18.7 min on 16 virtual CPU cores (AMD EPYC)
VASP, r²SCAN, ground state and a hole in Rb2's 3d, Cs5K5Rb6Tl5Au6Cl18F9 (F1-176), 54 atoms, 450 eV, 2×2×2 k-points: 11.7 min on 16 virtual CPU cores (Intel(R) Xeon(R) Processor)
VASP, r²SCAN, ground state and a hole in Rb3's 3d, Cs5K5Rb6Tl5Au6Cl18F9 (F1-176), 54 atoms, 450 eV, 2×2×2 k-points: 12.6 min on 16 virtual CPU cores (AMD EPYC)
VASP, r²SCAN, ground state and a hole in Rb4's 3d, Cs5K5Rb6Tl5Au6Cl18F9 (F1-176), 54 atoms, 450 eV, 2×2×2 k-points: 20.9 min on 16 virtual CPU cores (AMD EPYC)
VASP, r²SCAN, ground state and a hole in Rb5's 3d, Cs5K5Rb6Tl5Au6Cl18F9 (F1-176), 54 atoms, 450 eV, 2×2×2 k-points: 8.8 min on 16 virtual CPU cores (AMD EPYC)
VASP, r²SCAN, ground state and a hole in Rb6's 3d, Cs5K5Rb6Tl5Au6Cl18F9 (F1-176), 54 atoms, 450 eV, 2×2×2 k-points: 11.0 min on 16 virtual CPU cores (AMD EPYC)
VASP, r²SCAN, ground state and a hole in Cs1's 3d, Cs5K5Rb6Tl5Au6Cl18F9 (F1-176), 54 atoms, 450 eV, 2×2×2 k-points: 23.9 min on 16 virtual CPU cores (Intel(R) Xeon(R) Processor @ 2.80GHz)
VASP, r²SCAN, ground state and a hole in Cs2's 3d, Cs5K5Rb6Tl5Au6Cl18F9 (F1-176), 54 atoms, 450 eV, 2×2×2 k-points: 17.9 min on 16 virtual CPU cores (AMD EPYC)
VASP, r²SCAN, ground state and a hole in Cs3's 3d, Cs5K5Rb6Tl5Au6Cl18F9 (F1-176), 54 atoms, 450 eV, 2×2×2 k-points: 22.3 min on 16 virtual CPU cores (AMD EPYC)
VASP, r²SCAN, ground state and a hole in Cs4's 3d, Cs5K5Rb6Tl5Au6Cl18F9 (F1-176), 54 atoms, 450 eV, 2×2×2 k-points: 20.7 min on 16 virtual CPU cores (AMD EPYC)
VASP, r²SCAN, ground state and a hole in Cs5's 3d, Cs5K5Rb6Tl5Au6Cl18F9 (F1-176), 54 atoms, 450 eV, 2×2×2 k-points: 23.8 min on 16 virtual CPU cores (AMD EPYC)
VASP, r²SCAN, ground state and a hole in Au1's 4f, Cs5K5Rb6Tl5Au6Cl18F9 (F1-176), 54 atoms, 450 eV, 2×2×2 k-points: 15.1 min on 16 virtual CPU cores (Intel(R) Xeon(R) Processor)
VASP, r²SCAN, ground state and a hole in Au2's 4f, Cs5K5Rb6Tl5Au6Cl18F9 (F1-176), 54 atoms, 450 eV, 2×2×2 k-points: 13.8 min on 16 virtual CPU cores (AMD EPYC)
VASP, r²SCAN, ground state and a hole in Au3's 4f, Cs5K5Rb6Tl5Au6Cl18F9 (F1-176), 54 atoms, 450 eV, 2×2×2 k-points: 12.4 min on 16 virtual CPU cores (AMD EPYC)
VASP, r²SCAN, ground state and a hole in Au4's 4f, Cs5K5Rb6Tl5Au6Cl18F9 (F1-176), 54 atoms, 450 eV, 2×2×2 k-points: 24.7 min on 16 virtual CPU cores (AMD EPYC)
VASP, r²SCAN, ground state and a hole in Au5's 4f, Cs5K5Rb6Tl5Au6Cl18F9 (F1-176), 54 atoms, 450 eV, 2×2×2 k-points: 14.9 min on 16 virtual CPU cores (Intel(R) Xeon(R) Processor)
VASP, r²SCAN, ground state and a hole in Au6's 4f, Cs5K5Rb6Tl5Au6Cl18F9 (F1-176), 54 atoms, 450 eV, 2×2×2 k-points: 14.1 min on 16 virtual CPU cores (AMD EPYC)
VASP, r²SCAN, ground state and a hole in Tl1's 4f, Cs5K5Rb6Tl5Au6Cl18F9 (F1-176), 54 atoms, 450 eV, 2×2×2 k-points: 11.0 min on 16 virtual CPU cores (AMD EPYC)
VASP, r²SCAN, ground state and a hole in Tl2's 4f, Cs5K5Rb6Tl5Au6Cl18F9 (F1-176), 54 atoms, 450 eV, 2×2×2 k-points: 11.6 min on 16 virtual CPU cores (AMD EPYC)
VASP, r²SCAN, ground state and a hole in Tl3's 4f, Cs5K5Rb6Tl5Au6Cl18F9 (F1-176), 54 atoms, 450 eV, 2×2×2 k-points: 16.2 min on 16 virtual CPU cores (AMD EPYC)
VASP, r²SCAN, ground state and a hole in Tl4's 4f, Cs5K5Rb6Tl5Au6Cl18F9 (F1-176), 54 atoms, 450 eV, 2×2×2 k-points: 15.1 min on 16 virtual CPU cores (AMD EPYC)
VASP, r²SCAN, ground state and a hole in Tl5's 4f, Cs5K5Rb6Tl5Au6Cl18F9 (F1-176), 54 atoms, 450 eV, 2×2×2 k-points: 15.3 min on 16 virtual CPU cores (AMD EPYC)
VASP, r²SCAN, core levels, Cs3TlCl6, 80 atoms, 500 eV, 3×2×1 k-points: 45.0 min on 16 virtual CPU cores (AMD EPYC)
VASP, LAK, core levels, Cs3TlCl6, 80 atoms, 500 eV, 3×2×1 k-points: 69.8 min on 16 virtual CPU cores (AMD EPYC)
VASP, r²SCAN, permittivity, Cs3TlCl6, 80 atoms, 450 eV, 4×2×1 k-points: 34.1 min on 60 virtual CPU cores (AMD EPYC)
VASP, r²SCAN, ground state and a hole in Cl1's 2p, Cs3TlCl6, 160 atoms, 450 eV, 2×2×1 k-points: 93.7 min on 16 virtual CPU cores (AMD EPYC)
VASP, r²SCAN, ground state and a hole in Cl5's 2p, Cs3TlCl6, 160 atoms, 450 eV, 2×2×1 k-points: 67.7 min on 16 virtual CPU cores (AMD EPYC)
VASP, r²SCAN, ground state and a hole in Cs1's 3d, Cs3TlCl6, 160 atoms, 450 eV, 2×2×1 k-points: 91.8 min on 16 virtual CPU cores (AMD EPYC)
VASP, r²SCAN, ground state and a hole in Cs3's 3d, Cs3TlCl6, 160 atoms, 450 eV, 2×2×1 k-points: 105.4 min on 16 virtual CPU cores (AMD EPYC)
VASP, r²SCAN, ground state and a hole in Tl1's 4f, Cs3TlCl6, 160 atoms, 450 eV, 2×2×1 k-points: 85.7 min on 16 virtual CPU cores (AMD EPYC)
VASP, r²SCAN, ground state and a hole in Tl2's 4f, Cs3TlCl6, 160 atoms, 450 eV, 2×2×1 k-points: 83.3 min on 16 virtual CPU cores (AMD EPYC)
VASP, r²SCAN, core levels, KRb2TlF6, 20 atoms, 500 eV, 4×4×3 k-points: 3.8 min on 16 virtual CPU cores (AMD EPYC)
VASP, LAK, core levels, KRb2TlF6, 20 atoms, 500 eV, 4×4×3 k-points: 9.1 min on 16 virtual CPU cores (AMD EPYC)
VASP, r²SCAN, permittivity, KRb2TlF6, 20 atoms, 450 eV, 4×3×3 k-points: 4.0 min on 16 virtual CPU cores (AMD EPYC)
VASP, r²SCAN, ground state, a hole in F1's 1s and its K edge, KRb2TlF6, 40 atoms, 450 eV, 2×2×2 k-points, then 576 bands on 3×3×3: 8.2 min on 16 virtual CPU cores (AMD EPYC)
VASP, r²SCAN, ground state, a hole in F3's 1s and its K edge, KRb2TlF6, 40 atoms, 450 eV, 2×2×2 k-points, then 576 bands on 3×3×3: 9.3 min on 16 virtual CPU cores (AMD EPYC)
VASP, r²SCAN, ground state and a hole in K1's 2p, KRb2TlF6, 40 atoms, 450 eV, 2×2×2 k-points: 3.6 min on 16 virtual CPU cores (AMD EPYC)
VASP, r²SCAN, ground state and a hole in Rb1's 3d, KRb2TlF6, 40 atoms, 450 eV, 2×2×2 k-points: 7.3 min on 16 virtual CPU cores (AMD EPYC)
VASP, r²SCAN, ground state and a hole in Tl1's 4f, KRb2TlF6, 40 atoms, 450 eV, 2×2×2 k-points: 3.0 min on 16 virtual CPU cores (AMD EPYC)
VASP, r²SCAN, core levels, KCl, 2 atoms, 500 eV, 7×7×7 k-points: 0.28 min on 16 virtual CPU cores (AMD EPYC)
VASP, LAK, core levels, KCl, 2 atoms, 500 eV, 7×7×7 k-points: 0.15 min on 16 virtual CPU cores (AMD EPYC)
VASP, r²SCAN, permittivity, KCl, 2 atoms, 450 eV, 6×6×6 k-points: 0.52 min on 16 virtual CPU cores (AMD EPYC)
VASP, r²SCAN, ground state and a hole in Cl1's 2p, KCl, 26 atoms, 450 eV, 2×2×2 k-points: 2.1 min on 16 virtual CPU cores (AMD EPYC)
VASP, r²SCAN, ground state and a hole in K1's 2p, KCl, 26 atoms, 450 eV, 2×2×2 k-points: 1.8 min on 16 virtual CPU cores (AMD EPYC)
VASP, r²SCAN, core levels, RbCl, 2 atoms, 500 eV, 6×6×6 k-points: 0.35 min on 16 virtual CPU cores (Intel(R) Xeon(R) Processor @ 2.80GHz)
VASP, LAK, core levels, RbCl, 2 atoms, 500 eV, 6×6×6 k-points: 0.75 min on 16 virtual CPU cores (AMD EPYC)
VASP, r²SCAN, permittivity, RbCl, 2 atoms, 450 eV, 6×6×6 k-points: 0.47 min on 16 virtual CPU cores (AMD EPYC)
VASP, r²SCAN, ground state and a hole in Cl1's 2p, RbCl, 26 atoms, 450 eV, 2×2×2 k-points: 2.0 min on 16 virtual CPU cores (AMD EPYC)
VASP, r²SCAN, ground state and a hole in Rb1's 3d, RbCl, 26 atoms, 450 eV, 2×2×2 k-points: 2.7 min on 16 virtual CPU cores (AMD EPYC)
VASP, r²SCAN, core levels, Au, 1 atoms, 500 eV, 14×14×14 k-points: 0.20 min on 16 virtual CPU cores (Intel(R) Xeon(R) Processor)
VASP, LAK, core levels, Au, 1 atoms, 500 eV, 14×14×14 k-points: 0.25 min on 16 virtual CPU cores (Intel(R) Xeon(R) Processor @ 2.80GHz)
VASP, r²SCAN, ground state and a hole in Au1's 4f, Au, 27 atoms, 450 eV, 5×5×5 k-points: 7.5 min on 16 virtual CPU cores (Intel(R) Xeon(R) Processor)
VASP, r²SCAN, core levels, TlCl, 2 atoms, 500 eV, 6×6×6 k-points: 0.33 min on 16 virtual CPU cores (AMD EPYC)
VASP, LAK, core levels, TlCl, 2 atoms, 500 eV, 6×6×6 k-points: 0.58 min on 16 virtual CPU cores (AMD EPYC)
VASP, r²SCAN, permittivity, TlCl, 2 atoms, 450 eV, 7×7×7 k-points: 0.20 min on 16 virtual CPU cores (AMD EPYC)
VASP, r²SCAN, ground state and a hole in Cl1's 2p, TlCl, 32 atoms, 450 eV, 2×3×2 k-points: 2.8 min on 16 virtual CPU cores (AMD EPYC)
VASP, r²SCAN, ground state and a hole in Tl1's 4f, TlCl, 32 atoms, 450 eV, 2×3×2 k-points: 2.5 min on 16 virtual CPU cores (AMD EPYC)
VASP, r²SCAN, core levels, Cs2KTlF6, 10 atoms, 500 eV, 4×4×4 k-points: 0.87 min on 16 virtual CPU cores (AMD EPYC)
VASP, LAK, core levels, Cs2KTlF6, 10 atoms, 500 eV, 4×4×4 k-points: 1.5 min on 16 virtual CPU cores (AMD EPYC)
VASP, r²SCAN, permittivity, Cs2KTlF6, 10 atoms, 450 eV, 4×4×4 k-points: 1.8 min on 16 virtual CPU cores (AMD EPYC)
VASP, r²SCAN, ground state, a hole in F1's 1s and its K edge, Cs2KTlF6, 40 atoms, 450 eV, 2×2×2 k-points, then 608 bands on 3×3×3: 8.3 min on 16 virtual CPU cores (AMD EPYC)
VASP, r²SCAN, ground state, a hole in F2's 1s and its K edge, Cs2KTlF6, 40 atoms, 450 eV, 2×2×2 k-points, then 608 bands on 3×3×3: 8.5 min on 16 virtual CPU cores (AMD EPYC)
VASP, r²SCAN, ground state and a hole in K1's 2p, Cs2KTlF6, 40 atoms, 450 eV, 2×2×2 k-points: 6.2 min on 16 virtual CPU cores (AMD EPYC)
VASP, r²SCAN, ground state and a hole in Cs1's 3d, Cs2KTlF6, 40 atoms, 450 eV, 2×2×2 k-points: 6.5 min on 16 virtual CPU cores (AMD EPYC)
VASP, r²SCAN, ground state and a hole in Tl1's 4f, Cs2KTlF6, 40 atoms, 450 eV, 2×2×2 k-points: 3.1 min on 16 virtual CPU cores (AMD EPYC)
```

Further known sources of error: a numerical error that none of the above covers.

## Valence photoemission of Cs5K5Rb6Tl5Au6Cl18F9, polymorph F1

An X-ray ejects a valence electron from close to a nucleus, where its orbital is much as in the free atom. So the spectrum is the density of filled states, with each element's s, p, d and f parts weighted by that atomic shell's cross-section: I(E) = Σ (σ/s) × D(E), with s the share that is explained below. The weights fall at different rates as the photons harden, so two photon energies tell the orbitals apart.

The states are from r²SCAN, at a cutoff of 500 eV, on the structure that r²SCAN+rVV10 relaxed, and are repeated in LAK, a meta-GGA of another design, for an error bar. Their energies are Kohn–Sham levels, which put localised bands at too small a binding energy. Spin–orbit splitting, satellites, lifetimes and the angle of emission are left out. Spectra are broadened to 0.6 eV at half height.

A cross-section is for a whole electron, while D(E) counts only the part of each state that lies inside the atoms' spheres. So each cross-section is divided by the share of the free atom's orbital that lies inside the same sphere. That is rough where the share is small, as for a cation's empty outer shells.

Nothing bound by more than 34 eV is shown.

Ordering of polymorph F1: F1-176, P1, 54 atoms, standing for orderings with 93% of the polymorph's weight at 300 K. Taken as metals: Au.

For reference, Cs3TlCl6, KRb2TlF6, KCl, RbCl, Au, TlCl and Cs2KTlF6 are relaxed in the same way and put through the same calculation. They made up the lowest mixture of competing phases at 0 K in the learned potential of the structure search. DFT may favour another mixture, so a sample that split could hold other phases, with other spectra.

The cross-sections are calculated for free atoms in their ground configurations, in the Hartree–Fock–Slater model, without relativity. For each electron of a shell l they are σ = (4π²αω/3)[l R(l − 1)² + (l + 1) R(l + 1)²]/(2l + 1), with R the radial dipole integral to the continuum. Each orbital is given the cross-section of the element's outermost shell of that kind. Where the filled s or p shell beneath is in the valence too, states within 6 eV of that deep band's peak are given the deep shell's cross-section instead. A d or f part with no such shell in the valence is mostly the neighbours' tails, and gets no weight.

| Shell | Level in the free atom (eV) | Barns per electron at 1.5 keV | Barns per electron at 6 keV | Radius set for the sphere (Å) | Share inside it |
| --- | --- | --- | --- | --- | --- |
| F 2s | -35.9 | 1400 | 29.8 | 0.85 | 0.908 |
| F 2p | -17.0 | 126 | 0.679 | 0.85 | 0.846 |
| Cl 3s | -24.7 | 1230 | 44.4 | 1.1 | 0.851 |
| Cl 3p | -12.3 | 378 | 3.89 | 1.1 | 0.719 |
| K 4s | -4.2 | 92.7 | 3.65 | 1.45 | 0.0918 |
| K 3s | -40.2 | 1890 | 75.2 | 1.45 | 0.992 |
| K 4p | -2.7 | 19.1 | 0.226 | 1.45 | 0.0236 |
| K 3p | -23.6 | 799 | 9.34 | 1.45 | 0.975 |
| Rb 5s | -4.0 | 94.8 | 5.84 | 1.45 | 0.0643 |
| Rb 4s | -35.6 | 1690 | 105 | 1.45 | 0.981 |
| Rb 5p | -2.5 | 39.7 | 1.16 | 1.45 | 0.0171 |
| Rb 4p | -20.1 | 1380 | 40.5 | 1.45 | 0.94 |
| Cs 6s | -3.6 | 82.7 | 5.76 | 1.45 | 0.0378 |
| Cs 5s | -28.9 | 1290 | 89.7 | 1.45 | 0.938 |
| Cs 6p | -2.4 | 39.5 | 1.93 | 1.45 | 0.0165 |
| Cs 5p | -17.1 | 1140 | 55.5 | 1.45 | 0.856 |
| Au 6s | -6.5 | 273 | 21.2 | 1.36 | 0.304 |
| Au 6p | -3.3 | 84.4 | 5.98 | 1.36 | 0.0732 |
| Au 5d | -12.6 | 2590 | 94.9 | 1.36 | 0.938 |
| Tl 6s | -10.0 | 470 | 36.6 | 1.45 | 0.576 |
| Tl 6p | -4.6 | 237 | 17.1 | 1.45 | 0.273 |
| Tl 5d | -24.0 | 3410 | 132 | 1.45 | 0.985 |
| Cs 5d | -2.4 | 231 | 3.8 | 1.45 | 0.261 |
| K 3d | -1.8 | 2.96 | 0.00784 | 1.45 | 0.185 |
| Rb 4d | -1.8 | 39.5 | 0.28 | 1.45 | 0.128 |

### Cs5K5Rb6Tl5Au6Cl18F9, polymorph F1, ordering F1-176

In r²SCAN, on a 3×3×3 mesh, the highest filled level is at 0.3536 eV. The settings and the last cycles are below, and then, as a sample of VASP's projections, those of the highest filled band at the first k-point. The atoms are 9 F, 18 Cl, 5 K, 6 Rb, 5 Cs, 6 Au, 5 Tl, in that order.

```
ENCUT = 500
ISMEAR = 0
SIGMA = 0.03
METAGGA = R2SCAN
LORBIT = 1
RWIGS = 0.85 1.1 1.45 1.45 1.45 1.36 1.45

       N       E                     dE             d eps       ncg     rms          rms(c)
DAV:  11    -0.107263059899E+04    0.82648E-04   -0.51905E-04 12352   0.135E-01    0.117E-01
DAV:  12    -0.107263055901E+04    0.39975E-04   -0.38100E-04 10168   0.756E-02
   1 F= -.10726306E+04 E0= -.10726306E+04  d E =-.886965E-78

band   261 # energy    0.32879050 # occ.  2.00000000
ion      s     py     pz     px    dxy    dyz    dz2    dxz  x2-y2  fy3x2   fxyz   fyz2    fz3   fxz2   fzx2    fx3    tot
    1  0.000  0.007  0.004  0.000  0.000  0.000  0.000  0.000  0.000  0.000  0.000  0.000  0.000  0.000  0.000  0.000  0.011
    2  0.000  0.002  0.000  0.000  0.000  0.000  0.000  0.000  0.000  0.000  0.000  0.000  0.000  0.000  0.000  0.000  0.003
    3  0.000  0.041  0.006  0.001  0.000  0.000  0.000  0.000  0.000  0.000  0.000  0.000  0.000  0.000  0.000  0.000  0.048
    4  0.000  0.001  0.001  0.000  0.000  0.000  0.000  0.000  0.000  0.000  0.000  0.000  0.000  0.000  0.000  0.000  0.002
    5  0.000  0.000  0.000  0.000  0.000  0.000  0.000  0.000  0.000  0.000  0.000  0.000  0.000  0.000  0.000  0.000  0.000
    6  0.001  0.024  0.020  0.008  0.000  0.000  0.000  0.000  0.000  0.000  0.000  0.000  0.000  0.000  0.000  0.000  0.053
    7  0.000  0.000  0.002  0.003  0.000  0.000  0.000  0.000  0.000  0.000  0.000  0.000  0.000  0.000  0.000  0.000  0.004
    8  0.000  0.000  0.000  0.002  0.000  0.000  0.000  0.000  0.000  0.000  0.000  0.000  0.000  0.000  0.000  0.000  0.002
    9  0.000  0.002  0.000  0.006  0.000  0.000  0.000  0.000  0.000  0.000  0.000  0.000  0.000  0.000  0.000  0.000  0.007
   10  0.000  0.000  0.005  0.006  0.000  0.000  0.000  0.000  0.000  0.000  0.000  0.000  0.000  0.000  0.000  0.000  0.011
   11  0.000  0.002  0.000  0.003  0.000  0.000  0.000  0.000  0.000  0.000  0.000  0.000  0.000  0.000  0.000  0.000  0.005
   12  0.000  0.001  0.000  0.001  0.000  0.000  0.000  0.000  0.000  0.000  0.000  0.000  0.000  0.000  0.000  0.000  0.003
   13  0.000  0.004  0.008  0.000  0.000  0.000  0.000  0.000  0.000  0.000  0.000  0.000  0.000  0.000  0.000  0.000  0.012
   14  0.000  0.000  0.001  0.005  0.000  0.000  0.000  0.000  0.000  0.000  0.000  0.000  0.000  0.000  0.000  0.000  0.006
   15  0.000  0.011  0.000  0.001  0.000  0.000  0.000  0.000  0.000  0.000  0.000  0.000  0.000  0.000  0.000  0.000  0.012
   16  0.000  0.002  0.003  0.001  0.000  0.000  0.000  0.000  0.000  0.000  0.000  0.000  0.000  0.000  0.000  0.000  0.006
   17  0.000  0.001  0.000  0.000  0.000  0.000  0.000  0.000  0.000  0.000  0.000  0.000  0.000  0.000  0.000  0.000  0.001
   18  0.000  0.001  0.003  0.000  0.000  0.000  0.000  0.000  0.000  0.000  0.000  0.000  0.000  0.000  0.000  0.000  0.004
   19  0.000  0.002  0.002  0.001  0.000  0.000  0.000  0.000  0.000  0.000  0.000  0.000  0.000  0.000  0.000  0.000  0.005
   20  0.000  0.008  0.000  0.001  0.000  0.000  0.000  0.000  0.000  0.000  0.000  0.000  0.000  0.000  0.000  0.000  0.009
   21  0.000  0.001  0.003  0.002  0.000  0.000  0.000  0.000  0.000  0.000  0.000  0.000  0.000  0.000  0.000  0.000  0.005
   22  0.000  0.010  0.000  0.003  0.000  0.000  0.000  0.000  0.000  0.000  0.000  0.000  0.000  0.000  0.000  0.000  0.014
   23  0.000  0.003  0.003  0.000  0.000  0.000  0.000  0.000  0.000  0.000  0.000  0.000  0.000  0.000  0.000  0.000  0.007
   24  0.000  0.000  0.004  0.000  0.000  0.000  0.000  0.000  0.000  0.000  0.000  0.000  0.000  0.000  0.000  0.000  0.004
   25  0.000  0.000  0.006  0.001  0.000  0.000  0.000  0.000  0.000  0.000  0.000  0.000  0.000  0.000  0.000  0.000  0.008
   26  0.000  0.003  0.004  0.004  0.000  0.000  0.000  0.000  0.000  0.000  0.000  0.000  0.000  0.000  0.000  0.000  0.011
   27  0.000  0.002  0.000  0.001  0.000  0.000  0.000  0.000  0.000  0.000  0.000  0.000  0.000  0.000  0.000  0.000  0.003
   28  0.000  0.000  0.000  0.000  0.000  0.000  0.000  0.000  0.000  0.000  0.000  0.000  0.000  0.000  0.000  0.000  0.000
   29  0.000  0.000  0.000  0.000  0.000  0.000  0.000  0.000  0.000  0.000  0.000  0.000  0.000  0.000  0.000  0.000  0.000
   30  0.000  0.000  0.000  0.000  0.000  0.000  0.000  0.000  0.000  0.000  0.000  0.000  0.000  0.000  0.000  0.000  0.000
   31  0.000  0.000  0.000  0.000  0.000  0.000  0.000  0.000  0.000  0.000  0.000  0.000  0.000  0.000  0.000  0.000  0.000
   32  0.000  0.000  0.000  0.000  0.000  0.000  0.000  0.000  0.000  0.000  0.000  0.000  0.000  0.000  0.000  0.000  0.000
   33  0.000  0.000  0.000  0.000  0.000  0.000  0.000  0.000  0.000  0.000  0.000  0.000  0.000  0.000  0.000  0.000  0.000
   34  0.000  0.000  0.000  0.000  0.000  0.000  0.000  0.000  0.000  0.000  0.000  0.000  0.000  0.000  0.000  0.000  0.001
   35  0.000  0.000  0.000  0.000  0.000  0.000  0.000  0.000  0.000  0.000  0.000  0.000  0.000  0.000  0.000  0.000  0.000
   36  0.000  0.000  0.000  0.000  0.000  0.000  0.000  0.000  0.000  0.000  0.000  0.000  0.000  0.000  0.000  0.000  0.000
   37  0.000  0.000  0.000  0.000  0.000  0.000  0.000  0.000  0.000  0.000  0.000  0.000  0.000  0.000  0.000  0.000  0.001
   38  0.000  0.000  0.000  0.000  0.000  0.000  0.000  0.000  0.000  0.000  0.000  0.000  0.000  0.000  0.000  0.000  0.000
   39  0.000  0.000  0.000  0.000  0.000  0.000  0.000  0.000  0.000  0.000  0.000  0.000  0.000  0.000  0.000  0.000  0.000
   40  0.000  0.000  0.000  0.000  0.000  0.000  0.000  0.000  0.000  0.000  0.000  0.000  0.000  0.000  0.000  0.000  0.000
   41  0.000  0.000  0.000  0.000  0.000  0.000  0.000  0.000  0.000  0.000  0.000  0.000  0.000  0.000  0.000  0.000  0.000
   42  0.000  0.000  0.000  0.000  0.000  0.000  0.000  0.000  0.000  0.000  0.000  0.000  0.000  0.000  0.000  0.000  0.000
   43  0.000  0.000  0.000  0.000  0.000  0.000  0.000  0.000  0.000  0.000  0.000  0.000  0.000  0.000  0.000  0.000  0.001
   44  0.007  0.000  0.000  0.000  0.005  0.002  0.010  0.007  0.005  0.000  0.000  0.000  0.000  0.000  0.000  0.000  0.036
   45  0.011  0.001  0.000  0.000  0.016  0.004  0.036  0.000  0.010  0.000  0.000  0.000  0.000  0.000  0.000  0.000  0.078
   46  0.014  0.000  0.000  0.001  0.000  0.002  0.016  0.011  0.036  0.000  0.000  0.000  0.000  0.000  0.000  0.000  0.079
   47  0.003  0.000  0.000  0.000  0.007  0.000  0.004  0.003  0.004  0.000  0.000  0.000  0.000  0.000  0.000  0.000  0.021
   48  0.008  0.000  0.000  0.000  0.000  0.000  0.004  0.028  0.002  0.000  0.000  0.000  0.000  0.000  0.000  0.000  0.043
   49  0.005  0.000  0.000  0.000  0.004  0.001  0.000  0.005  0.012  0.000  0.000  0.000  0.000  0.000  0.000  0.000  0.027
   50  0.012  0.002  0.000  0.000  0.000  0.000  0.000  0.000  0.000  0.000  0.000  0.000  0.000  0.000  0.000  0.000  0.015
   51  0.143  0.006  0.000  0.002  0.000  0.000  0.000  0.000  0.001  0.000  0.000  0.000  0.000  0.000  0.000  0.000  0.153
   52  0.007  0.001  0.000  0.000  0.000  0.000  0.000  0.000  0.000  0.000  0.000  0.000  0.000  0.000  0.000  0.000  0.008
   53  0.010  0.000  0.000  0.001  0.000  0.000  0.000  0.000  0.000  0.000  0.000  0.000  0.000  0.000  0.000  0.000  0.011
   54  0.018  0.001  0.000  0.000  0.000  0.000  0.000  0.000  0.000  0.000  0.000  0.000  0.000  0.000  0.000  0.000  0.020
tot    0.239  0.139  0.077  0.057  0.034  0.008  0.071  0.054  0.072  0.000  0.000  0.000  0.000  0.000  0.000  0.000  0.752
```

In LAK, on a 3×3×3 mesh, the highest filled level is at 0.3766 eV. The settings and the last cycles are below, and then, as a sample of VASP's projections, those of the highest filled band at the first k-point. The atoms are 9 F, 18 Cl, 5 K, 6 Rb, 5 Cs, 6 Au, 5 Tl, in that order.

```
ENCUT = 500
ISMEAR = 0
SIGMA = 0.03
METAGGA = LAK
LORBIT = 1
RWIGS = 0.85 1.1 1.45 1.45 1.45 1.36 1.45

       N       E                     dE             d eps       ncg     rms          rms(c)
DAV:  11     0.792016086350E+03    0.15899E-03   -0.19124E-03 14344   0.141E-01    0.902E-02
DAV:  12     0.792016092537E+03    0.61871E-05   -0.26200E-04  8568   0.764E-02
   1 F= 0.79201609E+03 E0= 0.79201609E+03  d E =-.699686E-46

band   261 # energy    0.35354022 # occ.  2.00000000
ion      s     py     pz     px    dxy    dyz    dz2    dxz  x2-y2  fy3x2   fxyz   fyz2    fz3   fxz2   fzx2    fx3    tot
    1  0.000  0.006  0.003  0.000  0.000  0.000  0.000  0.000  0.000  0.000  0.000  0.000  0.000  0.000  0.000  0.000  0.009
    2  0.000  0.002  0.000  0.000  0.000  0.000  0.000  0.000  0.000  0.000  0.000  0.000  0.000  0.000  0.000  0.000  0.003
    3  0.000  0.037  0.006  0.001  0.000  0.000  0.000  0.000  0.000  0.000  0.000  0.000  0.000  0.000  0.000  0.000  0.044
    4  0.000  0.001  0.001  0.000  0.000  0.000  0.000  0.000  0.000  0.000  0.000  0.000  0.000  0.000  0.000  0.000  0.002
    5  0.000  0.000  0.000  0.000  0.000  0.000  0.000  0.000  0.000  0.000  0.000  0.000  0.000  0.000  0.000  0.000  0.000
    6  0.000  0.022  0.019  0.008  0.000  0.000  0.000  0.000  0.000  0.000  0.000  0.000  0.000  0.000  0.000  0.000  0.049
    7  0.000  0.000  0.002  0.003  0.000  0.000  0.000  0.000  0.000  0.000  0.000  0.000  0.000  0.000  0.000  0.000  0.005
    8  0.000  0.000  0.000  0.002  0.000  0.000  0.000  0.000  0.000  0.000  0.000  0.000  0.000  0.000  0.000  0.000  0.002
    9  0.000  0.002  0.000  0.006  0.000  0.000  0.000  0.000  0.000  0.000  0.000  0.000  0.000  0.000  0.000  0.000  0.007
   10  0.000  0.000  0.004  0.005  0.000  0.000  0.000  0.000  0.000  0.000  0.000  0.000  0.000  0.000  0.000  0.000  0.010
   11  0.000  0.001  0.000  0.003  0.000  0.000  0.000  0.000  0.000  0.000  0.000  0.000  0.000  0.000  0.000  0.000  0.005
   12  0.000  0.001  0.000  0.002  0.000  0.000  0.000  0.000  0.000  0.000  0.000  0.000  0.000  0.000  0.000  0.000  0.003
   13  0.000  0.004  0.007  0.000  0.000  0.000  0.000  0.000  0.000  0.000  0.000  0.000  0.000  0.000  0.000  0.000  0.011
   14  0.000  0.000  0.001  0.004  0.000  0.000  0.000  0.000  0.000  0.000  0.000  0.000  0.000  0.000  0.000  0.000  0.005
   15  0.000  0.010  0.000  0.001  0.000  0.000  0.000  0.000  0.000  0.000  0.000  0.000  0.000  0.000  0.000  0.000  0.011
   16  0.000  0.002  0.002  0.001  0.000  0.000  0.000  0.000  0.000  0.000  0.000  0.000  0.000  0.000  0.000  0.000  0.006
   17  0.000  0.001  0.000  0.000  0.000  0.000  0.000  0.000  0.000  0.000  0.000  0.000  0.000  0.000  0.000  0.000  0.001
   18  0.000  0.001  0.002  0.000  0.000  0.000  0.000  0.000  0.000  0.000  0.000  0.000  0.000  0.000  0.000  0.000  0.003
   19  0.000  0.003  0.001  0.002  0.000  0.000  0.000  0.000  0.000  0.000  0.000  0.000  0.000  0.000  0.000  0.000  0.006
   20  0.000  0.007  0.000  0.001  0.000  0.000  0.000  0.000  0.000  0.000  0.000  0.000  0.000  0.000  0.000  0.000  0.008
   21  0.000  0.001  0.004  0.002  0.000  0.000  0.000  0.000  0.000  0.000  0.000  0.000  0.000  0.000  0.000  0.000  0.007
   22  0.000  0.007  0.000  0.002  0.000  0.000  0.000  0.000  0.000  0.000  0.000  0.000  0.000  0.000  0.000  0.000  0.010
   23  0.000  0.002  0.003  0.000  0.000  0.000  0.000  0.000  0.000  0.000  0.000  0.000  0.000  0.000  0.000  0.000  0.006
   24  0.000  0.000  0.004  0.000  0.000  0.000  0.000  0.000  0.000  0.000  0.000  0.000  0.000  0.000  0.000  0.000  0.004
   25  0.000  0.000  0.007  0.002  0.000  0.000  0.000  0.000  0.000  0.000  0.000  0.000  0.000  0.000  0.000  0.000  0.009
   26  0.000  0.003  0.003  0.003  0.000  0.000  0.000  0.000  0.000  0.000  0.000  0.000  0.000  0.000  0.000  0.000  0.008
   27  0.000  0.003  0.000  0.001  0.000  0.000  0.000  0.000  0.000  0.000  0.000  0.000  0.000  0.000  0.000  0.000  0.004
   28  0.000  0.000  0.000  0.000  0.000  0.000  0.000  0.000  0.000  0.000  0.000  0.000  0.000  0.000  0.000  0.000  0.000
   29  0.000  0.000  0.000  0.000  0.000  0.000  0.000  0.000  0.000  0.000  0.000  0.000  0.000  0.000  0.000  0.000  0.000
   30  0.000  0.000  0.000  0.000  0.000  0.000  0.000  0.000  0.000  0.000  0.000  0.000  0.000  0.000  0.000  0.000  0.000
   31  0.000  0.000  0.000  0.000  0.000  0.000  0.000  0.000  0.000  0.000  0.000  0.000  0.000  0.000  0.000  0.000  0.000
   32  0.000  0.000  0.000  0.000  0.000  0.000  0.000  0.000  0.000  0.000  0.000  0.000  0.000  0.000  0.000  0.000  0.000
   33  0.000  0.000  0.000  0.000  0.000  0.000  0.000  0.000  0.000  0.000  0.000  0.000  0.000  0.000  0.000  0.000  0.000
   34  0.000  0.000  0.000  0.000  0.000  0.000  0.000  0.000  0.000  0.000  0.000  0.000  0.000  0.000  0.000  0.000  0.001
   35  0.000  0.000  0.000  0.000  0.000  0.000  0.000  0.000  0.000  0.000  0.000  0.000  0.000  0.000  0.000  0.000  0.000
   36  0.000  0.000  0.000  0.000  0.000  0.000  0.000  0.000  0.000  0.000  0.000  0.000  0.000  0.000  0.000  0.000  0.000
   37  0.000  0.000  0.000  0.000  0.000  0.000  0.000  0.000  0.000  0.000  0.000  0.000  0.000  0.000  0.000  0.000  0.001
   38  0.000  0.000  0.000  0.000  0.000  0.000  0.000  0.000  0.000  0.000  0.000  0.000  0.000  0.000  0.000  0.000  0.000
   39  0.000  0.000  0.000  0.000  0.000  0.000  0.000  0.000  0.000  0.000  0.000  0.000  0.000  0.000  0.000  0.000  0.000
   40  0.000  0.000  0.000  0.000  0.000  0.000  0.000  0.000  0.000  0.000  0.000  0.000  0.000  0.000  0.000  0.000  0.000
   41  0.000  0.000  0.000  0.000  0.000  0.000  0.000  0.000  0.000  0.000  0.000  0.000  0.000  0.000  0.000  0.000  0.000
   42  0.000  0.000  0.000  0.000  0.000  0.000  0.000  0.000  0.000  0.000  0.000  0.000  0.000  0.000  0.000  0.000  0.000
   43  0.000  0.001  0.000  0.000  0.000  0.000  0.000  0.000  0.000  0.000  0.000  0.000  0.000  0.000  0.000  0.000  0.001
   44  0.011  0.000  0.000  0.000  0.006  0.001  0.014  0.013  0.010  0.000  0.000  0.000  0.000  0.000  0.000  0.000  0.057
   45  0.010  0.000  0.000  0.000  0.015  0.003  0.032  0.000  0.010  0.000  0.000  0.000  0.000  0.000  0.000  0.000  0.072
   46  0.014  0.000  0.000  0.000  0.000  0.002  0.017  0.010  0.037  0.000  0.000  0.000  0.000  0.000  0.000  0.000  0.080
   47  0.002  0.000  0.000  0.000  0.005  0.000  0.004  0.002  0.004  0.000  0.000  0.000  0.000  0.000  0.000  0.000  0.018
   48  0.008  0.000  0.000  0.000  0.000  0.000  0.005  0.027  0.002  0.000  0.000  0.000  0.000  0.000  0.000  0.000  0.043
   49  0.008  0.000  0.000  0.000  0.006  0.001  0.000  0.007  0.020  0.000  0.000  0.000  0.000  0.000  0.000  0.000  0.043
   50  0.013  0.002  0.000  0.000  0.000  0.000  0.000  0.000  0.000  0.000  0.000  0.000  0.000  0.000  0.000  0.000  0.016
   51  0.137  0.005  0.000  0.002  0.000  0.000  0.000  0.000  0.001  0.000  0.000  0.000  0.000  0.000  0.000  0.000  0.146
   52  0.007  0.001  0.000  0.000  0.000  0.000  0.000  0.000  0.000  0.000  0.000  0.000  0.000  0.000  0.000  0.000  0.008
   53  0.010  0.000  0.000  0.001  0.000  0.000  0.000  0.000  0.000  0.000  0.000  0.000  0.000  0.000  0.000  0.000  0.012
   54  0.014  0.001  0.000  0.000  0.000  0.000  0.000  0.000  0.000  0.000  0.000  0.000  0.000  0.000  0.000  0.000  0.015
tot    0.236  0.127  0.072  0.055  0.035  0.008  0.072  0.060  0.086  0.000  0.000  0.000  0.000  0.000  0.000  0.000  0.753
```

The filled states of r²SCAN, per eV and atom, summed from VASP's projections with a Gaussian of standard deviation 0.15 eV, and the two spectra in barns per eV and atom, are below. Rows with next to no filled states are left out.

| Binding energy (eV) | F s | F p | Cl s | Cl p | K s | K p | Rb s | Rb p | Cs s | Cs p | Au s | Au p | Au d | Tl s | Tl p | Tl d | At 1.5 keV | At 6 keV |
| --- | --- | --- | --- | --- | --- | --- | --- | --- | --- | --- | --- | --- | --- | --- | --- | --- | --- | --- |
| -0.4 | 0.000 | 0.000 | 0.000 | 0.000 | 0.000 | 0.000 | 0.000 | 0.000 | 0.000 | 0.000 | 0.000 | 0.000 | 0.001 | 0.000 | 0.000 | 0.000 | 29.5 | 1.22 |
| -0.2 | 0.000 | 0.006 | 0.000 | 0.010 | 0.000 | 0.000 | 0.000 | 0.000 | 0.000 | 0.000 | 0.002 | 0.000 | 0.012 | 0.009 | 0.001 | 0.000 | 104 | 4.26 |
| 0.0 | 0.000 | 0.027 | 0.000 | 0.051 | 0.000 | 0.000 | 0.000 | 0.000 | 0.000 | 0.001 | 0.012 | 0.001 | 0.059 | 0.041 | 0.003 | 0.000 | 236 | 9.32 |
| 0.2 | 0.000 | 0.041 | 0.000 | 0.099 | 0.000 | 0.000 | 0.000 | 0.000 | 0.000 | 0.001 | 0.015 | 0.001 | 0.085 | 0.056 | 0.004 | 0.001 | 416 | 15.4 |
| 0.4 | 0.000 | 0.031 | 0.000 | 0.189 | 0.000 | 0.000 | 0.000 | 0.001 | 0.000 | 0.002 | 0.010 | 0.000 | 0.149 | 0.037 | 0.003 | 0.000 | 680 | 23.3 |
| 0.6 | 0.000 | 0.023 | 0.000 | 0.395 | 0.000 | 0.001 | 0.000 | 0.002 | 0.000 | 0.005 | 0.012 | 0.000 | 0.324 | 0.017 | 0.002 | 0.001 | 970 | 31.4 |
| 0.8 | 0.000 | 0.037 | 0.000 | 0.578 | 0.000 | 0.002 | 0.000 | 0.005 | 0.000 | 0.010 | 0.011 | 0.000 | 0.326 | 0.011 | 0.002 | 0.001 | 1080 | 33.3 |
| 1.0 | 0.000 | 0.097 | 0.000 | 0.611 | 0.000 | 0.003 | 0.001 | 0.006 | 0.001 | 0.010 | 0.011 | 0.000 | 0.201 | 0.012 | 0.003 | 0.001 | 975 | 29 |
| 1.2 | 0.000 | 0.240 | 0.000 | 0.436 | 0.001 | 0.004 | 0.001 | 0.006 | 0.001 | 0.010 | 0.017 | 0.000 | 0.139 | 0.014 | 0.004 | 0.002 | 870 | 26.2 |
| 1.4 | 0.000 | 0.324 | 0.000 | 0.249 | 0.001 | 0.004 | 0.000 | 0.004 | 0.000 | 0.007 | 0.022 | 0.001 | 0.207 | 0.010 | 0.004 | 0.003 | 951 | 30.6 |
| 1.6 | 0.000 | 0.379 | 0.000 | 0.137 | 0.001 | 0.004 | 0.000 | 0.003 | 0.000 | 0.005 | 0.016 | 0.001 | 0.384 | 0.006 | 0.003 | 0.003 | 1180 | 39.7 |
| 1.8 | 0.000 | 0.421 | 0.000 | 0.150 | 0.001 | 0.003 | 0.000 | 0.003 | 0.000 | 0.007 | 0.010 | 0.001 | 0.470 | 0.005 | 0.004 | 0.005 | 1340 | 45.3 |
| 2.0 | 0.000 | 0.539 | 0.000 | 0.222 | 0.001 | 0.004 | 0.000 | 0.005 | 0.000 | 0.010 | 0.009 | 0.003 | 0.407 | 0.006 | 0.006 | 0.007 | 1270 | 42.3 |
| 2.2 | 0.000 | 0.531 | 0.000 | 0.262 | 0.002 | 0.005 | 0.001 | 0.006 | 0.001 | 0.010 | 0.008 | 0.004 | 0.259 | 0.004 | 0.009 | 0.008 | 1030 | 33.1 |
| 2.4 | 0.000 | 0.367 | 0.000 | 0.289 | 0.001 | 0.003 | 0.001 | 0.005 | 0.001 | 0.008 | 0.008 | 0.006 | 0.152 | 0.003 | 0.011 | 0.007 | 756 | 23.3 |
| 2.6 | 0.000 | 0.180 | 0.001 | 0.266 | 0.001 | 0.002 | 0.001 | 0.004 | 0.000 | 0.005 | 0.007 | 0.010 | 0.097 | 0.001 | 0.007 | 0.004 | 549 | 16.4 |
| 2.8 | 0.000 | 0.050 | 0.001 | 0.286 | 0.000 | 0.001 | 0.000 | 0.002 | 0.000 | 0.004 | 0.007 | 0.022 | 0.070 | 0.001 | 0.003 | 0.001 | 432 | 12.8 |
| 3.0 | 0.000 | 0.014 | 0.001 | 0.254 | 0.000 | 0.000 | 0.000 | 0.001 | 0.000 | 0.003 | 0.004 | 0.023 | 0.053 | 0.001 | 0.001 | 0.000 | 420 | 13 |
| 3.2 | 0.000 | 0.008 | 0.000 | 0.149 | 0.000 | 0.000 | 0.000 | 0.001 | 0.000 | 0.002 | 0.001 | 0.008 | 0.125 | 0.003 | 0.001 | 0.000 | 545 | 17.9 |
| 3.4 | 0.000 | 0.011 | 0.000 | 0.173 | 0.000 | 0.000 | 0.000 | 0.002 | 0.000 | 0.003 | 0.001 | 0.002 | 0.273 | 0.005 | 0.001 | 0.001 | 728 | 24.7 |
| 3.6 | 0.000 | 0.011 | 0.000 | 0.177 | 0.000 | 0.001 | 0.000 | 0.003 | 0.000 | 0.004 | 0.001 | 0.001 | 0.299 | 0.006 | 0.001 | 0.001 | 758 | 26.1 |
| 3.8 | 0.000 | 0.009 | 0.000 | 0.110 | 0.000 | 0.000 | 0.000 | 0.002 | 0.000 | 0.003 | 0.001 | 0.001 | 0.189 | 0.008 | 0.001 | 0.001 | 560 | 19.6 |
| 4.0 | 0.001 | 0.021 | 0.000 | 0.029 | 0.000 | 0.000 | 0.000 | 0.001 | 0.000 | 0.001 | 0.000 | 0.000 | 0.044 | 0.031 | 0.000 | 0.000 | 299 | 11.3 |
| 4.2 | 0.001 | 0.035 | 0.001 | 0.012 | 0.000 | 0.000 | 0.000 | 0.000 | 0.000 | 0.001 | 0.000 | 0.000 | 0.008 | 0.057 | 0.000 | 0.000 | 149 | 6.77 |
| 4.4 | 0.001 | 0.044 | 0.001 | 0.014 | 0.000 | 0.000 | 0.000 | 0.001 | 0.000 | 0.002 | 0.000 | 0.000 | 0.010 | 0.073 | 0.001 | 0.001 | 111 | 5.77 |
| 4.6 | 0.001 | 0.034 | 0.001 | 0.013 | 0.000 | 0.000 | 0.000 | 0.000 | 0.000 | 0.001 | 0.001 | 0.000 | 0.013 | 0.058 | 0.001 | 0.000 | 123 | 5.92 |
| 4.8 | 0.000 | 0.013 | 0.002 | 0.025 | 0.000 | 0.000 | 0.000 | 0.000 | 0.000 | 0.001 | 0.003 | 0.000 | 0.024 | 0.028 | 0.000 | 0.000 | 184 | 7.56 |
| 5.0 | 0.000 | 0.009 | 0.007 | 0.093 | 0.000 | 0.000 | 0.000 | 0.001 | 0.000 | 0.004 | 0.014 | 0.000 | 0.079 | 0.026 | 0.000 | 0.000 | 296 | 11 |
| 5.2 | 0.000 | 0.006 | 0.012 | 0.154 | 0.000 | 0.000 | 0.000 | 0.001 | 0.000 | 0.008 | 0.025 | 0.000 | 0.123 | 0.018 | 0.000 | 0.000 | 357 | 12.9 |
| 5.4 | 0.000 | 0.003 | 0.009 | 0.105 | 0.000 | 0.000 | 0.000 | 0.001 | 0.000 | 0.005 | 0.018 | 0.000 | 0.081 | 0.009 | 0.000 | 0.000 | 281 | 9.98 |
| 5.6 | 0.000 | 0.001 | 0.002 | 0.022 | 0.000 | 0.000 | 0.000 | 0.000 | 0.000 | 0.001 | 0.004 | 0.000 | 0.017 | 0.002 | 0.000 | 0.000 | 138 | 4.91 |
| 5.8 | 0.000 | 0.000 | 0.000 | 0.001 | 0.000 | 0.000 | 0.000 | 0.000 | 0.000 | 0.000 | 0.000 | 0.000 | 0.001 | 0.000 | 0.000 | 0.000 | 56.2 | 2.2 |
| 6.0 | 0.000 | 0.000 | 0.000 | 0.000 | 0.000 | 0.000 | 0.000 | 0.000 | 0.000 | 0.011 | 0.000 | 0.000 | 0.000 | 0.000 | 0.000 | 0.000 | 89.8 | 4.26 |
| 6.2 | 0.000 | 0.002 | 0.000 | 0.001 | 0.000 | 0.000 | 0.000 | 0.000 | 0.000 | 0.118 | 0.000 | 0.000 | 0.000 | 0.000 | 0.000 | 0.000 | 261 | 12.6 |
| 6.4 | 0.000 | 0.005 | 0.001 | 0.004 | 0.000 | 0.000 | 0.000 | 0.001 | 0.000 | 0.414 | 0.000 | 0.000 | 0.001 | 0.000 | 0.000 | 0.000 | 527 | 25.5 |
| 6.6 | 0.001 | 0.007 | 0.002 | 0.010 | 0.000 | 0.000 | 0.000 | 0.002 | 0.000 | 0.685 | 0.001 | 0.000 | 0.003 | 0.000 | 0.000 | 0.001 | 698 | 33.7 |
| 6.8 | 0.000 | 0.005 | 0.001 | 0.008 | 0.000 | 0.000 | 0.000 | 0.001 | 0.000 | 0.522 | 0.001 | 0.000 | 0.002 | 0.001 | 0.000 | 0.001 | 612 | 29.5 |
| 7.0 | 0.000 | 0.002 | 0.000 | 0.004 | 0.000 | 0.000 | 0.000 | 0.000 | 0.000 | 0.218 | 0.000 | 0.000 | 0.001 | 0.000 | 0.000 | 0.000 | 358 | 17.3 |
| 7.2 | 0.000 | 0.000 | 0.000 | 0.001 | 0.000 | 0.000 | 0.000 | 0.000 | 0.000 | 0.033 | 0.000 | 0.000 | 0.000 | 0.000 | 0.000 | 0.000 | 137 | 6.62 |
| 7.4 | 0.000 | 0.000 | 0.000 | 0.000 | 0.000 | 0.000 | 0.000 | 0.000 | 0.000 | 0.001 | 0.000 | 0.000 | 0.000 | 0.000 | 0.000 | 0.000 | 33.2 | 1.6 |
| 8.4 | 0.000 | 0.000 | 0.000 | 0.000 | 0.000 | 0.000 | 0.000 | 0.016 | 0.000 | 0.000 | 0.000 | 0.000 | 0.000 | 0.000 | 0.000 | 0.000 | 95.6 | 2.9 |
| 8.6 | 0.000 | 0.001 | 0.000 | 0.000 | 0.000 | 0.000 | 0.000 | 0.136 | 0.000 | 0.000 | 0.000 | 0.000 | 0.000 | 0.000 | 0.000 | 0.001 | 316 | 10 |
| 8.8 | 0.000 | 0.001 | 0.001 | 0.001 | 0.000 | 0.000 | 0.000 | 0.278 | 0.000 | 0.000 | 0.000 | 0.000 | 0.000 | 0.000 | 0.000 | 0.017 | 903 | 30.6 |
| 9.0 | 0.001 | 0.002 | 0.003 | 0.001 | 0.000 | 0.001 | 0.000 | 0.487 | 0.000 | 0.000 | 0.000 | 0.000 | 0.000 | 0.000 | 0.000 | 0.237 | 2150 | 76 |
| 9.2 | 0.001 | 0.005 | 0.005 | 0.003 | 0.000 | 0.002 | 0.000 | 0.980 | 0.000 | 0.001 | 0.000 | 0.000 | 0.000 | 0.000 | 0.000 | 0.898 | 3660 | 132 |
| 9.4 | 0.001 | 0.006 | 0.004 | 0.002 | 0.000 | 0.001 | 0.000 | 0.740 | 0.000 | 0.001 | 0.000 | 0.000 | 0.000 | 0.000 | 0.000 | 1.219 | 4200 | 154 |
| 9.6 | 0.001 | 0.004 | 0.001 | 0.001 | 0.000 | 0.001 | 0.000 | 0.190 | 0.000 | 0.000 | 0.000 | 0.000 | 0.000 | 0.000 | 0.000 | 0.894 | 3460 | 130 |
| 9.8 | 0.001 | 0.002 | 0.000 | 0.000 | 0.000 | 0.001 | 0.000 | 0.025 | 0.000 | 0.000 | 0.000 | 0.000 | 0.000 | 0.000 | 0.000 | 0.594 | 2320 | 88.4 |
| 10.0 | 0.000 | 0.001 | 0.000 | 0.000 | 0.000 | 0.000 | 0.000 | 0.003 | 0.000 | 0.000 | 0.000 | 0.000 | 0.000 | 0.000 | 0.000 | 0.397 | 1360 | 52.4 |
| 10.2 | 0.000 | 0.000 | 0.000 | 0.000 | 0.000 | 0.000 | 0.000 | 0.000 | 0.000 | 0.000 | 0.000 | 0.000 | 0.000 | 0.000 | 0.000 | 0.108 | 627 | 24.2 |
| 10.4 | 0.000 | 0.000 | 0.000 | 0.000 | 0.000 | 0.000 | 0.000 | 0.000 | 0.000 | 0.000 | 0.000 | 0.000 | 0.000 | 0.000 | 0.000 | 0.007 | 196 | 7.52 |
| 10.6 | 0.000 | 0.000 | 0.000 | 0.000 | 0.000 | 0.001 | 0.000 | 0.000 | 0.000 | 0.000 | 0.000 | 0.000 | 0.000 | 0.000 | 0.000 | 0.000 | 55.6 | 1.64 |
| 10.8 | 0.000 | 0.000 | 0.000 | 0.000 | 0.000 | 0.036 | 0.000 | 0.000 | 0.000 | 0.000 | 0.000 | 0.000 | 0.000 | 0.000 | 0.000 | 0.000 | 78.6 | 1.06 |
| 11.0 | 0.000 | 0.001 | 0.001 | 0.000 | 0.000 | 0.199 | 0.000 | 0.000 | 0.000 | 0.000 | 0.000 | 0.000 | 0.000 | 0.000 | 0.000 | 0.001 | 188 | 2.31 |
| 11.2 | 0.001 | 0.001 | 0.003 | 0.000 | 0.000 | 0.387 | 0.000 | 0.001 | 0.000 | 0.000 | 0.000 | 0.000 | 0.000 | 0.000 | 0.000 | 0.001 | 348 | 4.25 |
| 11.4 | 0.001 | 0.002 | 0.006 | 0.001 | 0.000 | 0.676 | 0.000 | 0.000 | 0.000 | 0.000 | 0.000 | 0.000 | 0.000 | 0.000 | 0.000 | 0.000 | 493 | 6.01 |
| 11.6 | 0.001 | 0.002 | 0.007 | 0.001 | 0.000 | 0.820 | 0.000 | 0.000 | 0.000 | 0.000 | 0.000 | 0.000 | 0.000 | 0.000 | 0.000 | 0.000 | 500 | 6.1 |
| 11.8 | 0.000 | 0.001 | 0.003 | 0.000 | 0.000 | 0.372 | 0.000 | 0.000 | 0.000 | 0.000 | 0.000 | 0.000 | 0.000 | 0.000 | 0.000 | 0.000 | 330 | 4.02 |
| 12.0 | 0.000 | 0.000 | 0.000 | 0.000 | 0.000 | 0.042 | 0.000 | 0.000 | 0.000 | 0.000 | 0.000 | 0.000 | 0.000 | 0.000 | 0.000 | 0.000 | 133 | 1.62 |
| 12.2 | 0.000 | 0.000 | 0.000 | 0.000 | 0.000 | 0.001 | 0.000 | 0.000 | 0.000 | 0.000 | 0.000 | 0.000 | 0.000 | 0.000 | 0.000 | 0.000 | 31.1 | 0.381 |
| 12.8 | 0.000 | 0.000 | 0.003 | 0.000 | 0.000 | 0.000 | 0.000 | 0.000 | 0.000 | 0.000 | 0.000 | 0.000 | 0.000 | 0.000 | 0.000 | 0.000 | 54.1 | 1.94 |
| 13.0 | 0.000 | 0.000 | 0.072 | 0.000 | 0.000 | 0.001 | 0.000 | 0.000 | 0.000 | 0.000 | 0.000 | 0.000 | 0.000 | 0.000 | 0.000 | 0.000 | 166 | 5.95 |
| 13.2 | 0.000 | 0.000 | 0.279 | 0.000 | 0.000 | 0.005 | 0.000 | 0.002 | 0.000 | 0.000 | 0.000 | 0.000 | 0.000 | 0.000 | 0.000 | 0.000 | 292 | 10.5 |
| 13.4 | 0.000 | 0.000 | 0.258 | 0.000 | 0.000 | 0.006 | 0.000 | 0.002 | 0.000 | 0.000 | 0.000 | 0.000 | 0.000 | 0.000 | 0.000 | 0.001 | 312 | 11.2 |
| 13.6 | 0.000 | 0.000 | 0.149 | 0.000 | 0.000 | 0.004 | 0.000 | 0.001 | 0.000 | 0.000 | 0.000 | 0.000 | 0.000 | 0.000 | 0.000 | 0.001 | 217 | 7.77 |
| 13.8 | 0.000 | 0.000 | 0.036 | 0.000 | 0.000 | 0.001 | 0.000 | 0.000 | 0.000 | 0.000 | 0.000 | 0.000 | 0.000 | 0.000 | 0.000 | 0.000 | 101 | 3.62 |
| 14.0 | 0.000 | 0.000 | 0.002 | 0.000 | 0.000 | 0.000 | 0.000 | 0.000 | 0.000 | 0.000 | 0.000 | 0.000 | 0.000 | 0.000 | 0.000 | 0.000 | 39.2 | 1.41 |
| 14.2 | 0.000 | 0.000 | 0.004 | 0.000 | 0.000 | 0.000 | 0.000 | 0.000 | 0.000 | 0.000 | 0.000 | 0.000 | 0.000 | 0.000 | 0.000 | 0.000 | 61.7 | 2.25 |
| 14.4 | 0.000 | 0.000 | 0.068 | 0.000 | 0.000 | 0.000 | 0.000 | 0.000 | 0.000 | 0.000 | 0.000 | 0.001 | 0.000 | 0.000 | 0.000 | 0.000 | 194 | 7.07 |
| 14.6 | 0.000 | 0.000 | 0.301 | 0.001 | 0.000 | 0.000 | 0.000 | 0.000 | 0.000 | 0.000 | 0.000 | 0.005 | 0.001 | 0.000 | 0.000 | 0.000 | 410 | 15 |
| 14.8 | 0.000 | 0.000 | 0.469 | 0.001 | 0.000 | 0.001 | 0.000 | 0.001 | 0.000 | 0.000 | 0.003 | 0.006 | 0.006 | 0.000 | 0.000 | 0.000 | 578 | 21.1 |
| 15.0 | 0.000 | 0.000 | 0.442 | 0.002 | 0.000 | 0.001 | 0.000 | 0.001 | 0.000 | 0.000 | 0.007 | 0.002 | 0.012 | 0.000 | 0.000 | 0.000 | 570 | 20.8 |
| 15.2 | 0.000 | 0.000 | 0.266 | 0.001 | 0.000 | 0.001 | 0.000 | 0.000 | 0.000 | 0.000 | 0.006 | 0.000 | 0.009 | 0.000 | 0.000 | 0.000 | 397 | 14.5 |
| 15.4 | 0.000 | 0.000 | 0.066 | 0.000 | 0.000 | 0.000 | 0.000 | 0.000 | 0.000 | 0.000 | 0.001 | 0.000 | 0.002 | 0.000 | 0.000 | 0.000 | 187 | 6.83 |
| 15.6 | 0.000 | 0.000 | 0.004 | 0.000 | 0.000 | 0.000 | 0.000 | 0.000 | 0.000 | 0.000 | 0.000 | 0.000 | 0.000 | 0.000 | 0.000 | 0.000 | 55.9 | 2.04 |
| 19.4 | 0.000 | 0.000 | 0.000 | 0.000 | 0.000 | 0.000 | 0.000 | 0.000 | 0.002 | 0.000 | 0.000 | 0.000 | 0.000 | 0.000 | 0.000 | 0.000 | 29.3 | 1.99 |
| 19.6 | 0.001 | 0.000 | 0.000 | 0.000 | 0.000 | 0.000 | 0.000 | 0.000 | 0.035 | 0.000 | 0.000 | 0.000 | 0.000 | 0.000 | 0.000 | 0.000 | 104 | 7.06 |
| 19.8 | 0.004 | 0.000 | 0.000 | 0.000 | 0.000 | 0.000 | 0.000 | 0.000 | 0.166 | 0.000 | 0.000 | 0.000 | 0.000 | 0.000 | 0.000 | 0.000 | 224 | 15.3 |
| 20.0 | 0.005 | 0.000 | 0.000 | 0.000 | 0.000 | 0.000 | 0.000 | 0.000 | 0.303 | 0.000 | 0.000 | 0.000 | 0.000 | 0.000 | 0.000 | 0.000 | 301 | 20.6 |
| 20.2 | 0.003 | 0.000 | 0.000 | 0.000 | 0.000 | 0.000 | 0.000 | 0.000 | 0.207 | 0.000 | 0.000 | 0.000 | 0.000 | 0.000 | 0.000 | 0.000 | 258 | 17.7 |
| 20.4 | 0.001 | 0.000 | 0.000 | 0.000 | 0.000 | 0.000 | 0.000 | 0.000 | 0.080 | 0.000 | 0.000 | 0.000 | 0.000 | 0.000 | 0.000 | 0.000 | 152 | 10 |
| 20.6 | 0.005 | 0.000 | 0.000 | 0.000 | 0.000 | 0.000 | 0.000 | 0.000 | 0.011 | 0.000 | 0.000 | 0.000 | 0.000 | 0.000 | 0.000 | 0.000 | 90.2 | 4.47 |
| 20.8 | 0.055 | 0.000 | 0.000 | 0.000 | 0.000 | 0.000 | 0.000 | 0.000 | 0.003 | 0.000 | 0.000 | 0.000 | 0.000 | 0.000 | 0.000 | 0.000 | 109 | 3.04 |
| 21.0 | 0.133 | 0.000 | 0.000 | 0.000 | 0.000 | 0.000 | 0.000 | 0.000 | 0.004 | 0.000 | 0.000 | 0.000 | 0.000 | 0.000 | 0.000 | 0.000 | 147 | 3.4 |
| 21.2 | 0.090 | 0.000 | 0.000 | 0.000 | 0.000 | 0.000 | 0.000 | 0.000 | 0.001 | 0.000 | 0.000 | 0.000 | 0.000 | 0.000 | 0.000 | 0.000 | 159 | 3.52 |
| 21.4 | 0.057 | 0.000 | 0.000 | 0.000 | 0.000 | 0.000 | 0.000 | 0.000 | 0.000 | 0.000 | 0.000 | 0.000 | 0.000 | 0.000 | 0.000 | 0.000 | 211 | 4.6 |
| 21.6 | 0.237 | 0.000 | 0.000 | 0.000 | 0.000 | 0.000 | 0.000 | 0.000 | 0.001 | 0.000 | 0.000 | 0.000 | 0.000 | 0.000 | 0.000 | 0.001 | 355 | 7.7 |
| 21.8 | 0.404 | 0.000 | 0.000 | 0.000 | 0.000 | 0.001 | 0.001 | 0.000 | 0.002 | 0.000 | 0.000 | 0.000 | 0.000 | 0.001 | 0.001 | 0.001 | 453 | 9.84 |
| 22.0 | 0.272 | 0.000 | 0.000 | 0.000 | 0.000 | 0.000 | 0.000 | 0.000 | 0.001 | 0.000 | 0.000 | 0.000 | 0.000 | 0.001 | 0.001 | 0.001 | 376 | 8.17 |
| 22.2 | 0.088 | 0.000 | 0.000 | 0.000 | 0.000 | 0.000 | 0.000 | 0.000 | 0.001 | 0.000 | 0.000 | 0.000 | 0.000 | 0.000 | 0.000 | 0.000 | 200 | 4.36 |
| 22.4 | 0.010 | 0.000 | 0.000 | 0.000 | 0.000 | 0.000 | 0.000 | 0.000 | 0.000 | 0.000 | 0.000 | 0.000 | 0.000 | 0.000 | 0.000 | 0.000 | 68.4 | 1.49 |
| 24.8 | 0.000 | 0.000 | 0.000 | 0.000 | 0.000 | 0.000 | 0.004 | 0.000 | 0.000 | 0.000 | 0.000 | 0.000 | 0.000 | 0.000 | 0.000 | 0.000 | 32.7 | 2.03 |
| 25.0 | 0.000 | 0.000 | 0.000 | 0.000 | 0.000 | 0.000 | 0.045 | 0.000 | 0.000 | 0.000 | 0.000 | 0.000 | 0.000 | 0.000 | 0.000 | 0.000 | 90 | 5.58 |
| 25.2 | 0.000 | 0.000 | 0.000 | 0.000 | 0.000 | 0.000 | 0.098 | 0.000 | 0.000 | 0.000 | 0.000 | 0.000 | 0.000 | 0.000 | 0.000 | 0.000 | 180 | 11.2 |
| 25.4 | 0.000 | 0.000 | 0.000 | 0.000 | 0.000 | 0.000 | 0.138 | 0.000 | 0.000 | 0.000 | 0.000 | 0.000 | 0.000 | 0.000 | 0.000 | 0.000 | 315 | 19.5 |
| 25.6 | 0.000 | 0.000 | 0.000 | 0.000 | 0.000 | 0.000 | 0.348 | 0.000 | 0.000 | 0.000 | 0.000 | 0.000 | 0.000 | 0.000 | 0.000 | 0.000 | 438 | 27.2 |
| 25.8 | 0.000 | 0.000 | 0.000 | 0.000 | 0.000 | 0.000 | 0.311 | 0.000 | 0.000 | 0.000 | 0.000 | 0.000 | 0.000 | 0.000 | 0.000 | 0.000 | 402 | 24.9 |
| 26.0 | 0.000 | 0.000 | 0.000 | 0.000 | 0.000 | 0.000 | 0.081 | 0.000 | 0.000 | 0.000 | 0.000 | 0.000 | 0.000 | 0.000 | 0.000 | 0.000 | 222 | 13.8 |
| 26.2 | 0.000 | 0.000 | 0.000 | 0.000 | 0.000 | 0.000 | 0.005 | 0.000 | 0.000 | 0.000 | 0.000 | 0.000 | 0.000 | 0.000 | 0.000 | 0.000 | 71.8 | 4.46 |
| 28.0 | 0.000 | 0.000 | 0.000 | 0.000 | 0.004 | 0.000 | 0.000 | 0.000 | 0.000 | 0.000 | 0.000 | 0.000 | 0.000 | 0.000 | 0.000 | 0.000 | 39.3 | 1.56 |
| 28.2 | 0.000 | 0.000 | 0.000 | 0.000 | 0.046 | 0.000 | 0.000 | 0.000 | 0.000 | 0.000 | 0.000 | 0.000 | 0.000 | 0.000 | 0.000 | 0.000 | 114 | 4.54 |
| 28.4 | 0.000 | 0.000 | 0.000 | 0.000 | 0.117 | 0.000 | 0.000 | 0.000 | 0.000 | 0.000 | 0.000 | 0.000 | 0.000 | 0.000 | 0.000 | 0.000 | 231 | 9.17 |
| 28.6 | 0.000 | 0.000 | 0.000 | 0.000 | 0.188 | 0.000 | 0.000 | 0.000 | 0.000 | 0.000 | 0.000 | 0.000 | 0.000 | 0.000 | 0.000 | 0.000 | 359 | 14.3 |
| 28.8 | 0.000 | 0.000 | 0.000 | 0.000 | 0.302 | 0.000 | 0.000 | 0.000 | 0.000 | 0.000 | 0.000 | 0.000 | 0.000 | 0.000 | 0.000 | 0.000 | 414 | 16.4 |
| 29.0 | 0.000 | 0.000 | 0.000 | 0.000 | 0.188 | 0.000 | 0.000 | 0.000 | 0.000 | 0.000 | 0.000 | 0.000 | 0.000 | 0.000 | 0.000 | 0.000 | 313 | 12.5 |
| 29.2 | 0.000 | 0.000 | 0.000 | 0.000 | 0.028 | 0.000 | 0.000 | 0.000 | 0.000 | 0.000 | 0.000 | 0.000 | 0.000 | 0.000 | 0.000 | 0.000 | 143 | 5.69 |
| 29.4 | 0.000 | 0.000 | 0.000 | 0.000 | 0.001 | 0.000 | 0.000 | 0.000 | 0.000 | 0.000 | 0.000 | 0.000 | 0.000 | 0.000 | 0.000 | 0.000 | 37.7 | 1.5 |

The peaks at 1.5 keV are below. A peak's place in LAK is the energy that has the same share of the electrons above it.

| Phase | Binding energy (eV) | In LAK (eV) | Height (b/eV per atom) | Made of |
| --- | --- | --- | --- | --- |
| F1-176 | 0.8 ± <0.1 | 0.8 | 1080 | Au d 70%, Cl p 25% |
| F1-176 | 1.8 ± <0.1 | 1.8 | 1340 | Au d 83% |
| F1-176 | 3.5 ± <0.1 | 3.5 | 773 | Au d 86%, Cl p 11% |
| F1-176 | 5.2 ± <0.1 | 5.2 | 357 | Au d 68%, Cl p 16% |
| F1-176 | 6.6 ± <0.1 | 6.6 | 698 | Cs p 98% |
| F1-176 | 9.4 ± 0.1 | 9.5 | 4200 | Tl d 79%, Rb p 21% |
| F1-176 | 11.5 ± 0.1 | 11.6 | 521 | K p 98% |
| F1-176 | 13.3 ± 0.3 | 13.6 | 320 | Cl s 97% |
| F1-176 | 14.9 ± 0.2 | 15.1 | 599 | Cl s 95% |
| F1-176 | 20.0 ± <0.1 | 20.0 | 301 | Cs s 98% |
| F1-176 | 21.8 ± 0.6 | 22.4 | 453 | F s 98% |
| F1-176 | 25.7 ± 0.1 | 25.8 | 445 | Rb s 100% |
| F1-176 | 28.8 ± 0.4 | 29.2 | 414 | K s 100% |

### Cs3TlCl6, a competing phase

In r²SCAN, on a 4×2×1 mesh, the highest filled level is at -0.2832 eV. The settings and the last cycles are below, and then, as a sample of VASP's projections, those of the highest filled band at the first k-point. The atoms are 48 Cl, 24 Cs, 8 Tl, in that order.

```
ENCUT = 500
ISMEAR = 0
SIGMA = 0.03
METAGGA = R2SCAN
LORBIT = 1
RWIGS = 1.1 1.45 1.45

       N       E                     dE             d eps       ncg     rms          rms(c)
DAV:   5    -0.149813627597E+04   -0.16155E-02   -0.10568E-02  8456   0.224E-01    0.219E-01
DAV:   6    -0.149813621558E+04    0.60387E-04   -0.31160E-04  4392   0.712E-02
   1 F= -.14981362E+04 E0= -.14981362E+04  d E =-.141496E-31

band   336 # energy   -0.28319708 # occ.  2.00000000
ion      s     py     pz     px    dxy    dyz    dz2    dxz  x2-y2  fy3x2   fxyz   fyz2    fz3   fxz2   fzx2    fx3    tot
    1  0.000  0.000  0.000  0.000  0.000  0.000  0.000  0.000  0.000  0.000  0.000  0.000  0.000  0.000  0.000  0.000  0.000
    2  0.000  0.000  0.000  0.000  0.000  0.000  0.000  0.000  0.000  0.000  0.000  0.000  0.000  0.000  0.000  0.000  0.000
    3  0.000  0.000  0.000  0.000  0.000  0.000  0.000  0.000  0.000  0.000  0.000  0.000  0.000  0.000  0.000  0.000  0.000
    4  0.000  0.000  0.000  0.000  0.000  0.000  0.000  0.000  0.000  0.000  0.000  0.000  0.000  0.000  0.000  0.000  0.000
    5  0.000  0.001  0.000  0.000  0.000  0.000  0.000  0.000  0.000  0.000  0.000  0.000  0.000  0.000  0.000  0.000  0.002
    6  0.000  0.001  0.000  0.000  0.000  0.000  0.000  0.000  0.000  0.000  0.000  0.000  0.000  0.000  0.000  0.000  0.002
    7  0.000  0.001  0.000  0.000  0.000  0.000  0.000  0.000  0.000  0.000  0.000  0.000  0.000  0.000  0.000  0.000  0.002
    8  0.000  0.001  0.000  0.000  0.000  0.000  0.000  0.000  0.000  0.000  0.000  0.000  0.000  0.000  0.000  0.000  0.002
    9  0.000  0.001  0.000  0.000  0.000  0.000  0.000  0.000  0.000  0.000  0.000  0.000  0.000  0.000  0.000  0.000  0.002
   10  0.000  0.001  0.000  0.000  0.000  0.000  0.000  0.000  0.000  0.000  0.000  0.000  0.000  0.000  0.000  0.000  0.002
   11  0.000  0.001  0.000  0.000  0.000  0.000  0.000  0.000  0.000  0.000  0.000  0.000  0.000  0.000  0.000  0.000  0.002
   12  0.000  0.001  0.000  0.000  0.000  0.000  0.000  0.000  0.000  0.000  0.000  0.000  0.000  0.000  0.000  0.000  0.002
   13  0.000  0.000  0.000  0.000  0.000  0.000  0.000  0.000  0.000  0.000  0.000  0.000  0.000  0.000  0.000  0.000  0.000
   14  0.000  0.000  0.000  0.000  0.000  0.000  0.000  0.000  0.000  0.000  0.000  0.000  0.000  0.000  0.000  0.000  0.000
   15  0.000  0.000  0.000  0.000  0.000  0.000  0.000  0.000  0.000  0.000  0.000  0.000  0.000  0.000  0.000  0.000  0.000
   16  0.000  0.000  0.000  0.000  0.000  0.000  0.000  0.000  0.000  0.000  0.000  0.000  0.000  0.000  0.000  0.000  0.000
   17  0.000  0.040  0.000  0.001  0.000  0.000  0.000  0.000  0.000  0.000  0.000  0.000  0.000  0.000  0.000  0.000  0.041
   18  0.000  0.040  0.000  0.001  0.000  0.000  0.000  0.000  0.000  0.000  0.000  0.000  0.000  0.000  0.000  0.000  0.041
   19  0.000  0.040  0.000  0.001  0.000  0.000  0.000  0.000  0.000  0.000  0.000  0.000  0.000  0.000  0.000  0.000  0.041
   20  0.000  0.040  0.000  0.001  0.000  0.000  0.000  0.000  0.000  0.000  0.000  0.000  0.000  0.000  0.000  0.000  0.041
   21  0.000  0.040  0.000  0.001  0.000  0.000  0.000  0.000  0.000  0.000  0.000  0.000  0.000  0.000  0.000  0.000  0.041
   22  0.000  0.040  0.000  0.001  0.000  0.000  0.000  0.000  0.000  0.000  0.000  0.000  0.000  0.000  0.000  0.000  0.041
   23  0.000  0.040  0.000  0.001  0.000  0.000  0.000  0.000  0.000  0.000  0.000  0.000  0.000  0.000  0.000  0.000  0.041
   24  0.000  0.040  0.000  0.001  0.000  0.000  0.000  0.000  0.000  0.000  0.000  0.000  0.000  0.000  0.000  0.000  0.041
   25  0.000  0.009  0.000  0.003  0.000  0.000  0.000  0.000  0.000  0.000  0.000  0.000  0.000  0.000  0.000  0.000  0.012
   26  0.000  0.009  0.000  0.003  0.000  0.000  0.000  0.000  0.000  0.000  0.000  0.000  0.000  0.000  0.000  0.000  0.012
   27  0.000  0.009  0.000  0.003  0.000  0.000  0.000  0.000  0.000  0.000  0.000  0.000  0.000  0.000  0.000  0.000  0.012
   28  0.000  0.009  0.000  0.003  0.000  0.000  0.000  0.000  0.000  0.000  0.000  0.000  0.000  0.000  0.000  0.000  0.012
   29  0.000  0.009  0.000  0.003  0.000  0.000  0.000  0.000  0.000  0.000  0.000  0.000  0.000  0.000  0.000  0.000  0.012
   30  0.000  0.009  0.000  0.003  0.000  0.000  0.000  0.000  0.000  0.000  0.000  0.000  0.000  0.000  0.000  0.000  0.012
   31  0.000  0.009  0.000  0.003  0.000  0.000  0.000  0.000  0.000  0.000  0.000  0.000  0.000  0.000  0.000  0.000  0.012
   32  0.000  0.009  0.000  0.003  0.000  0.000  0.000  0.000  0.000  0.000  0.000  0.000  0.000  0.000  0.000  0.000  0.012
   33  0.000  0.019  0.000  0.004  0.000  0.000  0.000  0.000  0.000  0.000  0.000  0.000  0.000  0.000  0.000  0.000  0.023
   34  0.000  0.019  0.000  0.004  0.000  0.000  0.000  0.000  0.000  0.000  0.000  0.000  0.000  0.000  0.000  0.000  0.023
   35  0.000  0.019  0.000  0.004  0.000  0.000  0.000  0.000  0.000  0.000  0.000  0.000  0.000  0.000  0.000  0.000  0.023
   36  0.000  0.019  0.000  0.004  0.000  0.000  0.000  0.000  0.000  0.000  0.000  0.000  0.000  0.000  0.000  0.000  0.023
   37  0.000  0.019  0.000  0.004  0.000  0.000  0.000  0.000  0.000  0.000  0.000  0.000  0.000  0.000  0.000  0.000  0.023
   38  0.000  0.019  0.000  0.004  0.000  0.000  0.000  0.000  0.000  0.000  0.000  0.000  0.000  0.000  0.000  0.000  0.023
   39  0.000  0.019  0.000  0.004  0.000  0.000  0.000  0.000  0.000  0.000  0.000  0.000  0.000  0.000  0.000  0.000  0.023
   40  0.000  0.019  0.000  0.004  0.000  0.000  0.000  0.000  0.000  0.000  0.000  0.000  0.000  0.000  0.000  0.000  0.023
   41  0.000  0.001  0.000  0.000  0.000  0.000  0.000  0.000  0.000  0.000  0.000  0.000  0.000  0.000  0.000  0.000  0.002
   42  0.000  0.001  0.000  0.000  0.000  0.000  0.000  0.000  0.000  0.000  0.000  0.000  0.000  0.000  0.000  0.000  0.002
   43  0.000  0.001  0.000  0.000  0.000  0.000  0.000  0.000  0.000  0.000  0.000  0.000  0.000  0.000  0.000  0.000  0.002
   44  0.000  0.001  0.000  0.000  0.000  0.000  0.000  0.000  0.000  0.000  0.000  0.000  0.000  0.000  0.000  0.000  0.002
   45  0.000  0.001  0.000  0.000  0.000  0.000  0.000  0.000  0.000  0.000  0.000  0.000  0.000  0.000  0.000  0.000  0.002
   46  0.000  0.001  0.000  0.000  0.000  0.000  0.000  0.000  0.000  0.000  0.000  0.000  0.000  0.000  0.000  0.000  0.002
   47  0.000  0.001  0.000  0.000  0.000  0.000  0.000  0.000  0.000  0.000  0.000  0.000  0.000  0.000  0.000  0.000  0.002
   48  0.000  0.001  0.000  0.000  0.000  0.000  0.000  0.000  0.000  0.000  0.000  0.000  0.000  0.000  0.000  0.000  0.002
   49  0.000  0.000  0.000  0.000  0.000  0.000  0.000  0.000  0.000  0.000  0.000  0.000  0.000  0.000  0.000  0.000  0.000
   50  0.000  0.000  0.000  0.000  0.000  0.000  0.000  0.000  0.000  0.000  0.000  0.000  0.000  0.000  0.000  0.000  0.000
   51  0.000  0.000  0.000  0.000  0.000  0.000  0.000  0.000  0.000  0.000  0.000  0.000  0.000  0.000  0.000  0.000  0.000
   52  0.000  0.000  0.000  0.000  0.000  0.000  0.000  0.000  0.000  0.000  0.000  0.000  0.000  0.000  0.000  0.000  0.000
   53  0.000  0.000  0.000  0.000  0.000  0.000  0.000  0.000  0.000  0.000  0.000  0.000  0.000  0.000  0.000  0.000  0.000
   54  0.000  0.000  0.000  0.000  0.000  0.000  0.000  0.000  0.000  0.000  0.000  0.000  0.000  0.000  0.000  0.000  0.000
   55  0.000  0.000  0.000  0.000  0.000  0.000  0.000  0.000  0.000  0.000  0.000  0.000  0.000  0.000  0.000  0.000  0.000
   56  0.000  0.000  0.000  0.000  0.000  0.000  0.000  0.000  0.000  0.000  0.000  0.000  0.000  0.000  0.000  0.000  0.000
   57  0.000  0.000  0.000  0.000  0.000  0.000  0.000  0.000  0.000  0.000  0.000  0.000  0.000  0.000  0.000  0.000  0.000
   58  0.000  0.000  0.000  0.000  0.000  0.000  0.000  0.000  0.000  0.000  0.000  0.000  0.000  0.000  0.000  0.000  0.000
   59  0.000  0.000  0.000  0.000  0.000  0.000  0.000  0.000  0.000  0.000  0.000  0.000  0.000  0.000  0.000  0.000  0.000
   60  0.000  0.000  0.000  0.000  0.000  0.000  0.000  0.000  0.000  0.000  0.000  0.000  0.000  0.000  0.000  0.000  0.000
   61  0.000  0.000  0.000  0.000  0.000  0.000  0.000  0.000  0.000  0.000  0.000  0.000  0.000  0.000  0.000  0.000  0.000
   62  0.000  0.000  0.000  0.000  0.000  0.000  0.000  0.000  0.000  0.000  0.000  0.000  0.000  0.000  0.000  0.000  0.000
   63  0.000  0.000  0.000  0.000  0.000  0.000  0.000  0.000  0.000  0.000  0.000  0.000  0.000  0.000  0.000  0.000  0.000
   64  0.000  0.000  0.000  0.000  0.000  0.000  0.000  0.000  0.000  0.000  0.000  0.000  0.000  0.000  0.000  0.000  0.000
   65  0.000  0.000  0.000  0.000  0.000  0.000  0.000  0.000  0.000  0.000  0.000  0.000  0.000  0.000  0.000  0.000  0.000
   66  0.000  0.000  0.000  0.000  0.000  0.000  0.000  0.000  0.000  0.000  0.000  0.000  0.000  0.000  0.000  0.000  0.000
   67  0.000  0.000  0.000  0.000  0.000  0.000  0.000  0.000  0.000  0.000  0.000  0.000  0.000  0.000  0.000  0.000  0.000
   68  0.000  0.000  0.000  0.000  0.000  0.000  0.000  0.000  0.000  0.000  0.000  0.000  0.000  0.000  0.000  0.000  0.000
   69  0.000  0.000  0.000  0.000  0.000  0.000  0.000  0.000  0.000  0.000  0.000  0.000  0.000  0.000  0.000  0.000  0.000
   70  0.000  0.000  0.000  0.000  0.000  0.000  0.000  0.000  0.000  0.000  0.000  0.000  0.000  0.000  0.000  0.000  0.000
   71  0.000  0.000  0.000  0.000  0.000  0.000  0.000  0.000  0.000  0.000  0.000  0.000  0.000  0.000  0.000  0.000  0.000
   72  0.000  0.000  0.000  0.000  0.000  0.000  0.000  0.000  0.000  0.000  0.000  0.000  0.000  0.000  0.000  0.000  0.000
   73  0.000  0.000  0.000  0.000  0.000  0.005  0.000  0.000  0.003  0.000  0.000  0.000  0.000  0.000  0.000  0.000  0.008
   74  0.000  0.000  0.000  0.000  0.000  0.005  0.000  0.000  0.003  0.000  0.000  0.000  0.000  0.000  0.000  0.000  0.008
   75  0.000  0.000  0.000  0.000  0.000  0.005  0.000  0.000  0.003  0.000  0.000  0.000  0.000  0.000  0.000  0.000  0.008
   76  0.000  0.000  0.000  0.000  0.000  0.005  0.000  0.000  0.003  0.000  0.000  0.000  0.000  0.000  0.000  0.000  0.008
   77  0.000  0.000  0.000  0.000  0.000  0.000  0.000  0.000  0.000  0.000  0.000  0.000  0.000  0.000  0.000  0.000  0.000
   78  0.000  0.000  0.000  0.000  0.000  0.000  0.000  0.000  0.000  0.000  0.000  0.000  0.000  0.000  0.000  0.000  0.000
   79  0.000  0.000  0.000  0.000  0.000  0.000  0.000  0.000  0.000  0.000  0.000  0.000  0.000  0.000  0.000  0.000  0.000
   80  0.000  0.000  0.000  0.000  0.000  0.000  0.000  0.000  0.000  0.000  0.000  0.000  0.000  0.000  0.000  0.000  0.000
tot    0.000  0.575  0.005  0.067  0.000  0.021  0.000  0.001  0.011  0.000  0.000  0.000  0.000  0.000  0.000  0.000  0.680
```

In LAK, on a 4×2×1 mesh, the highest filled level is at -0.3310 eV. The settings and the last cycles are below, and then, as a sample of VASP's projections, those of the highest filled band at the first k-point. The atoms are 48 Cl, 24 Cs, 8 Tl, in that order.

```
ENCUT = 500
ISMEAR = 0
SIGMA = 0.03
METAGGA = LAK
LORBIT = 1
RWIGS = 1.1 1.45 1.45

       N       E                     dE             d eps       ncg     rms          rms(c)
DAV:   6     0.117296241710E+04   -0.53594E-03   -0.83039E-03  7856   0.210E-01    0.405E-01
DAV:   7     0.117296240161E+04   -0.15490E-04   -0.75334E-04  5000   0.612E-02
   1 F= 0.11729624E+04 E0= 0.11729624E+04  d E =-.346069E-28

band   336 # energy   -0.33102102 # occ.  2.00000000
ion      s     py     pz     px    dxy    dyz    dz2    dxz  x2-y2  fy3x2   fxyz   fyz2    fz3   fxz2   fzx2    fx3    tot
    1  0.000  0.000  0.000  0.000  0.000  0.000  0.000  0.000  0.000  0.000  0.000  0.000  0.000  0.000  0.000  0.000  0.000
    2  0.000  0.000  0.000  0.000  0.000  0.000  0.000  0.000  0.000  0.000  0.000  0.000  0.000  0.000  0.000  0.000  0.000
    3  0.000  0.000  0.000  0.000  0.000  0.000  0.000  0.000  0.000  0.000  0.000  0.000  0.000  0.000  0.000  0.000  0.000
    4  0.000  0.000  0.000  0.000  0.000  0.000  0.000  0.000  0.000  0.000  0.000  0.000  0.000  0.000  0.000  0.000  0.000
    5  0.000  0.001  0.000  0.000  0.000  0.000  0.000  0.000  0.000  0.000  0.000  0.000  0.000  0.000  0.000  0.000  0.002
    6  0.000  0.001  0.000  0.000  0.000  0.000  0.000  0.000  0.000  0.000  0.000  0.000  0.000  0.000  0.000  0.000  0.002
    7  0.000  0.001  0.000  0.000  0.000  0.000  0.000  0.000  0.000  0.000  0.000  0.000  0.000  0.000  0.000  0.000  0.002
    8  0.000  0.001  0.000  0.000  0.000  0.000  0.000  0.000  0.000  0.000  0.000  0.000  0.000  0.000  0.000  0.000  0.002
    9  0.000  0.001  0.000  0.000  0.000  0.000  0.000  0.000  0.000  0.000  0.000  0.000  0.000  0.000  0.000  0.000  0.002
   10  0.000  0.001  0.000  0.000  0.000  0.000  0.000  0.000  0.000  0.000  0.000  0.000  0.000  0.000  0.000  0.000  0.002
   11  0.000  0.001  0.000  0.000  0.000  0.000  0.000  0.000  0.000  0.000  0.000  0.000  0.000  0.000  0.000  0.000  0.002
   12  0.000  0.001  0.000  0.000  0.000  0.000  0.000  0.000  0.000  0.000  0.000  0.000  0.000  0.000  0.000  0.000  0.002
   13  0.000  0.000  0.000  0.000  0.000  0.000  0.000  0.000  0.000  0.000  0.000  0.000  0.000  0.000  0.000  0.000  0.000
   14  0.000  0.000  0.000  0.000  0.000  0.000  0.000  0.000  0.000  0.000  0.000  0.000  0.000  0.000  0.000  0.000  0.000
   15  0.000  0.000  0.000  0.000  0.000  0.000  0.000  0.000  0.000  0.000  0.000  0.000  0.000  0.000  0.000  0.000  0.000
   16  0.000  0.000  0.000  0.000  0.000  0.000  0.000  0.000  0.000  0.000  0.000  0.000  0.000  0.000  0.000  0.000  0.000
   17  0.000  0.040  0.000  0.001  0.000  0.000  0.000  0.000  0.000  0.000  0.000  0.000  0.000  0.000  0.000  0.000  0.041
   18  0.000  0.040  0.000  0.001  0.000  0.000  0.000  0.000  0.000  0.000  0.000  0.000  0.000  0.000  0.000  0.000  0.041
   19  0.000  0.040  0.000  0.001  0.000  0.000  0.000  0.000  0.000  0.000  0.000  0.000  0.000  0.000  0.000  0.000  0.041
   20  0.000  0.040  0.000  0.001  0.000  0.000  0.000  0.000  0.000  0.000  0.000  0.000  0.000  0.000  0.000  0.000  0.041
   21  0.000  0.040  0.000  0.001  0.000  0.000  0.000  0.000  0.000  0.000  0.000  0.000  0.000  0.000  0.000  0.000  0.041
   22  0.000  0.040  0.000  0.001  0.000  0.000  0.000  0.000  0.000  0.000  0.000  0.000  0.000  0.000  0.000  0.000  0.041
   23  0.000  0.040  0.000  0.001  0.000  0.000  0.000  0.000  0.000  0.000  0.000  0.000  0.000  0.000  0.000  0.000  0.041
   24  0.000  0.040  0.000  0.001  0.000  0.000  0.000  0.000  0.000  0.000  0.000  0.000  0.000  0.000  0.000  0.000  0.041
   25  0.000  0.009  0.000  0.003  0.000  0.000  0.000  0.000  0.000  0.000  0.000  0.000  0.000  0.000  0.000  0.000  0.012
   26  0.000  0.009  0.000  0.003  0.000  0.000  0.000  0.000  0.000  0.000  0.000  0.000  0.000  0.000  0.000  0.000  0.012
   27  0.000  0.009  0.000  0.003  0.000  0.000  0.000  0.000  0.000  0.000  0.000  0.000  0.000  0.000  0.000  0.000  0.012
   28  0.000  0.009  0.000  0.003  0.000  0.000  0.000  0.000  0.000  0.000  0.000  0.000  0.000  0.000  0.000  0.000  0.012
   29  0.000  0.009  0.000  0.003  0.000  0.000  0.000  0.000  0.000  0.000  0.000  0.000  0.000  0.000  0.000  0.000  0.012
   30  0.000  0.009  0.000  0.003  0.000  0.000  0.000  0.000  0.000  0.000  0.000  0.000  0.000  0.000  0.000  0.000  0.012
   31  0.000  0.009  0.000  0.003  0.000  0.000  0.000  0.000  0.000  0.000  0.000  0.000  0.000  0.000  0.000  0.000  0.012
   32  0.000  0.009  0.000  0.003  0.000  0.000  0.000  0.000  0.000  0.000  0.000  0.000  0.000  0.000  0.000  0.000  0.012
   33  0.000  0.020  0.000  0.003  0.000  0.000  0.000  0.000  0.000  0.000  0.000  0.000  0.000  0.000  0.000  0.000  0.023
   34  0.000  0.020  0.000  0.003  0.000  0.000  0.000  0.000  0.000  0.000  0.000  0.000  0.000  0.000  0.000  0.000  0.023
   35  0.000  0.020  0.000  0.003  0.000  0.000  0.000  0.000  0.000  0.000  0.000  0.000  0.000  0.000  0.000  0.000  0.023
   36  0.000  0.020  0.000  0.003  0.000  0.000  0.000  0.000  0.000  0.000  0.000  0.000  0.000  0.000  0.000  0.000  0.023
   37  0.000  0.020  0.000  0.003  0.000  0.000  0.000  0.000  0.000  0.000  0.000  0.000  0.000  0.000  0.000  0.000  0.023
   38  0.000  0.020  0.000  0.003  0.000  0.000  0.000  0.000  0.000  0.000  0.000  0.000  0.000  0.000  0.000  0.000  0.023
   39  0.000  0.020  0.000  0.003  0.000  0.000  0.000  0.000  0.000  0.000  0.000  0.000  0.000  0.000  0.000  0.000  0.023
   40  0.000  0.020  0.000  0.003  0.000  0.000  0.000  0.000  0.000  0.000  0.000  0.000  0.000  0.000  0.000  0.000  0.023
   41  0.000  0.001  0.000  0.000  0.000  0.000  0.000  0.000  0.000  0.000  0.000  0.000  0.000  0.000  0.000  0.000  0.002
   42  0.000  0.001  0.000  0.000  0.000  0.000  0.000  0.000  0.000  0.000  0.000  0.000  0.000  0.000  0.000  0.000  0.002
   43  0.000  0.001  0.000  0.000  0.000  0.000  0.000  0.000  0.000  0.000  0.000  0.000  0.000  0.000  0.000  0.000  0.002
   44  0.000  0.001  0.000  0.000  0.000  0.000  0.000  0.000  0.000  0.000  0.000  0.000  0.000  0.000  0.000  0.000  0.002
   45  0.000  0.001  0.000  0.000  0.000  0.000  0.000  0.000  0.000  0.000  0.000  0.000  0.000  0.000  0.000  0.000  0.002
   46  0.000  0.001  0.000  0.000  0.000  0.000  0.000  0.000  0.000  0.000  0.000  0.000  0.000  0.000  0.000  0.000  0.002
   47  0.000  0.001  0.000  0.000  0.000  0.000  0.000  0.000  0.000  0.000  0.000  0.000  0.000  0.000  0.000  0.000  0.002
   48  0.000  0.001  0.000  0.000  0.000  0.000  0.000  0.000  0.000  0.000  0.000  0.000  0.000  0.000  0.000  0.000  0.002
   49  0.000  0.000  0.000  0.000  0.000  0.000  0.000  0.000  0.000  0.000  0.000  0.000  0.000  0.000  0.000  0.000  0.000
   50  0.000  0.000  0.000  0.000  0.000  0.000  0.000  0.000  0.000  0.000  0.000  0.000  0.000  0.000  0.000  0.000  0.000
   51  0.000  0.000  0.000  0.000  0.000  0.000  0.000  0.000  0.000  0.000  0.000  0.000  0.000  0.000  0.000  0.000  0.000
   52  0.000  0.000  0.000  0.000  0.000  0.000  0.000  0.000  0.000  0.000  0.000  0.000  0.000  0.000  0.000  0.000  0.000
   53  0.000  0.000  0.000  0.000  0.000  0.000  0.000  0.000  0.000  0.000  0.000  0.000  0.000  0.000  0.000  0.000  0.000
   54  0.000  0.000  0.000  0.000  0.000  0.000  0.000  0.000  0.000  0.000  0.000  0.000  0.000  0.000  0.000  0.000  0.000
   55  0.000  0.000  0.000  0.000  0.000  0.000  0.000  0.000  0.000  0.000  0.000  0.000  0.000  0.000  0.000  0.000  0.000
   56  0.000  0.000  0.000  0.000  0.000  0.000  0.000  0.000  0.000  0.000  0.000  0.000  0.000  0.000  0.000  0.000  0.000
   57  0.000  0.000  0.000  0.000  0.000  0.000  0.000  0.000  0.000  0.000  0.000  0.000  0.000  0.000  0.000  0.000  0.000
   58  0.000  0.000  0.000  0.000  0.000  0.000  0.000  0.000  0.000  0.000  0.000  0.000  0.000  0.000  0.000  0.000  0.000
   59  0.000  0.000  0.000  0.000  0.000  0.000  0.000  0.000  0.000  0.000  0.000  0.000  0.000  0.000  0.000  0.000  0.000
   60  0.000  0.000  0.000  0.000  0.000  0.000  0.000  0.000  0.000  0.000  0.000  0.000  0.000  0.000  0.000  0.000  0.000
   61  0.000  0.000  0.000  0.000  0.000  0.000  0.000  0.000  0.000  0.000  0.000  0.000  0.000  0.000  0.000  0.000  0.000
   62  0.000  0.000  0.000  0.000  0.000  0.000  0.000  0.000  0.000  0.000  0.000  0.000  0.000  0.000  0.000  0.000  0.000
   63  0.000  0.000  0.000  0.000  0.000  0.000  0.000  0.000  0.000  0.000  0.000  0.000  0.000  0.000  0.000  0.000  0.000
   64  0.000  0.000  0.000  0.000  0.000  0.000  0.000  0.000  0.000  0.000  0.000  0.000  0.000  0.000  0.000  0.000  0.000
   65  0.000  0.000  0.000  0.000  0.000  0.000  0.000  0.000  0.000  0.000  0.000  0.000  0.000  0.000  0.000  0.000  0.000
   66  0.000  0.000  0.000  0.000  0.000  0.000  0.000  0.000  0.000  0.000  0.000  0.000  0.000  0.000  0.000  0.000  0.000
   67  0.000  0.000  0.000  0.000  0.000  0.000  0.000  0.000  0.000  0.000  0.000  0.000  0.000  0.000  0.000  0.000  0.000
   68  0.000  0.000  0.000  0.000  0.000  0.000  0.000  0.000  0.000  0.000  0.000  0.000  0.000  0.000  0.000  0.000  0.000
   69  0.000  0.000  0.000  0.000  0.000  0.000  0.000  0.000  0.000  0.000  0.000  0.000  0.000  0.000  0.000  0.000  0.000
   70  0.000  0.000  0.000  0.000  0.000  0.000  0.000  0.000  0.000  0.000  0.000  0.000  0.000  0.000  0.000  0.000  0.000
   71  0.000  0.000  0.000  0.000  0.000  0.000  0.000  0.000  0.000  0.000  0.000  0.000  0.000  0.000  0.000  0.000  0.000
   72  0.000  0.000  0.000  0.000  0.000  0.000  0.000  0.000  0.000  0.000  0.000  0.000  0.000  0.000  0.000  0.000  0.000
   73  0.000  0.000  0.000  0.000  0.000  0.005  0.000  0.000  0.003  0.000  0.000  0.000  0.000  0.000  0.000  0.000  0.007
   74  0.000  0.000  0.000  0.000  0.000  0.005  0.000  0.000  0.003  0.000  0.000  0.000  0.000  0.000  0.000  0.000  0.007
   75  0.000  0.000  0.000  0.000  0.000  0.005  0.000  0.000  0.003  0.000  0.000  0.000  0.000  0.000  0.000  0.000  0.007
   76  0.000  0.000  0.000  0.000  0.000  0.005  0.000  0.000  0.003  0.000  0.000  0.000  0.000  0.000  0.000  0.000  0.007
   77  0.000  0.000  0.000  0.000  0.000  0.000  0.000  0.000  0.000  0.000  0.000  0.000  0.000  0.000  0.000  0.000  0.000
   78  0.000  0.000  0.000  0.000  0.000  0.000  0.000  0.000  0.000  0.000  0.000  0.000  0.000  0.000  0.000  0.000  0.000
   79  0.000  0.000  0.000  0.000  0.000  0.000  0.000  0.000  0.000  0.000  0.000  0.000  0.000  0.000  0.000  0.000  0.000
   80  0.000  0.000  0.000  0.000  0.000  0.000  0.000  0.000  0.000  0.000  0.000  0.000  0.000  0.000  0.000  0.000  0.000
tot    0.000  0.577  0.006  0.064  0.000  0.020  0.000  0.001  0.010  0.000  0.000  0.000  0.000  0.000  0.000  0.000  0.679
```

The filled states of r²SCAN, per eV and atom, summed from VASP's projections with a Gaussian of standard deviation 0.15 eV, and the two spectra in barns per eV and atom, are below. Rows with next to no filled states are left out.

| Binding energy (eV) | Cl s | Cl p | Cs s | Cs p | Cs d | Tl s | Tl p | Tl d | Tl f | At 1.5 keV | At 6 keV |
| --- | --- | --- | --- | --- | --- | --- | --- | --- | --- | --- | --- |
| -0.4 | 0.000 | 0.002 | 0.000 | 0.000 | 0.000 | 0.000 | 0.000 | 0.000 | 0.000 | 32.6 | 0.547 |
| -0.2 | 0.000 | 0.061 | 0.000 | 0.001 | 0.000 | 0.000 | 0.000 | 0.002 | 0.000 | 141 | 2.32 |
| 0.0 | 0.000 | 0.444 | 0.000 | 0.007 | 0.000 | 0.000 | 0.000 | 0.015 | 0.000 | 386 | 6.26 |
| 0.2 | 0.000 | 1.220 | 0.000 | 0.022 | 0.001 | 0.000 | 0.001 | 0.035 | 0.002 | 710 | 11.3 |
| 0.4 | 0.000 | 1.737 | 0.000 | 0.041 | 0.003 | 0.000 | 0.003 | 0.034 | 0.004 | 932 | 14.4 |
| 0.6 | 0.000 | 1.696 | 0.001 | 0.049 | 0.004 | 0.000 | 0.003 | 0.019 | 0.006 | 940 | 14.3 |
| 0.8 | 0.000 | 1.301 | 0.002 | 0.044 | 0.004 | 0.000 | 0.002 | 0.012 | 0.004 | 791 | 12.2 |
| 1.0 | 0.000 | 0.898 | 0.003 | 0.036 | 0.002 | 0.000 | 0.001 | 0.015 | 0.001 | 591 | 9.59 |
| 1.2 | 0.000 | 0.610 | 0.004 | 0.023 | 0.001 | 0.000 | 0.001 | 0.013 | 0.000 | 389 | 6.66 |
| 1.4 | 0.000 | 0.213 | 0.002 | 0.006 | 0.000 | 0.000 | 0.000 | 0.005 | 0.000 | 219 | 3.96 |
| 1.6 | 0.000 | 0.067 | 0.000 | 0.002 | 0.000 | 0.000 | 0.005 | 0.001 | 0.000 | 159 | 3.31 |
| 1.8 | 0.003 | 0.314 | 0.000 | 0.012 | 0.000 | 0.000 | 0.038 | 0.000 | 0.001 | 228 | 5.19 |
| 2.0 | 0.007 | 0.615 | 0.001 | 0.022 | 0.001 | 0.000 | 0.075 | 0.000 | 0.002 | 298 | 6.86 |
| 2.2 | 0.004 | 0.423 | 0.001 | 0.014 | 0.001 | 0.000 | 0.052 | 0.000 | 0.001 | 247 | 5.68 |
| 2.4 | 0.001 | 0.092 | 0.000 | 0.003 | 0.000 | 0.000 | 0.011 | 0.000 | 0.000 | 123 | 2.84 |
| 2.6 | 0.000 | 0.005 | 0.000 | 0.000 | 0.000 | 0.000 | 0.001 | 0.000 | 0.000 | 36.6 | 0.842 |
| 4.2 | 0.000 | 0.001 | 0.000 | 0.000 | 0.000 | 0.001 | 0.000 | 0.000 | 0.000 | 24.1 | 1.26 |
| 4.4 | 0.004 | 0.017 | 0.000 | 0.005 | 0.000 | 0.023 | 0.000 | 0.000 | 0.000 | 81.1 | 4.26 |
| 4.6 | 0.020 | 0.092 | 0.000 | 0.024 | 0.000 | 0.127 | 0.000 | 0.000 | 0.000 | 151 | 7.91 |
| 4.8 | 0.021 | 0.099 | 0.000 | 0.025 | 0.000 | 0.137 | 0.000 | 0.000 | 0.000 | 155 | 8.14 |
| 5.0 | 0.005 | 0.022 | 0.000 | 0.005 | 0.000 | 0.030 | 0.000 | 0.000 | 0.000 | 97.1 | 5.07 |
| 5.2 | 0.000 | 0.001 | 0.000 | 0.001 | 0.000 | 0.001 | 0.000 | 0.000 | 0.000 | 114 | 5.67 |
| 5.4 | 0.000 | 0.000 | 0.000 | 0.048 | 0.000 | 0.000 | 0.000 | 0.000 | 0.000 | 452 | 22 |
| 5.6 | 0.002 | 0.006 | 0.000 | 0.674 | 0.000 | 0.001 | 0.000 | 0.000 | 0.000 | 1330 | 64.5 |
| 5.8 | 0.008 | 0.026 | 0.000 | 2.333 | 0.000 | 0.005 | 0.000 | 0.002 | 0.000 | 2320 | 113 |
| 6.0 | 0.010 | 0.040 | 0.000 | 2.466 | 0.000 | 0.009 | 0.000 | 0.003 | 0.000 | 2430 | 118 |
| 6.2 | 0.004 | 0.021 | 0.000 | 0.951 | 0.000 | 0.005 | 0.000 | 0.001 | 0.000 | 1540 | 74.4 |
| 6.4 | 0.001 | 0.003 | 0.000 | 0.119 | 0.000 | 0.001 | 0.000 | 0.000 | 0.000 | 590 | 28.6 |
| 6.6 | 0.000 | 0.000 | 0.000 | 0.004 | 0.000 | 0.000 | 0.000 | 0.000 | 0.000 | 136 | 6.6 |
| 9.2 | 0.001 | 0.000 | 0.000 | 0.000 | 0.000 | 0.000 | 0.000 | 0.018 | 0.000 | 793 | 30.7 |
| 9.4 | 0.022 | 0.006 | 0.000 | 0.000 | 0.000 | 0.000 | 0.000 | 0.405 | 0.000 | 2540 | 98.2 |
| 9.6 | 0.069 | 0.022 | 0.000 | 0.001 | 0.000 | 0.000 | 0.000 | 1.859 | 0.000 | 4530 | 175 |
| 9.8 | 0.037 | 0.014 | 0.000 | 0.000 | 0.000 | 0.000 | 0.000 | 1.852 | 0.000 | 4500 | 174 |
| 10.0 | 0.004 | 0.002 | 0.000 | 0.000 | 0.000 | 0.000 | 0.000 | 0.387 | 0.000 | 2490 | 96.3 |
| 10.2 | 0.000 | 0.000 | 0.000 | 0.000 | 0.000 | 0.000 | 0.000 | 0.016 | 0.000 | 764 | 29.6 |
| 12.8 | 0.011 | 0.000 | 0.000 | 0.000 | 0.000 | 0.000 | 0.000 | 0.000 | 0.000 | 227 | 8.24 |
| 13.0 | 0.253 | 0.000 | 0.000 | 0.000 | 0.000 | 0.000 | 0.002 | 0.003 | 0.000 | 778 | 28.3 |
| 13.2 | 1.247 | 0.000 | 0.001 | 0.001 | 0.000 | 0.000 | 0.009 | 0.034 | 0.001 | 1550 | 56.4 |
| 13.4 | 1.606 | 0.001 | 0.001 | 0.001 | 0.000 | 0.003 | 0.008 | 0.075 | 0.001 | 1830 | 67 |
| 13.6 | 0.794 | 0.001 | 0.001 | 0.001 | 0.000 | 0.013 | 0.002 | 0.035 | 0.000 | 1370 | 50 |
| 13.8 | 0.324 | 0.001 | 0.001 | 0.001 | 0.000 | 0.012 | 0.000 | 0.005 | 0.000 | 685 | 25.2 |
| 14.0 | 0.048 | 0.000 | 0.000 | 0.000 | 0.000 | 0.002 | 0.000 | 0.000 | 0.000 | 239 | 8.83 |
| 14.2 | 0.001 | 0.000 | 0.000 | 0.000 | 0.000 | 0.000 | 0.000 | 0.000 | 0.000 | 55.4 | 2.05 |
| 18.8 | 0.000 | 0.000 | 0.001 | 0.000 | 0.000 | 0.000 | 0.000 | 0.000 | 0.000 | 85.6 | 5.94 |
| 19.0 | 0.000 | 0.000 | 0.066 | 0.000 | 0.000 | 0.000 | 0.000 | 0.000 | 0.000 | 364 | 25.3 |
| 19.2 | 0.000 | 0.000 | 0.651 | 0.000 | 0.000 | 0.000 | 0.000 | 0.000 | 0.000 | 860 | 59.7 |
| 19.4 | 0.000 | 0.000 | 1.336 | 0.000 | 0.000 | 0.000 | 0.000 | 0.000 | 0.000 | 1120 | 77.8 |
| 19.6 | 0.000 | 0.000 | 0.553 | 0.000 | 0.000 | 0.000 | 0.000 | 0.000 | 0.000 | 808 | 56.1 |
| 19.8 | 0.000 | 0.000 | 0.043 | 0.000 | 0.000 | 0.000 | 0.000 | 0.000 | 0.000 | 321 | 22.3 |
| 20.0 | 0.000 | 0.000 | 0.001 | 0.000 | 0.000 | 0.000 | 0.000 | 0.000 | 0.000 | 69.8 | 4.85 |

The peaks at 1.5 keV are below. A peak's place in LAK is the energy that has the same share of the electrons above it.

| Phase | Binding energy (eV) | In LAK (eV) | Height (b/eV per atom) | Made of |
| --- | --- | --- | --- | --- |
| Cs3TlCl6 | 0.5 ± <0.1 | 0.5 | 962 | Cl p 85% |
| Cs3TlCl6 | 5.9 ± 0.1 | 5.8 | 2530 | Cs p 99% |
| Cs3TlCl6 | 9.7 ± 0.1 | 9.8 | 4860 | Tl d 99% |
| Cs3TlCl6 | 13.4 ± 0.2 | 13.6 | 1830 | Cl s 91% |
| Cs3TlCl6 | 19.4 ± 0.1 | 19.3 | 1120 | Cs s 100% |

### KRb2TlF6, a competing phase

In r²SCAN, on a 4×4×3 mesh, the highest filled level is at -1.8891 eV. The settings and the last cycles are below, and then, as a sample of VASP's projections, those of the highest filled band at the first k-point. The atoms are 12 F, 2 K, 4 Rb, 2 Tl, in that order.

```
ENCUT = 500
ISMEAR = 0
SIGMA = 0.03
METAGGA = R2SCAN
LORBIT = 1
RWIGS = 0.85 1.45 1.45 1.45

       N       E                     dE             d eps       ncg     rms          rms(c)
DAV:   7    -0.278301191026E+03    0.23028E-03   -0.16340E-03  7304   0.221E-01    0.321E-01
DAV:   8    -0.278301203841E+03   -0.12815E-04   -0.14713E-04  4960   0.560E-02
   1 F= -.27830120E+03 E0= -.27830120E+03  d E =-.496723E-15

band    84 # energy   -2.04779041 # occ.  2.00000000
ion      s     py     pz     px    dxy    dyz    dz2    dxz  x2-y2  fy3x2   fxyz   fyz2    fz3   fxz2   fzx2    fx3    tot
    1  0.000  0.002  0.001  0.002  0.000  0.000  0.000  0.000  0.000  0.000  0.000  0.000  0.000  0.000  0.000  0.000  0.004
    2  0.000  0.002  0.001  0.002  0.000  0.000  0.000  0.000  0.000  0.000  0.000  0.000  0.000  0.000  0.000  0.000  0.004
    3  0.000  0.002  0.001  0.002  0.000  0.000  0.000  0.000  0.000  0.000  0.000  0.000  0.000  0.000  0.000  0.000  0.004
    4  0.000  0.002  0.001  0.002  0.000  0.000  0.000  0.000  0.000  0.000  0.000  0.000  0.000  0.000  0.000  0.000  0.004
    5  0.000  0.070  0.007  0.028  0.000  0.000  0.000  0.000  0.000  0.000  0.000  0.000  0.000  0.000  0.000  0.000  0.104
    6  0.000  0.070  0.007  0.028  0.000  0.000  0.000  0.000  0.000  0.000  0.000  0.000  0.000  0.000  0.000  0.000  0.104
    7  0.000  0.070  0.007  0.028  0.000  0.000  0.000  0.000  0.000  0.000  0.000  0.000  0.000  0.000  0.000  0.000  0.104
    8  0.000  0.070  0.007  0.028  0.000  0.000  0.000  0.000  0.000  0.000  0.000  0.000  0.000  0.000  0.000  0.000  0.104
    9  0.000  0.003  0.058  0.005  0.000  0.000  0.000  0.000  0.000  0.000  0.000  0.000  0.000  0.000  0.000  0.000  0.066
   10  0.000  0.003  0.058  0.005  0.000  0.000  0.000  0.000  0.000  0.000  0.000  0.000  0.000  0.000  0.000  0.000  0.066
   11  0.000  0.003  0.058  0.005  0.000  0.000  0.000  0.000  0.000  0.000  0.000  0.000  0.000  0.000  0.000  0.000  0.066
   12  0.000  0.003  0.058  0.005  0.000  0.000  0.000  0.000  0.000  0.000  0.000  0.000  0.000  0.000  0.000  0.000  0.066
   13  0.000  0.000  0.000  0.000  0.002  0.000  0.002  0.001  0.000  0.000  0.000  0.000  0.000  0.000  0.000  0.000  0.005
   14  0.000  0.000  0.000  0.000  0.002  0.000  0.002  0.001  0.000  0.000  0.000  0.000  0.000  0.000  0.000  0.000  0.005
   15  0.000  0.000  0.000  0.001  0.000  0.000  0.000  0.000  0.000  0.000  0.000  0.000  0.000  0.000  0.000  0.000  0.001
   16  0.000  0.000  0.000  0.001  0.000  0.000  0.000  0.000  0.000  0.000  0.000  0.000  0.000  0.000  0.000  0.000  0.001
   17  0.000  0.000  0.000  0.001  0.000  0.000  0.000  0.000  0.000  0.000  0.000  0.000  0.000  0.000  0.000  0.000  0.001
   18  0.000  0.000  0.000  0.001  0.000  0.000  0.000  0.000  0.000  0.000  0.000  0.000  0.000  0.000  0.000  0.000  0.001
   19  0.000  0.000  0.000  0.000  0.019  0.004  0.027  0.006  0.004  0.000  0.000  0.000  0.000  0.000  0.000  0.000  0.060
   20  0.000  0.000  0.000  0.000  0.019  0.004  0.027  0.006  0.004  0.000  0.000  0.000  0.000  0.000  0.000  0.000  0.060
tot    0.001  0.297  0.262  0.139  0.042  0.008  0.058  0.014  0.009  0.000  0.000  0.000  0.000  0.000  0.000  0.000  0.831
```

In LAK, on a 4×4×3 mesh, the highest filled level is at -1.9494 eV. The settings and the last cycles are below, and then, as a sample of VASP's projections, those of the highest filled band at the first k-point. The atoms are 12 F, 2 K, 4 Rb, 2 Tl, in that order.

```
ENCUT = 500
ISMEAR = 0
SIGMA = 0.03
METAGGA = LAK
LORBIT = 1
RWIGS = 0.85 1.45 1.45 1.45

       N       E                     dE             d eps       ncg     rms          rms(c)
DAV:  32     0.110089875815E+03    0.19436E-04   -0.38691E-04  4440   0.450E-02    0.116E-01
DAV:  33     0.110089878894E+03    0.30797E-05   -0.25923E-05  3112   0.336E-02
   1 F= 0.11008988E+03 E0= 0.11008988E+03  d E =-.348817E-44

band    84 # energy   -2.10809708 # occ.  2.00000000
ion      s     py     pz     px    dxy    dyz    dz2    dxz  x2-y2  fy3x2   fxyz   fyz2    fz3   fxz2   fzx2    fx3    tot
    1  0.000  0.001  0.001  0.001  0.000  0.000  0.000  0.000  0.000  0.000  0.000  0.000  0.000  0.000  0.000  0.000  0.003
    2  0.000  0.001  0.001  0.001  0.000  0.000  0.000  0.000  0.000  0.000  0.000  0.000  0.000  0.000  0.000  0.000  0.003
    3  0.000  0.001  0.001  0.001  0.000  0.000  0.000  0.000  0.000  0.000  0.000  0.000  0.000  0.000  0.000  0.000  0.003
    4  0.000  0.001  0.001  0.001  0.000  0.000  0.000  0.000  0.000  0.000  0.000  0.000  0.000  0.000  0.000  0.000  0.003
    5  0.000  0.068  0.006  0.027  0.000  0.000  0.000  0.000  0.000  0.000  0.000  0.000  0.000  0.000  0.000  0.000  0.102
    6  0.000  0.068  0.006  0.027  0.000  0.000  0.000  0.000  0.000  0.000  0.000  0.000  0.000  0.000  0.000  0.000  0.102
    7  0.000  0.068  0.006  0.027  0.000  0.000  0.000  0.000  0.000  0.000  0.000  0.000  0.000  0.000  0.000  0.000  0.102
    8  0.000  0.068  0.006  0.027  0.000  0.000  0.000  0.000  0.000  0.000  0.000  0.000  0.000  0.000  0.000  0.000  0.102
    9  0.000  0.003  0.061  0.005  0.000  0.000  0.000  0.000  0.000  0.000  0.000  0.000  0.000  0.000  0.000  0.000  0.069
   10  0.000  0.003  0.061  0.005  0.000  0.000  0.000  0.000  0.000  0.000  0.000  0.000  0.000  0.000  0.000  0.000  0.069
   11  0.000  0.003  0.061  0.005  0.000  0.000  0.000  0.000  0.000  0.000  0.000  0.000  0.000  0.000  0.000  0.000  0.069
   12  0.000  0.003  0.061  0.005  0.000  0.000  0.000  0.000  0.000  0.000  0.000  0.000  0.000  0.000  0.000  0.000  0.069
   13  0.000  0.000  0.000  0.000  0.002  0.000  0.002  0.001  0.000  0.000  0.000  0.000  0.000  0.000  0.000  0.000  0.005
   14  0.000  0.000  0.000  0.000  0.002  0.000  0.002  0.001  0.000  0.000  0.000  0.000  0.000  0.000  0.000  0.000  0.005
   15  0.000  0.000  0.000  0.001  0.000  0.000  0.000  0.000  0.000  0.000  0.000  0.000  0.000  0.000  0.000  0.000  0.001
   16  0.000  0.000  0.000  0.001  0.000  0.000  0.000  0.000  0.000  0.000  0.000  0.000  0.000  0.000  0.000  0.000  0.001
   17  0.000  0.000  0.000  0.001  0.000  0.000  0.000  0.000  0.000  0.000  0.000  0.000  0.000  0.000  0.000  0.000  0.001
   18  0.000  0.000  0.000  0.001  0.000  0.000  0.000  0.000  0.000  0.000  0.000  0.000  0.000  0.000  0.000  0.000  0.001
   19  0.000  0.000  0.000  0.000  0.017  0.004  0.027  0.006  0.004  0.000  0.000  0.000  0.000  0.000  0.000  0.000  0.058
   20  0.000  0.000  0.000  0.000  0.017  0.004  0.027  0.006  0.004  0.000  0.000  0.000  0.000  0.000  0.000  0.000  0.058
tot    0.001  0.291  0.274  0.136  0.038  0.008  0.059  0.015  0.008  0.000  0.000  0.000  0.000  0.000  0.000  0.000  0.829
```

The filled states of r²SCAN, per eV and atom, summed from VASP's projections with a Gaussian of standard deviation 0.15 eV, and the two spectra in barns per eV and atom, are below. Rows with next to no filled states are left out.

| Binding energy (eV) | F s | F p | K s | K p | K d | Rb s | Rb p | Rb d | Tl s | Tl p | Tl d | Tl f | At 1.5 keV | At 6 keV |
| --- | --- | --- | --- | --- | --- | --- | --- | --- | --- | --- | --- | --- | --- | --- |
| -0.4 | 0.000 | 0.005 | 0.000 | 0.000 | 0.000 | 0.000 | 0.000 | 0.000 | 0.000 | 0.000 | 0.001 | 0.000 | 51.9 | 1.64 |
| -0.2 | 0.000 | 0.122 | 0.000 | 0.002 | 0.000 | 0.000 | 0.000 | 0.000 | 0.000 | 0.000 | 0.020 | 0.000 | 169 | 5.33 |
| 0.0 | 0.000 | 0.585 | 0.001 | 0.008 | 0.003 | 0.000 | 0.002 | 0.000 | 0.000 | 0.000 | 0.098 | 0.000 | 313 | 9.65 |
| 0.2 | 0.000 | 0.625 | 0.001 | 0.006 | 0.003 | 0.000 | 0.003 | 0.001 | 0.000 | 0.000 | 0.096 | 0.000 | 358 | 10.1 |
| 0.4 | 0.000 | 0.766 | 0.001 | 0.003 | 0.001 | 0.000 | 0.008 | 0.001 | 0.000 | 0.000 | 0.021 | 0.001 | 349 | 7.45 |
| 0.6 | 0.000 | 2.000 | 0.001 | 0.005 | 0.002 | 0.000 | 0.026 | 0.005 | 0.000 | 0.000 | 0.009 | 0.007 | 421 | 6.6 |
| 0.8 | 0.000 | 2.865 | 0.001 | 0.008 | 0.004 | 0.001 | 0.045 | 0.008 | 0.000 | 0.001 | 0.029 | 0.017 | 505 | 7.76 |
| 1.0 | 0.000 | 2.175 | 0.001 | 0.007 | 0.004 | 0.004 | 0.033 | 0.007 | 0.000 | 0.001 | 0.039 | 0.013 | 449 | 7.49 |
| 1.2 | 0.000 | 0.846 | 0.001 | 0.003 | 0.002 | 0.004 | 0.009 | 0.002 | 0.000 | 0.001 | 0.023 | 0.004 | 272 | 4.95 |
| 1.4 | 0.000 | 0.147 | 0.000 | 0.001 | 0.001 | 0.001 | 0.001 | 0.000 | 0.000 | 0.000 | 0.005 | 0.001 | 122 | 2.5 |
| 1.6 | 0.000 | 0.073 | 0.000 | 0.001 | 0.000 | 0.000 | 0.001 | 0.000 | 0.000 | 0.006 | 0.000 | 0.000 | 84.2 | 2.18 |
| 1.8 | 0.003 | 0.525 | 0.001 | 0.007 | 0.002 | 0.000 | 0.005 | 0.001 | 0.000 | 0.050 | 0.000 | 0.003 | 131 | 3.71 |
| 2.0 | 0.005 | 0.945 | 0.002 | 0.010 | 0.004 | 0.000 | 0.009 | 0.002 | 0.000 | 0.091 | 0.000 | 0.006 | 160 | 4.59 |
| 2.2 | 0.002 | 0.412 | 0.001 | 0.003 | 0.002 | 0.000 | 0.003 | 0.001 | 0.000 | 0.040 | 0.000 | 0.003 | 114 | 3.29 |
| 2.4 | 0.000 | 0.043 | 0.000 | 0.000 | 0.000 | 0.000 | 0.000 | 0.000 | 0.000 | 0.004 | 0.000 | 0.000 | 46.3 | 1.34 |
| 2.6 | 0.000 | 0.001 | 0.000 | 0.000 | 0.000 | 0.000 | 0.000 | 0.000 | 0.000 | 0.000 | 0.000 | 0.000 | 10.6 | 0.309 |
| 3.6 | 0.000 | 0.001 | 0.000 | 0.000 | 0.000 | 0.000 | 0.000 | 0.000 | 0.001 | 0.000 | 0.000 | 0.000 | 14.5 | 0.815 |
| 3.8 | 0.001 | 0.028 | 0.000 | 0.001 | 0.000 | 0.000 | 0.000 | 0.000 | 0.018 | 0.000 | 0.000 | 0.000 | 50.9 | 2.86 |
| 4.0 | 0.009 | 0.172 | 0.000 | 0.004 | 0.001 | 0.000 | 0.002 | 0.000 | 0.112 | 0.000 | 0.000 | 0.000 | 97.3 | 5.47 |
| 4.2 | 0.010 | 0.192 | 0.000 | 0.004 | 0.001 | 0.000 | 0.002 | 0.000 | 0.126 | 0.000 | 0.000 | 0.000 | 101 | 5.69 |
| 4.4 | 0.002 | 0.039 | 0.000 | 0.001 | 0.000 | 0.000 | 0.000 | 0.000 | 0.025 | 0.000 | 0.000 | 0.000 | 57.3 | 3.22 |
| 4.6 | 0.000 | 0.001 | 0.000 | 0.000 | 0.000 | 0.000 | 0.000 | 0.000 | 0.001 | 0.000 | 0.000 | 0.000 | 17.7 | 0.995 |
| 6.4 | 0.000 | 0.000 | 0.000 | 0.000 | 0.000 | 0.000 | 0.001 | 0.000 | 0.000 | 0.000 | 0.000 | 0.000 | 130 | 3.88 |
| 6.6 | 0.000 | 0.001 | 0.000 | 0.000 | 0.000 | 0.000 | 0.064 | 0.000 | 0.000 | 0.000 | 0.001 | 0.000 | 627 | 18.7 |
| 6.8 | 0.002 | 0.008 | 0.000 | 0.002 | 0.000 | 0.000 | 0.925 | 0.000 | 0.000 | 0.000 | 0.019 | 0.000 | 1650 | 49.3 |
| 7.0 | 0.005 | 0.022 | 0.000 | 0.005 | 0.000 | 0.000 | 2.562 | 0.000 | 0.000 | 0.000 | 0.051 | 0.000 | 2400 | 71.5 |
| 7.2 | 0.003 | 0.012 | 0.000 | 0.003 | 0.000 | 0.000 | 1.371 | 0.000 | 0.000 | 0.000 | 0.027 | 0.000 | 1920 | 57.4 |
| 7.4 | 0.000 | 0.001 | 0.000 | 0.000 | 0.000 | 0.000 | 0.141 | 0.000 | 0.000 | 0.000 | 0.003 | 0.000 | 975 | 30.3 |
| 7.6 | 0.000 | 0.000 | 0.000 | 0.000 | 0.000 | 0.000 | 0.003 | 0.000 | 0.000 | 0.000 | 0.017 | 0.000 | 1020 | 37.5 |
| 7.8 | 0.002 | 0.013 | 0.000 | 0.005 | 0.000 | 0.000 | 0.006 | 0.000 | 0.000 | 0.000 | 0.425 | 0.000 | 2630 | 101 |
| 8.0 | 0.014 | 0.071 | 0.000 | 0.028 | 0.000 | 0.000 | 0.030 | 0.000 | 0.000 | 0.000 | 1.953 | 0.000 | 4510 | 174 |
| 8.2 | 0.016 | 0.074 | 0.000 | 0.027 | 0.000 | 0.000 | 0.028 | 0.000 | 0.000 | 0.000 | 1.690 | 0.000 | 4290 | 165 |
| 8.4 | 0.003 | 0.014 | 0.000 | 0.005 | 0.000 | 0.000 | 0.005 | 0.000 | 0.000 | 0.000 | 0.278 | 0.000 | 2230 | 85.8 |
| 8.6 | 0.000 | 0.001 | 0.000 | 0.000 | 0.000 | 0.000 | 0.000 | 0.000 | 0.000 | 0.000 | 0.009 | 0.000 | 653 | 24.7 |
| 8.8 | 0.000 | 0.000 | 0.000 | 0.005 | 0.000 | 0.000 | 0.000 | 0.000 | 0.000 | 0.000 | 0.000 | 0.000 | 201 | 5.19 |
| 9.0 | 0.000 | 0.002 | 0.000 | 0.178 | 0.000 | 0.000 | 0.000 | 0.000 | 0.000 | 0.000 | 0.002 | 0.000 | 364 | 5.14 |
| 9.2 | 0.002 | 0.016 | 0.000 | 1.088 | 0.000 | 0.000 | 0.002 | 0.000 | 0.001 | 0.000 | 0.018 | 0.000 | 675 | 9.22 |
| 9.4 | 0.002 | 0.017 | 0.000 | 1.167 | 0.000 | 0.000 | 0.003 | 0.000 | 0.001 | 0.000 | 0.022 | 0.000 | 695 | 9.55 |
| 9.6 | 0.000 | 0.003 | 0.000 | 0.220 | 0.000 | 0.000 | 0.001 | 0.000 | 0.000 | 0.000 | 0.005 | 0.000 | 388 | 5.37 |
| 9.8 | 0.000 | 0.000 | 0.000 | 0.007 | 0.000 | 0.000 | 0.000 | 0.000 | 0.000 | 0.000 | 0.000 | 0.000 | 118 | 1.64 |
| 20.2 | 0.002 | 0.000 | 0.000 | 0.000 | 0.000 | 0.000 | 0.000 | 0.000 | 0.000 | 0.000 | 0.000 | 0.000 | 164 | 3.6 |
| 20.4 | 0.105 | 0.000 | 0.000 | 0.000 | 0.000 | 0.000 | 0.000 | 0.000 | 0.000 | 0.001 | 0.001 | 0.000 | 712 | 15.6 |
| 20.6 | 1.101 | 0.001 | 0.001 | 0.001 | 0.000 | 0.003 | 0.000 | 0.000 | 0.001 | 0.007 | 0.009 | 0.003 | 1710 | 37.6 |
| 20.8 | 2.297 | 0.002 | 0.002 | 0.002 | 0.001 | 0.007 | 0.001 | 0.000 | 0.005 | 0.012 | 0.022 | 0.005 | 2320 | 50.9 |
| 21.0 | 1.176 | 0.001 | 0.001 | 0.001 | 0.000 | 0.004 | 0.000 | 0.000 | 0.010 | 0.004 | 0.010 | 0.002 | 1790 | 39.4 |
| 21.2 | 0.202 | 0.000 | 0.000 | 0.000 | 0.000 | 0.001 | 0.000 | 0.000 | 0.003 | 0.000 | 0.001 | 0.000 | 806 | 17.8 |
| 21.4 | 0.010 | 0.000 | 0.000 | 0.000 | 0.000 | 0.000 | 0.000 | 0.000 | 0.000 | 0.000 | 0.000 | 0.000 | 214 | 4.73 |
| 23.0 | 0.000 | 0.000 | 0.000 | 0.000 | 0.000 | 0.009 | 0.000 | 0.000 | 0.000 | 0.000 | 0.000 | 0.000 | 194 | 12 |
| 23.2 | 0.001 | 0.000 | 0.000 | 0.000 | 0.000 | 0.215 | 0.000 | 0.000 | 0.000 | 0.000 | 0.000 | 0.000 | 589 | 36.4 |
| 23.4 | 0.005 | 0.000 | 0.000 | 0.000 | 0.000 | 0.898 | 0.000 | 0.000 | 0.000 | 0.000 | 0.000 | 0.000 | 968 | 59.9 |
| 23.6 | 0.004 | 0.000 | 0.000 | 0.000 | 0.000 | 0.641 | 0.000 | 0.000 | 0.000 | 0.000 | 0.000 | 0.000 | 861 | 53.3 |
| 23.8 | 0.000 | 0.000 | 0.000 | 0.000 | 0.000 | 0.078 | 0.000 | 0.000 | 0.000 | 0.000 | 0.000 | 0.000 | 414 | 25.6 |
| 24.0 | 0.000 | 0.000 | 0.000 | 0.000 | 0.000 | 0.002 | 0.000 | 0.000 | 0.000 | 0.000 | 0.000 | 0.000 | 108 | 6.66 |
| 26.0 | 0.000 | 0.000 | 0.002 | 0.000 | 0.000 | 0.000 | 0.000 | 0.000 | 0.000 | 0.000 | 0.000 | 0.000 | 82.5 | 3.28 |
| 26.2 | 0.000 | 0.000 | 0.068 | 0.000 | 0.000 | 0.000 | 0.000 | 0.000 | 0.000 | 0.000 | 0.000 | 0.000 | 282 | 11.2 |
| 26.4 | 0.001 | 0.000 | 0.402 | 0.000 | 0.000 | 0.000 | 0.000 | 0.000 | 0.000 | 0.000 | 0.000 | 0.000 | 522 | 20.7 |
| 26.6 | 0.001 | 0.000 | 0.399 | 0.000 | 0.000 | 0.000 | 0.000 | 0.000 | 0.000 | 0.000 | 0.000 | 0.000 | 520 | 20.7 |
| 26.8 | 0.000 | 0.000 | 0.067 | 0.000 | 0.000 | 0.000 | 0.000 | 0.000 | 0.000 | 0.000 | 0.000 | 0.000 | 280 | 11.1 |
| 27.0 | 0.000 | 0.000 | 0.002 | 0.000 | 0.000 | 0.000 | 0.000 | 0.000 | 0.000 | 0.000 | 0.000 | 0.000 | 81.5 | 3.24 |

The peaks at 1.5 keV are below. A peak's place in LAK is the energy that has the same share of the electrons above it.

| Phase | Binding energy (eV) | In LAK (eV) | Height (b/eV per atom) | Made of |
| --- | --- | --- | --- | --- |
| KRb2TlF6 | 0.8 ± <0.1 | 0.8 | 505 | F p 65%, Tl d 18%, Rb p 15% |
| KRb2TlF6 | 2.0 ± 0.1 | 1.9 | 160 | F p 56%, Tl p 31% |
| KRb2TlF6 | 4.1 ± 0.1 | 4.0 | 107 | Tl s 67%, F p 19% |
| KRb2TlF6 | 7.0 ± <0.1 | 7.0 | 2400 | Rb p 95% |
| KRb2TlF6 | 8.1 ± <0.1 | 8.1 | 4740 | Tl d 98% |
| KRb2TlF6 | 9.3 ± <0.1 | 9.3 | 739 | K p 92% |
| KRb2TlF6 | 20.8 ± 0.6 | 21.4 | 2320 | F s 97% |
| KRb2TlF6 | 23.5 ± <0.1 | 23.5 | 986 | Rb s 99% |
| KRb2TlF6 | 26.5 ± 0.3 | 26.8 | 563 | K s 100% |

### KCl, a competing phase

In r²SCAN, on a 8×8×8 mesh, the highest filled level is at -0.5669 eV. The settings and the last cycles are below, and then, as a sample of VASP's projections, those of the highest filled band at the first k-point. The atoms are 1 Cl, 1 K, in that order.

```
ENCUT = 500
ISMEAR = 0
SIGMA = 0.03
METAGGA = R2SCAN
LORBIT = 1
RWIGS = 1.1 1.45

       N       E                     dE             d eps       ncg     rms          rms(c)
DAV:   5    -0.189624200337E+02   -0.90028E-05   -0.27821E-05  1200   0.572E-02    0.297E-02
DAV:   6    -0.189624198466E+02    0.18707E-06   -0.18676E-06  1016   0.181E-02
   1 F= -.18962420E+02 E0= -.18962420E+02  d E =-.372604E-16

band     8 # energy   -0.56694824 # occ.  2.00000000
ion      s     py     pz     px    dxy    dyz    dz2    dxz  x2-y2    tot
    1  0.000  0.207  0.207  0.207  0.000  0.000  0.000  0.000  0.000  0.622
    2  0.000  0.003  0.003  0.003  0.000  0.000  0.000  0.000  0.000  0.008
tot    0.000  0.210  0.210  0.210  0.000  0.000  0.000  0.000  0.000  0.630
```

In LAK, on a 8×8×8 mesh, the highest filled level is at -0.6613 eV. The settings and the last cycles are below, and then, as a sample of VASP's projections, those of the highest filled band at the first k-point. The atoms are 1 Cl, 1 K, in that order.

```
ENCUT = 500
ISMEAR = 0
SIGMA = 0.03
METAGGA = LAK
LORBIT = 1
RWIGS = 1.1 1.45

       N       E                     dE             d eps       ncg     rms          rms(c)
DAV:   7    -0.410869953992E+01   -0.27351E-05   -0.13653E-06  1056   0.118E-02    0.359E-03
DAV:   8    -0.410869818495E+01    0.13550E-05   -0.30547E-07   904   0.777E-03
   1 F= -.41086982E+01 E0= -.41086982E+01  d E =-.198686E-24

band     8 # energy   -0.66125011 # occ.  2.00000000
ion      s     py     pz     px    dxy    dyz    dz2    dxz  x2-y2    tot
    1  0.000  0.208  0.206  0.208  0.000  0.000  0.000  0.000  0.000  0.623
    2  0.000  0.003  0.003  0.003  0.000  0.000  0.000  0.000  0.000  0.008
tot    0.000  0.211  0.208  0.211  0.000  0.000  0.000  0.000  0.000  0.631
```

The filled states of r²SCAN, per eV and atom, summed from VASP's projections with a Gaussian of standard deviation 0.15 eV, and the two spectra in barns per eV and atom, are below. Rows with next to no filled states are left out.

| Binding energy (eV) | Cl s | Cl p | K s | K p | K d | At 1.5 keV | At 6 keV |
| --- | --- | --- | --- | --- | --- | --- | --- |
| -0.4 | 0.000 | 0.002 | 0.000 | 0.000 | 0.000 | 36.6 | 0.379 |
| -0.2 | 0.000 | 0.067 | 0.000 | 0.001 | 0.000 | 177 | 1.83 |
| 0.0 | 0.000 | 0.653 | 0.000 | 0.011 | 0.006 | 515 | 5.35 |
| 0.2 | 0.000 | 2.192 | 0.001 | 0.038 | 0.030 | 923 | 9.62 |
| 0.4 | 0.000 | 2.485 | 0.004 | 0.049 | 0.037 | 1060 | 11.1 |
| 0.6 | 0.001 | 1.425 | 0.012 | 0.037 | 0.016 | 869 | 9.33 |
| 0.8 | 0.001 | 1.078 | 0.019 | 0.024 | 0.010 | 584 | 6.46 |
| 1.0 | 0.000 | 0.499 | 0.012 | 0.007 | 0.005 | 322 | 3.66 |
| 1.2 | 0.000 | 0.090 | 0.003 | 0.001 | 0.001 | 129 | 1.49 |
| 1.4 | 0.000 | 0.005 | 0.000 | 0.000 | 0.000 | 33.4 | 0.392 |
| 10.2 | 0.001 | 0.000 | 0.000 | 0.008 | 0.000 | 216 | 3 |
| 10.4 | 0.022 | 0.000 | 0.000 | 0.267 | 0.000 | 929 | 12.5 |
| 10.6 | 0.122 | 0.002 | 0.000 | 2.339 | 0.000 | 2330 | 30.4 |
| 10.8 | 0.139 | 0.008 | 0.000 | 6.075 | 0.000 | 3410 | 43.1 |
| 11.0 | 0.035 | 0.007 | 0.000 | 4.222 | 0.000 | 2870 | 35.5 |
| 11.2 | 0.002 | 0.001 | 0.000 | 0.648 | 0.000 | 1380 | 16.7 |
| 11.4 | 0.000 | 0.000 | 0.000 | 0.020 | 0.000 | 371 | 4.46 |
| 12.2 | 0.005 | 0.000 | 0.000 | 0.000 | 0.000 | 167 | 5.86 |
| 12.4 | 0.152 | 0.000 | 0.000 | 0.010 | 0.000 | 634 | 22.1 |
| 12.6 | 1.073 | 0.000 | 0.001 | 0.089 | 0.001 | 1340 | 46.6 |
| 12.8 | 1.633 | 0.000 | 0.002 | 0.158 | 0.002 | 1570 | 54.5 |
| 13.0 | 0.518 | 0.000 | 0.001 | 0.057 | 0.000 | 1020 | 35.4 |
| 13.2 | 0.033 | 0.000 | 0.000 | 0.004 | 0.000 | 368 | 12.8 |
| 27.6 | 0.000 | 0.000 | 0.004 | 0.000 | 0.000 | 294 | 11.7 |
| 27.8 | 0.000 | 0.000 | 0.188 | 0.000 | 0.000 | 1150 | 45.6 |
| 28.0 | 0.000 | 0.000 | 1.608 | 0.000 | 0.000 | 2420 | 96.1 |
| 28.2 | 0.000 | 0.000 | 2.330 | 0.000 | 0.000 | 2750 | 109 |
| 28.4 | 0.000 | 0.000 | 0.571 | 0.000 | 0.000 | 1690 | 67.1 |
| 28.6 | 0.000 | 0.000 | 0.024 | 0.000 | 0.000 | 560 | 22.3 |

The peaks at 1.5 keV are below. A peak's place in LAK is the energy that has the same share of the electrons above it.

| Phase | Binding energy (eV) | In LAK (eV) | Height (b/eV per atom) | Made of |
| --- | --- | --- | --- | --- |
| KCl | 0.4 ± <0.1 | 0.4 | 1060 | Cl p 96% |
| KCl | 10.8 ± 0.1 | 10.9 | 3410 | K p 96% |
| KCl | 12.8 ± 0.2 | 13.0 | 1570 | Cl s 95% |
| KCl | 28.1 ± 0.3 | 28.4 | 2780 | K s 100% |

### RbCl, a competing phase

In r²SCAN, on a 7×7×7 mesh, the highest filled level is at -1.3487 eV. The settings and the last cycles are below, and then, as a sample of VASP's projections, those of the highest filled band at the first k-point. The atoms are 1 Cl, 1 Rb, in that order.

```
ENCUT = 500
ISMEAR = 0
SIGMA = 0.03
METAGGA = R2SCAN
LORBIT = 1
RWIGS = 1.1 1.45

       N       E                     dE             d eps       ncg     rms          rms(c)
DAV:   7    -0.266328167818E+02   -0.23506E-05   -0.15819E-06   896   0.734E-03    0.215E-02
DAV:   8    -0.266328182402E+02   -0.14585E-05   -0.77826E-07   880   0.620E-03
   1 F= -.26632818E+02 E0= -.26632818E+02  d E =-.390892E-20

band     8 # energy   -1.34869641 # occ.  2.00000000
ion      s     py     pz     px    dxy    dyz    dz2    dxz  x2-y2  fy3x2   fxyz   fyz2    fz3   fxz2   fzx2    fx3    tot
    1  0.000  0.203  0.203  0.202  0.000  0.000  0.000  0.000  0.000  0.000  0.000  0.000  0.000  0.000  0.000  0.000  0.609
    2 -0.000  0.004  0.004  0.004  0.000  0.000  0.000  0.000  0.000  0.000  0.000  0.000  0.001  0.000  0.000  0.000  0.014
tot   -0.000  0.207  0.207  0.206  0.000  0.000  0.000  0.000  0.000  0.000  0.000  0.000  0.001  0.000  0.000  0.000  0.623
```

In LAK, on a 7×7×7 mesh, the highest filled level is at -1.4435 eV. The settings and the last cycles are below, and then, as a sample of VASP's projections, those of the highest filled band at the first k-point. The atoms are 1 Cl, 1 Rb, in that order.

```
ENCUT = 500
ISMEAR = 0
SIGMA = 0.03
METAGGA = LAK
LORBIT = 1
RWIGS = 1.1 1.45

       N       E                     dE             d eps       ncg     rms          rms(c)
DAV:  11     0.136045474997E+02    0.25116E-05   -0.47993E-06   928   0.163E-02    0.237E-02
DAV:  12     0.136045481363E+02    0.63662E-06   -0.83658E-06  1008   0.154E-02
   1 F= 0.13604548E+02 E0= 0.13604548E+02  d E =-.310729E-14

band     8 # energy   -1.44352465 # occ.  2.00000000
ion      s     py     pz     px    dxy    dyz    dz2    dxz  x2-y2  fy3x2   fxyz   fyz2    fz3   fxz2   fzx2    fx3    tot
    1  0.000  0.407  0.103  0.100  0.000  0.000  0.000  0.000  0.000  0.000  0.000  0.000  0.000  0.000  0.000  0.000  0.610
    2  0.000  0.008  0.002  0.002  0.000  0.000  0.000  0.000  0.000  0.001  0.000  0.001  0.000  0.000  0.000  0.000  0.014
tot    0.000  0.414  0.105  0.102  0.000  0.000  0.000  0.000  0.000  0.001  0.000  0.001  0.000  0.000  0.000  0.000  0.624
```

The filled states of r²SCAN, per eV and atom, summed from VASP's projections with a Gaussian of standard deviation 0.15 eV, and the two spectra in barns per eV and atom, are below. Rows with next to no filled states are left out.

| Binding energy (eV) | Cl s | Cl p | Rb s | Rb p | Rb d | At 1.5 keV | At 6 keV |
| --- | --- | --- | --- | --- | --- | --- | --- |
| -0.4 | 0.000 | 0.004 | 0.000 | 0.000 | 0.000 | 75.1 | 0.949 |
| -0.2 | 0.000 | 0.144 | 0.000 | 0.004 | 0.001 | 323 | 4.1 |
| 0.0 | 0.000 | 1.221 | 0.000 | 0.039 | 0.008 | 819 | 10.4 |
| 0.2 | 0.000 | 2.917 | 0.002 | 0.093 | 0.028 | 1250 | 16 |
| 0.4 | 0.001 | 2.350 | 0.008 | 0.067 | 0.026 | 1210 | 15.6 |
| 0.6 | 0.001 | 1.240 | 0.014 | 0.026 | 0.012 | 807 | 10.5 |
| 0.8 | 0.000 | 0.499 | 0.008 | 0.007 | 0.004 | 395 | 5.24 |
| 1.0 | 0.000 | 0.077 | 0.002 | 0.001 | 0.001 | 140 | 1.88 |
| 1.2 | 0.000 | 0.003 | 0.000 | 0.000 | 0.000 | 33.2 | 0.448 |
| 7.6 | 0.000 | 0.000 | 0.000 | 0.006 | 0.000 | 455 | 13.4 |
| 7.8 | 0.004 | 0.001 | 0.000 | 0.332 | 0.000 | 1910 | 56.3 |
| 8.0 | 0.029 | 0.007 | 0.000 | 3.220 | 0.000 | 4460 | 131 |
| 8.2 | 0.042 | 0.019 | 0.000 | 6.299 | 0.000 | 5790 | 170 |
| 8.4 | 0.012 | 0.012 | 0.000 | 2.769 | 0.000 | 4220 | 124 |
| 8.6 | 0.001 | 0.002 | 0.000 | 0.305 | 0.000 | 1740 | 51.1 |
| 8.8 | 0.000 | 0.000 | 0.000 | 0.008 | 0.000 | 405 | 11.9 |
| 12.0 | 0.002 | 0.000 | 0.000 | 0.000 | 0.000 | 141 | 5.07 |
| 12.2 | 0.100 | 0.000 | 0.000 | 0.001 | 0.000 | 591 | 21.2 |
| 12.4 | 1.033 | 0.000 | 0.001 | 0.015 | 0.001 | 1340 | 48.4 |
| 12.6 | 1.880 | 0.000 | 0.002 | 0.029 | 0.001 | 1660 | 59.7 |
| 12.8 | 0.603 | 0.000 | 0.001 | 0.010 | 0.000 | 1110 | 40 |
| 13.0 | 0.034 | 0.000 | 0.000 | 0.001 | 0.000 | 405 | 14.6 |
| 24.2 | 0.000 | 0.000 | 0.034 | 0.000 | 0.000 | 568 | 35.3 |
| 24.4 | 0.000 | 0.000 | 0.696 | 0.000 | 0.000 | 1610 | 100 |
| 24.6 | 0.000 | 0.000 | 2.387 | 0.000 | 0.000 | 2470 | 154 |
| 24.8 | 0.000 | 0.000 | 1.385 | 0.000 | 0.000 | 2050 | 127 |
| 25.0 | 0.000 | 0.000 | 0.136 | 0.000 | 0.000 | 916 | 56.9 |
| 25.2 | 0.000 | 0.000 | 0.002 | 0.000 | 0.000 | 221 | 13.7 |

The peaks at 1.5 keV are below. A peak's place in LAK is the energy that has the same share of the electrons above it.

| Phase | Binding energy (eV) | In LAK (eV) | Height (b/eV per atom) | Made of |
| --- | --- | --- | --- | --- |
| RbCl | 0.3 ± <0.1 | 0.3 | 1300 | Cl p 87%, Rb p 11% |
| RbCl | 8.2 ± <0.1 | 8.2 | 5790 | Rb p 99% |
| RbCl | 12.6 ± 0.2 | 12.8 | 1660 | Cl s 98% |
| RbCl | 24.6 ± <0.1 | 24.6 | 2470 | Rb s 100% |

### Au, a competing phase

In r²SCAN, on a 16×16×16 mesh, the Fermi level is at 8.4047 eV. The settings and the last cycles are below, and then, as a sample of VASP's projections, those of the highest filled band at the first k-point. The atoms are 1 Au, in that order.

```
ENCUT = 500
ISMEAR = 0
SIGMA = 0.1
METAGGA = R2SCAN
LORBIT = 1
RWIGS = 1.36

       N       E                     dE             d eps       ncg     rms          rms(c)
DAV:   6    -0.498871970980E+02   -0.29542E-05   -0.63013E-07  5930   0.192E-02    0.152E-03
DAV:   7    -0.498871971951E+02   -0.97067E-07   -0.12618E-07  3438   0.574E-03
   1 F= -.49887197E+02 E0= -.49886600E+02  d E =-.119536E-02

band    10 # energy    5.03746413 # occ.  2.00000000
ion      s     py     pz     px    dxy    dyz    dz2    dxz  x2-y2  fy3x2   fxyz   fyz2    fz3   fxz2   fzx2    fx3    tot
    1  0.000  0.000  0.000  0.000  0.000  0.000  0.922  0.000  0.011  0.000  0.000  0.000  0.000  0.000  0.000  0.000  0.933
```

In LAK, on a 16×16×16 mesh, the Fermi level is at 8.8358 eV. The settings and the last cycles are below, and then, as a sample of VASP's projections, those of the highest filled band at the first k-point. The atoms are 1 Au, in that order.

```
ENCUT = 500
ISMEAR = 0
SIGMA = 0.1
METAGGA = LAK
LORBIT = 1
RWIGS = 1.36

       N       E                     dE             d eps       ncg     rms          rms(c)
DAV:   6     0.565319766975E+02   -0.15720E-04   -0.30006E-05  7826   0.779E-02    0.438E-03
DAV:   7     0.565319768091E+02    0.11156E-06   -0.20762E-07  3802   0.164E-02
   1 F= 0.56531977E+02 E0= 0.56532601E+02  d E =-.124794E-02

band    10 # energy    5.32888820 # occ.  2.00000000
ion      s     py     pz     px    dxy    dyz    dz2    dxz  x2-y2  fy3x2   fxyz   fyz2    fz3   fxz2   fzx2    fx3    tot
    1  0.000  0.000  0.000  0.000  0.000  0.000  0.934  0.000  0.000  0.000  0.000  0.000  0.000  0.000  0.000  0.000  0.934
```

The filled states of r²SCAN, per eV and atom, summed from VASP's projections with a Gaussian of standard deviation 0.15 eV, and the two spectra in barns per eV and atom, are below. Rows with next to no filled states are left out.

| Binding energy (eV) | Au s | Au p | Au d | Au f | At 1.5 keV | At 6 keV |
| --- | --- | --- | --- | --- | --- | --- |
| -0.4 | 0.000 | 0.000 | 0.001 | 0.000 | 30.7 | 1.31 |
| -0.2 | 0.004 | 0.003 | 0.014 | 0.000 | 118 | 5.04 |
| 0.0 | 0.022 | 0.018 | 0.077 | 0.000 | 286 | 12.2 |
| 0.2 | 0.049 | 0.044 | 0.183 | 0.001 | 437 | 18.7 |
| 0.4 | 0.044 | 0.042 | 0.156 | 0.001 | 435 | 18.6 |
| 0.6 | 0.021 | 0.024 | 0.072 | 0.001 | 339 | 14.5 |
| 0.8 | 0.014 | 0.013 | 0.058 | 0.000 | 346 | 14.4 |
| 1.0 | 0.032 | 0.022 | 0.167 | 0.001 | 511 | 20.7 |
| 1.2 | 0.046 | 0.028 | 0.290 | 0.001 | 647 | 25.9 |
| 1.4 | 0.027 | 0.021 | 0.193 | 0.000 | 672 | 26.4 |
| 1.6 | 0.009 | 0.010 | 0.121 | 0.000 | 1010 | 38.3 |
| 1.8 | 0.011 | 0.009 | 0.552 | 0.001 | 2240 | 83.3 |
| 2.0 | 0.028 | 0.019 | 1.650 | 0.003 | 4070 | 151 |
| 2.2 | 0.022 | 0.017 | 2.299 | 0.004 | 5300 | 195 |
| 2.4 | 0.009 | 0.013 | 1.968 | 0.005 | 5320 | 196 |
| 2.6 | 0.008 | 0.017 | 1.671 | 0.005 | 4750 | 175 |
| 2.8 | 0.011 | 0.020 | 1.398 | 0.005 | 4360 | 161 |
| 3.0 | 0.017 | 0.028 | 1.611 | 0.007 | 4360 | 161 |
| 3.2 | 0.017 | 0.032 | 1.552 | 0.006 | 4540 | 168 |
| 3.4 | 0.021 | 0.039 | 1.767 | 0.008 | 4740 | 176 |
| 3.6 | 0.019 | 0.038 | 1.814 | 0.008 | 4700 | 174 |
| 3.8 | 0.014 | 0.038 | 1.477 | 0.006 | 4400 | 164 |
| 4.0 | 0.023 | 0.050 | 1.419 | 0.006 | 4310 | 161 |
| 4.2 | 0.036 | 0.058 | 1.544 | 0.006 | 4730 | 177 |
| 4.4 | 0.033 | 0.064 | 2.048 | 0.007 | 5460 | 203 |
| 4.6 | 0.031 | 0.062 | 2.290 | 0.007 | 5820 | 217 |
| 4.8 | 0.038 | 0.060 | 1.992 | 0.006 | 5520 | 206 |
| 5.0 | 0.033 | 0.050 | 1.682 | 0.006 | 4950 | 184 |
| 5.2 | 0.022 | 0.045 | 1.590 | 0.006 | 4490 | 167 |
| 5.4 | 0.016 | 0.048 | 1.501 | 0.005 | 4070 | 152 |
| 5.6 | 0.015 | 0.046 | 1.261 | 0.004 | 3600 | 134 |
| 5.8 | 0.022 | 0.039 | 1.060 | 0.003 | 3230 | 121 |
| 6.0 | 0.039 | 0.034 | 1.058 | 0.003 | 3160 | 119 |
| 6.2 | 0.070 | 0.033 | 1.172 | 0.003 | 3310 | 125 |
| 6.4 | 0.112 | 0.035 | 1.261 | 0.003 | 3420 | 131 |
| 6.6 | 0.145 | 0.033 | 1.204 | 0.003 | 3220 | 124 |
| 6.8 | 0.166 | 0.031 | 0.939 | 0.002 | 2640 | 103 |
| 7.0 | 0.162 | 0.025 | 0.560 | 0.001 | 1860 | 74.8 |
| 7.2 | 0.150 | 0.020 | 0.331 | 0.001 | 1170 | 48.9 |
| 7.4 | 0.112 | 0.013 | 0.168 | 0.000 | 677 | 29.7 |
| 7.6 | 0.096 | 0.012 | 0.063 | 0.000 | 363 | 17.3 |
| 7.8 | 0.080 | 0.010 | 0.026 | 0.000 | 193 | 10.3 |
| 8.0 | 0.052 | 0.006 | 0.010 | 0.000 | 114 | 6.82 |
| 8.2 | 0.060 | 0.006 | 0.008 | 0.000 | 83.1 | 5.41 |
| 8.4 | 0.058 | 0.005 | 0.005 | 0.000 | 67.5 | 4.6 |
| 8.6 | 0.040 | 0.003 | 0.002 | 0.000 | 53.8 | 3.8 |
| 8.8 | 0.042 | 0.003 | 0.001 | 0.000 | 44.6 | 3.25 |
| 9.0 | 0.040 | 0.002 | 0.001 | 0.000 | 37.7 | 2.8 |
| 9.2 | 0.028 | 0.001 | 0.000 | 0.000 | 30.3 | 2.29 |
| 9.4 | 0.027 | 0.001 | 0.000 | 0.000 | 23.4 | 1.78 |
| 9.6 | 0.017 | 0.000 | 0.000 | 0.000 | 16.1 | 1.24 |

The peaks at 1.5 keV are below. A peak's place in LAK is the energy that has the same share of the electrons above it.

| Phase | Binding energy (eV) | In LAK (eV) | Height (b/eV per atom) | Made of |
| --- | --- | --- | --- | --- |
| Au | 2.3 ± 0.1 | 2.4 | 5440 | Au d 99% |
| Au | 3.5 ± 0.1 | 3.6 | 4770 | Au d 99% |
| Au | 4.6 ± 0.1 | 4.7 | 5820 | Au d 98% |

### TlCl, a competing phase

In r²SCAN, on a 7×7×7 mesh, the highest filled level is at 1.1073 eV. The settings and the last cycles are below, and then, as a sample of VASP's projections, those of the highest filled band at the first k-point. The atoms are 1 Cl, 1 Tl, in that order.

```
ENCUT = 500
ISMEAR = 0
SIGMA = 0.03
METAGGA = R2SCAN
LORBIT = 1
RWIGS = 1.1 1.45

       N       E                     dE             d eps       ncg     rms          rms(c)
DAV:   6    -0.614633262615E+02   -0.27040E-05   -0.93207E-07  1728   0.678E-03    0.215E-03
DAV:   7    -0.614633263832E+02   -0.12176E-06   -0.17123E-07   960   0.215E-03
   1 F= -.61463326E+02 E0= -.61463326E+02  d E =-.291164E-98

band    11 # energy   -0.47988391 # occ.  2.00000000
ion      s     py     pz     px    dxy    dyz    dz2    dxz  x2-y2  fy3x2   fxyz   fyz2    fz3   fxz2   fzx2    fx3    tot
    1  0.000  0.407  0.016  0.165  0.000  0.000  0.000  0.000  0.000  0.000  0.000  0.000  0.000  0.000  0.000  0.000  0.587
    2  0.000  0.014  0.001  0.006  0.000  0.000  0.000  0.000  0.000  0.001  0.000  0.001  0.000  0.000  0.000  0.000  0.022
tot    0.000  0.420  0.016  0.170  0.000  0.000  0.000  0.000  0.000  0.001  0.000  0.001  0.000  0.000  0.000  0.000  0.610
```

In LAK, on a 7×7×7 mesh, the highest filled level is at 1.1679 eV. The settings and the last cycles are below, and then, as a sample of VASP's projections, those of the highest filled band at the first k-point. The atoms are 1 Cl, 1 Tl, in that order.

```
ENCUT = 500
ISMEAR = 0
SIGMA = 0.03
METAGGA = LAK
LORBIT = 1
RWIGS = 1.1 1.45

       N       E                     dE             d eps       ncg     rms          rms(c)
DAV:   7     0.538127388658E+02    0.53110E-05   -0.25695E-06  1568   0.138E-02    0.142E-03
DAV:   8     0.538127388621E+02   -0.36921E-08   -0.84593E-08  1088   0.177E-03
   1 F= 0.53812739E+02 E0= 0.53812739E+02  d E =-.981420E-31

band    11 # energy   -0.39308821 # occ.  2.00000000
ion      s     py     pz     px    dxy    dyz    dz2    dxz  x2-y2  fy3x2   fxyz   fyz2    fz3   fxz2   fzx2    fx3    tot
    1  0.000  0.386  0.025  0.180  0.000  0.000  0.000  0.000  0.000  0.000  0.000  0.000  0.000  0.000  0.000  0.000  0.591
    2  0.000  0.012  0.001  0.006  0.000  0.000  0.000  0.000  0.000  0.001  0.000  0.001  0.000  0.000  0.000  0.000  0.021
tot    0.000  0.398  0.026  0.185  0.000  0.000  0.000  0.000  0.000  0.001  0.000  0.001  0.000  0.000  0.000  0.000  0.612
```

The filled states of r²SCAN, per eV and atom, summed from VASP's projections with a Gaussian of standard deviation 0.15 eV, and the two spectra in barns per eV and atom, are below. Rows with next to no filled states are left out.

| Binding energy (eV) | Cl s | Cl p | Tl s | Tl p | Tl d | At 1.5 keV | At 6 keV |
| --- | --- | --- | --- | --- | --- | --- | --- |
| -0.4 | 0.000 | 0.001 | 0.000 | 0.000 | 0.000 | 8.41 | 0.352 |
| -0.2 | 0.000 | 0.011 | 0.006 | 0.000 | 0.000 | 37.3 | 1.53 |
| 0.0 | 0.000 | 0.068 | 0.038 | 0.001 | 0.000 | 111 | 4.42 |
| 0.2 | 0.001 | 0.250 | 0.121 | 0.002 | 0.001 | 218 | 8.51 |
| 0.4 | 0.002 | 0.414 | 0.185 | 0.003 | 0.003 | 285 | 10.9 |
| 0.6 | 0.002 | 0.273 | 0.117 | 0.003 | 0.002 | 281 | 10.4 |
| 0.8 | 0.002 | 0.212 | 0.082 | 0.005 | 0.002 | 316 | 10.7 |
| 1.0 | 0.001 | 0.575 | 0.168 | 0.009 | 0.006 | 457 | 13.3 |
| 1.2 | 0.001 | 0.998 | 0.155 | 0.011 | 0.014 | 588 | 14.6 |
| 1.4 | 0.001 | 1.010 | 0.058 | 0.011 | 0.017 | 602 | 13 |
| 1.6 | 0.002 | 0.741 | 0.028 | 0.015 | 0.014 | 554 | 11.8 |
| 1.8 | 0.003 | 0.770 | 0.094 | 0.024 | 0.017 | 521 | 12.6 |
| 2.0 | 0.002 | 0.638 | 0.120 | 0.026 | 0.014 | 473 | 12.7 |
| 2.2 | 0.001 | 0.427 | 0.075 | 0.023 | 0.010 | 402 | 10.8 |
| 2.4 | 0.002 | 0.546 | 0.027 | 0.037 | 0.011 | 341 | 8.42 |
| 2.6 | 0.002 | 0.415 | 0.022 | 0.030 | 0.008 | 259 | 6.06 |
| 2.8 | 0.000 | 0.154 | 0.007 | 0.013 | 0.002 | 163 | 4 |
| 3.0 | 0.000 | 0.115 | 0.015 | 0.011 | 0.001 | 106 | 3.36 |
| 3.2 | 0.000 | 0.068 | 0.060 | 0.007 | 0.002 | 84 | 3.69 |
| 3.4 | 0.000 | 0.028 | 0.046 | 0.003 | 0.001 | 72.4 | 3.9 |
| 3.6 | 0.000 | 0.021 | 0.043 | 0.002 | 0.001 | 80.5 | 4.78 |
| 3.8 | 0.000 | 0.053 | 0.111 | 0.006 | 0.002 | 107 | 6.52 |
| 4.0 | 0.001 | 0.059 | 0.123 | 0.006 | 0.002 | 121 | 7.4 |
| 4.2 | 0.001 | 0.029 | 0.067 | 0.003 | 0.001 | 135 | 8.35 |
| 4.4 | 0.003 | 0.052 | 0.138 | 0.004 | 0.002 | 203 | 12.7 |
| 4.6 | 0.012 | 0.112 | 0.328 | 0.007 | 0.005 | 303 | 19.2 |
| 4.8 | 0.018 | 0.110 | 0.365 | 0.005 | 0.005 | 346 | 21.9 |
| 5.0 | 0.013 | 0.089 | 0.286 | 0.003 | 0.005 | 304 | 19.2 |
| 5.2 | 0.006 | 0.068 | 0.192 | 0.002 | 0.006 | 215 | 13.4 |
| 5.4 | 0.001 | 0.034 | 0.086 | 0.001 | 0.003 | 120 | 7.43 |
| 5.6 | 0.000 | 0.008 | 0.021 | 0.000 | 0.001 | 49.9 | 3.05 |
| 5.8 | 0.000 | 0.001 | 0.002 | 0.000 | 0.000 | 14.4 | 0.874 |
| 9.4 | 0.000 | 0.000 | 0.000 | 0.000 | 0.017 | 2070 | 80 |
| 9.6 | 0.001 | 0.000 | 0.000 | 0.000 | 0.702 | 8430 | 327 |
| 9.8 | 0.013 | 0.004 | 0.001 | 0.000 | 6.067 | 19300 | 746 |
| 10.0 | 0.022 | 0.010 | 0.002 | 0.001 | 11.344 | 24700 | 959 |
| 10.2 | 0.006 | 0.005 | 0.001 | 0.000 | 5.028 | 18000 | 696 |
| 10.4 | 0.000 | 0.000 | 0.000 | 0.000 | 0.571 | 7410 | 287 |
| 10.6 | 0.000 | 0.000 | 0.000 | 0.000 | 0.016 | 1740 | 67.5 |
| 13.4 | 0.001 | 0.000 | 0.000 | 0.000 | 0.000 | 56.1 | 2.03 |
| 13.6 | 0.032 | 0.000 | 0.000 | 0.000 | 0.000 | 280 | 10.1 |
| 13.8 | 0.377 | 0.000 | 0.000 | 0.000 | 0.004 | 824 | 29.8 |
| 14.0 | 1.310 | 0.000 | 0.002 | 0.002 | 0.015 | 1430 | 51.8 |
| 14.2 | 1.389 | 0.000 | 0.004 | 0.003 | 0.012 | 1480 | 53.5 |
| 14.4 | 0.485 | 0.000 | 0.003 | 0.001 | 0.002 | 912 | 33 |
| 14.6 | 0.061 | 0.000 | 0.001 | 0.000 | 0.000 | 339 | 12.3 |
| 14.8 | 0.002 | 0.000 | 0.000 | 0.000 | 0.000 | 76.4 | 2.77 |

The peaks at 1.5 keV are below. A peak's place in LAK is the energy that has the same share of the electrons above it.

| Phase | Binding energy (eV) | In LAK (eV) | Height (b/eV per atom) | Made of |
| --- | --- | --- | --- | --- |
| TlCl | 1.3 ± <0.1 | 1.3 | 610 | Cl p 77%, Tl s 14% |
| TlCl | 4.8 ± 0.1 | 4.7 | 346 | Tl s 73%, Cl p 15% |
| TlCl | 10.0 ± <0.1 | 10.0 | 24700 | Tl d 100% |
| TlCl | 14.1 ± 0.2 | 14.3 | 1550 | Cl s 98% |

### Cs2KTlF6, a competing phase

In r²SCAN, on a 5×5×5 mesh, the highest filled level is at -1.1466 eV. The settings and the last cycles are below, and then, as a sample of VASP's projections, those of the highest filled band at the first k-point. The atoms are 6 F, 1 K, 2 Cs, 1 Tl, in that order.

```
ENCUT = 500
ISMEAR = 0
SIGMA = 0.03
METAGGA = R2SCAN
LORBIT = 1
RWIGS = 0.85 1.45 1.45 1.45

       N       E                     dE             d eps       ncg     rms          rms(c)
DAV:   6    -0.160470437450E+03   -0.16695E-04   -0.27562E-05  6348   0.847E-02    0.131E-02
DAV:   7    -0.160470438551E+03   -0.11009E-05   -0.59960E-06  5228   0.436E-02
   1 F= -.16047044E+03 E0= -.16047044E+03  d E =-.216339E-20

band    42 # energy   -1.34843611 # occ.  2.00000000
ion      s     py     pz     px    dxy    dyz    dz2    dxz  x2-y2  fy3x2   fxyz   fyz2    fz3   fxz2   fzx2    fx3    tot
    1  0.000  0.059  0.051  0.097  0.000  0.000  0.000  0.000  0.000  0.000  0.000  0.000  0.000  0.000  0.000  0.000  0.208
    2  0.000  0.068  0.062  0.000  0.000  0.000  0.000  0.000  0.000  0.000  0.000  0.000  0.000  0.000  0.000  0.000  0.130
    3  0.000  0.068  0.062  0.000  0.000  0.000  0.000  0.000  0.000  0.000  0.000  0.000  0.000  0.000  0.000  0.000  0.130
    4  0.000  0.002  0.001  0.006  0.000  0.000  0.000  0.000  0.000  0.000  0.000  0.000  0.000  0.000  0.000  0.000  0.009
    5  0.000  0.002  0.001  0.006  0.000  0.000  0.000  0.000  0.000  0.000  0.000  0.000  0.000  0.000  0.000  0.000  0.009
    6  0.000  0.059  0.051  0.097  0.000  0.000  0.000  0.000  0.000  0.000  0.000  0.000  0.000  0.000  0.000  0.000  0.208
    7  0.000  0.000  0.000  0.000  0.001  0.004  0.000  0.006  0.004  0.000  0.000  0.000  0.000  0.000  0.000  0.000  0.016
    8  0.000  0.000  0.000  0.000  0.000  0.000  0.000  0.000  0.000  0.000  0.000  0.000  0.000  0.000  0.000  0.000  0.001
    9  0.000  0.000  0.000  0.000  0.000  0.000  0.000  0.000  0.000  0.000  0.000  0.000  0.000  0.000  0.000  0.000  0.001
   10  0.000  0.000  0.000  0.000  0.026  0.054  0.001  0.029  0.014  0.000  0.000  0.000  0.000  0.000  0.000  0.000  0.125
tot    0.001  0.258  0.229  0.208  0.027  0.058  0.002  0.034  0.019  0.000  0.000  0.000  0.000  0.000  0.000  0.000  0.837
```

In LAK, on a 5×5×5 mesh, the highest filled level is at -1.1765 eV. The settings and the last cycles are below, and then, as a sample of VASP's projections, those of the highest filled band at the first k-point. The atoms are 6 F, 1 K, 2 Cs, 1 Tl, in that order.

```
ENCUT = 500
ISMEAR = 0
SIGMA = 0.03
METAGGA = LAK
LORBIT = 1
RWIGS = 0.85 1.45 1.45 1.45

       N       E                     dE             d eps       ncg     rms          rms(c)
DAV:   7     0.898254284379E+02   -0.35667E-04   -0.37773E-05  6924   0.656E-02    0.242E-02
DAV:   8     0.898254193474E+02   -0.90905E-05   -0.71396E-06  5268   0.327E-02
   1 F= 0.89825419E+02 E0= 0.89825419E+02  d E =-.241420E-23

band    42 # energy   -1.37678190 # occ.  2.00000000
ion      s     py     pz     px    dxy    dyz    dz2    dxz  x2-y2  fy3x2   fxyz   fyz2    fz3   fxz2   fzx2    fx3    tot
    1  0.000  0.055  0.046  0.087  0.000  0.000  0.000  0.000  0.000  0.000  0.000  0.000  0.000  0.000  0.000  0.000  0.188
    2  0.000  0.082  0.077  0.000  0.000  0.000  0.000  0.000  0.000  0.000  0.000  0.000  0.000  0.000  0.000  0.000  0.159
    3  0.000  0.082  0.077  0.000  0.000  0.000  0.000  0.000  0.000  0.000  0.000  0.000  0.000  0.000  0.000  0.000  0.159
    4  0.000  0.000  0.000  0.001  0.000  0.000  0.000  0.000  0.000  0.000  0.000  0.000  0.000  0.000  0.000  0.000  0.001
    5  0.000  0.000  0.000  0.001  0.000  0.000  0.000  0.000  0.000  0.000  0.000  0.000  0.000  0.000  0.000  0.000  0.001
    6  0.000  0.055  0.046  0.087  0.000  0.000  0.000  0.000  0.000  0.000  0.000  0.000  0.000  0.000  0.000  0.000  0.188
    7  0.000  0.000  0.000  0.000  0.001  0.005  0.000  0.004  0.005  0.000  0.000  0.000  0.000  0.000  0.000  0.000  0.015
    8  0.000  0.001  0.000  0.000  0.000  0.000  0.000  0.000  0.000  0.000  0.000  0.000  0.000  0.000  0.000  0.000  0.001
    9  0.000  0.001  0.000  0.000  0.000  0.000  0.000  0.000  0.000  0.000  0.000  0.000  0.000  0.000  0.000  0.000  0.001
   10  0.000  0.000  0.000  0.000  0.019  0.063  0.002  0.019  0.018  0.000  0.000  0.000  0.000  0.000  0.000  0.000  0.120
tot    0.001  0.275  0.246  0.177  0.019  0.068  0.002  0.023  0.023  0.000  0.000  0.000  0.000  0.000  0.000  0.000  0.835
```

The filled states of r²SCAN, per eV and atom, summed from VASP's projections with a Gaussian of standard deviation 0.15 eV, and the two spectra in barns per eV and atom, are below. Rows with next to no filled states are left out.

| Binding energy (eV) | F s | F p | K s | K p | K d | Cs s | Cs p | Cs d | Tl s | Tl p | Tl d | Tl f | At 1.5 keV | At 6 keV |
| --- | --- | --- | --- | --- | --- | --- | --- | --- | --- | --- | --- | --- | --- | --- |
| -0.4 | 0.000 | 0.006 | 0.000 | 0.000 | 0.000 | 0.000 | 0.000 | 0.000 | 0.000 | 0.000 | 0.001 | 0.000 | 50.9 | 1.61 |
| -0.2 | 0.000 | 0.121 | 0.000 | 0.003 | 0.001 | 0.000 | 0.000 | 0.000 | 0.000 | 0.000 | 0.021 | 0.000 | 163 | 5.18 |
| 0.0 | 0.000 | 0.533 | 0.001 | 0.010 | 0.003 | 0.000 | 0.001 | 0.000 | 0.000 | 0.000 | 0.093 | 0.000 | 302 | 9.5 |
| 0.2 | 0.001 | 0.590 | 0.002 | 0.008 | 0.005 | 0.000 | 0.002 | 0.000 | 0.000 | 0.000 | 0.099 | 0.000 | 349 | 10.4 |
| 0.4 | 0.000 | 0.585 | 0.001 | 0.002 | 0.002 | 0.000 | 0.010 | 0.000 | 0.000 | 0.000 | 0.029 | 0.001 | 338 | 8.32 |
| 0.6 | 0.000 | 1.732 | 0.000 | 0.003 | 0.002 | 0.000 | 0.048 | 0.002 | 0.000 | 0.000 | 0.009 | 0.006 | 412 | 8.11 |
| 0.8 | 0.000 | 2.896 | 0.000 | 0.004 | 0.004 | 0.001 | 0.095 | 0.005 | 0.000 | 0.001 | 0.028 | 0.016 | 518 | 9.82 |
| 1.0 | 0.000 | 2.457 | 0.001 | 0.004 | 0.003 | 0.003 | 0.064 | 0.006 | 0.000 | 0.001 | 0.037 | 0.015 | 478 | 9.36 |
| 1.2 | 0.000 | 0.950 | 0.001 | 0.003 | 0.002 | 0.003 | 0.016 | 0.002 | 0.000 | 0.001 | 0.023 | 0.005 | 298 | 6.09 |
| 1.4 | 0.000 | 0.180 | 0.000 | 0.001 | 0.000 | 0.001 | 0.002 | 0.000 | 0.000 | 0.000 | 0.006 | 0.001 | 135 | 2.99 |
| 1.6 | 0.000 | 0.061 | 0.000 | 0.001 | 0.000 | 0.000 | 0.001 | 0.000 | 0.000 | 0.005 | 0.000 | 0.000 | 85.4 | 2.33 |
| 1.8 | 0.002 | 0.435 | 0.000 | 0.010 | 0.002 | 0.000 | 0.010 | 0.000 | 0.000 | 0.043 | 0.000 | 0.003 | 129 | 3.88 |
| 2.0 | 0.005 | 0.886 | 0.002 | 0.015 | 0.005 | 0.000 | 0.017 | 0.001 | 0.000 | 0.086 | 0.000 | 0.006 | 166 | 5.06 |
| 2.2 | 0.002 | 0.514 | 0.002 | 0.005 | 0.003 | 0.000 | 0.008 | 0.001 | 0.000 | 0.050 | 0.000 | 0.003 | 130 | 3.97 |
| 2.4 | 0.000 | 0.093 | 0.001 | 0.001 | 0.000 | 0.000 | 0.001 | 0.000 | 0.000 | 0.009 | 0.000 | 0.001 | 60.1 | 1.83 |
| 2.6 | 0.000 | 0.004 | 0.000 | 0.000 | 0.000 | 0.000 | 0.000 | 0.000 | 0.000 | 0.000 | 0.000 | 0.000 | 16.3 | 0.499 |
| 3.6 | 0.000 | 0.000 | 0.000 | 0.000 | 0.000 | 0.000 | 0.000 | 0.000 | 0.000 | 0.000 | 0.000 | 0.000 | 11.3 | 0.62 |
| 3.8 | 0.001 | 0.016 | 0.000 | 0.001 | 0.000 | 0.000 | 0.001 | 0.000 | 0.010 | 0.000 | 0.000 | 0.000 | 45.9 | 2.52 |
| 4.0 | 0.006 | 0.129 | 0.000 | 0.005 | 0.001 | 0.000 | 0.009 | 0.000 | 0.083 | 0.000 | 0.000 | 0.000 | 119 | 6.42 |
| 4.2 | 0.010 | 0.207 | 0.001 | 0.007 | 0.001 | 0.000 | 0.021 | 0.000 | 0.133 | 0.000 | 0.000 | 0.000 | 272 | 13.9 |
| 4.4 | 0.003 | 0.070 | 0.000 | 0.002 | 0.000 | 0.000 | 0.185 | 0.000 | 0.043 | 0.000 | 0.001 | 0.000 | 663 | 32.6 |
| 4.6 | 0.002 | 0.030 | 0.000 | 0.002 | 0.000 | 0.000 | 1.042 | 0.000 | 0.005 | 0.001 | 0.005 | 0.000 | 1310 | 63.7 |
| 4.8 | 0.005 | 0.054 | 0.000 | 0.003 | 0.000 | 0.000 | 1.786 | 0.000 | 0.005 | 0.001 | 0.010 | 0.000 | 1680 | 81.6 |
| 5.0 | 0.004 | 0.039 | 0.000 | 0.002 | 0.000 | 0.000 | 1.099 | 0.000 | 0.003 | 0.001 | 0.008 | 0.000 | 1320 | 64 |
| 5.2 | 0.001 | 0.008 | 0.000 | 0.000 | 0.000 | 0.000 | 0.201 | 0.000 | 0.000 | 0.000 | 0.002 | 0.000 | 625 | 30.2 |
| 5.4 | 0.000 | 0.000 | 0.000 | 0.000 | 0.000 | 0.000 | 0.008 | 0.000 | 0.000 | 0.000 | 0.000 | 0.000 | 174 | 8.39 |
| 7.6 | 0.000 | 0.000 | 0.000 | 0.000 | 0.000 | 0.000 | 0.000 | 0.000 | 0.000 | 0.000 | 0.010 | 0.000 | 706 | 27.2 |
| 7.8 | 0.002 | 0.010 | 0.000 | 0.006 | 0.000 | 0.000 | 0.000 | 0.000 | 0.000 | 0.000 | 0.326 | 0.000 | 2400 | 92.5 |
| 8.0 | 0.015 | 0.064 | 0.000 | 0.038 | 0.000 | 0.000 | 0.002 | 0.000 | 0.000 | 0.000 | 1.849 | 0.000 | 4440 | 171 |
| 8.2 | 0.018 | 0.076 | 0.000 | 0.041 | 0.000 | 0.000 | 0.002 | 0.000 | 0.000 | 0.000 | 1.873 | 0.000 | 4470 | 172 |
| 8.4 | 0.004 | 0.017 | 0.000 | 0.008 | 0.000 | 0.000 | 0.000 | 0.000 | 0.000 | 0.000 | 0.349 | 0.000 | 2450 | 94.4 |
| 8.6 | 0.000 | 0.001 | 0.000 | 0.000 | 0.000 | 0.000 | 0.000 | 0.000 | 0.000 | 0.000 | 0.012 | 0.000 | 758 | 28.6 |
| 8.8 | 0.000 | 0.000 | 0.000 | 0.012 | 0.000 | 0.000 | 0.000 | 0.000 | 0.000 | 0.000 | 0.000 | 0.000 | 258 | 6.57 |
| 9.0 | 0.001 | 0.005 | 0.000 | 0.287 | 0.000 | 0.000 | 0.000 | 0.000 | 0.000 | 0.000 | 0.006 | 0.000 | 439 | 6.54 |
| 9.2 | 0.003 | 0.024 | 0.000 | 1.240 | 0.000 | 0.000 | 0.001 | 0.000 | 0.001 | 0.001 | 0.031 | 0.000 | 725 | 10.5 |
| 9.4 | 0.002 | 0.020 | 0.000 | 0.954 | 0.000 | 0.000 | 0.001 | 0.000 | 0.001 | 0.000 | 0.030 | 0.000 | 666 | 9.78 |
| 9.6 | 0.000 | 0.003 | 0.000 | 0.132 | 0.000 | 0.000 | 0.000 | 0.000 | 0.000 | 0.000 | 0.005 | 0.000 | 333 | 4.95 |
| 9.8 | 0.000 | 0.000 | 0.000 | 0.003 | 0.000 | 0.000 | 0.000 | 0.000 | 0.000 | 0.000 | 0.000 | 0.000 | 90.4 | 1.36 |
| 17.8 | 0.000 | 0.000 | 0.000 | 0.000 | 0.000 | 0.015 | 0.000 | 0.000 | 0.000 | 0.000 | 0.000 | 0.000 | 180 | 12.5 |
| 18.0 | 0.001 | 0.000 | 0.000 | 0.000 | 0.000 | 0.280 | 0.000 | 0.000 | 0.000 | 0.000 | 0.000 | 0.000 | 503 | 34.8 |
| 18.2 | 0.005 | 0.000 | 0.000 | 0.000 | 0.000 | 0.915 | 0.000 | 0.000 | 0.000 | 0.000 | 0.000 | 0.000 | 758 | 52.4 |
| 18.4 | 0.003 | 0.000 | 0.000 | 0.000 | 0.000 | 0.506 | 0.000 | 0.000 | 0.000 | 0.000 | 0.000 | 0.000 | 618 | 42.7 |
| 18.6 | 0.000 | 0.000 | 0.000 | 0.000 | 0.000 | 0.047 | 0.000 | 0.000 | 0.000 | 0.000 | 0.000 | 0.000 | 272 | 18.8 |
| 18.8 | 0.000 | 0.000 | 0.000 | 0.000 | 0.000 | 0.001 | 0.000 | 0.000 | 0.000 | 0.000 | 0.000 | 0.000 | 64.5 | 4.46 |
| 20.4 | 0.031 | 0.000 | 0.000 | 0.000 | 0.000 | 0.000 | 0.000 | 0.000 | 0.000 | 0.000 | 0.000 | 0.000 | 470 | 10.3 |
| 20.6 | 0.609 | 0.001 | 0.001 | 0.001 | 0.000 | 0.001 | 0.000 | 0.000 | 0.000 | 0.004 | 0.005 | 0.002 | 1380 | 30.1 |
| 20.8 | 2.174 | 0.002 | 0.003 | 0.003 | 0.001 | 0.002 | 0.000 | 0.000 | 0.002 | 0.013 | 0.022 | 0.005 | 2240 | 49.1 |
| 21.0 | 1.639 | 0.002 | 0.002 | 0.002 | 0.001 | 0.003 | 0.000 | 0.000 | 0.010 | 0.007 | 0.015 | 0.003 | 2060 | 45.2 |
| 21.2 | 0.405 | 0.001 | 0.001 | 0.001 | 0.000 | 0.001 | 0.000 | 0.000 | 0.007 | 0.001 | 0.002 | 0.000 | 1100 | 24.2 |
| 21.4 | 0.035 | 0.000 | 0.000 | 0.000 | 0.000 | 0.000 | 0.000 | 0.000 | 0.001 | 0.000 | 0.000 | 0.000 | 349 | 7.69 |
| 21.6 | 0.001 | 0.000 | 0.000 | 0.000 | 0.000 | 0.000 | 0.000 | 0.000 | 0.000 | 0.000 | 0.000 | 0.000 | 66.7 | 1.47 |
| 26.0 | 0.000 | 0.000 | 0.007 | 0.000 | 0.000 | 0.000 | 0.000 | 0.000 | 0.000 | 0.000 | 0.000 | 0.000 | 129 | 5.12 |
| 26.2 | 0.001 | 0.000 | 0.143 | 0.000 | 0.000 | 0.000 | 0.000 | 0.000 | 0.000 | 0.000 | 0.000 | 0.000 | 365 | 14.5 |
| 26.4 | 0.002 | 0.000 | 0.485 | 0.000 | 0.000 | 0.000 | 0.000 | 0.000 | 0.000 | 0.000 | 0.000 | 0.000 | 556 | 22.1 |
| 26.6 | 0.001 | 0.000 | 0.277 | 0.000 | 0.000 | 0.000 | 0.000 | 0.000 | 0.000 | 0.000 | 0.000 | 0.000 | 459 | 18.2 |
| 26.8 | 0.000 | 0.000 | 0.027 | 0.000 | 0.000 | 0.000 | 0.000 | 0.000 | 0.000 | 0.000 | 0.000 | 0.000 | 204 | 8.1 |

The peaks at 1.5 keV are below. A peak's place in LAK is the energy that has the same share of the electrons above it.

| Phase | Binding energy (eV) | In LAK (eV) | Height (b/eV per atom) | Made of |
| --- | --- | --- | --- | --- |
| Cs2KTlF6 | 0.9 ± <0.1 | 0.9 | 522 | F p 63%, Tl d 18%, Cs p 16% |
| Cs2KTlF6 | 4.8 ± 0.1 | 4.7 | 1680 | Cs p 97% |
| Cs2KTlF6 | 8.1 ± <0.1 | 8.1 | 4800 | Tl d 99% |
| Cs2KTlF6 | 9.3 ± <0.1 | 9.3 | 749 | K p 89%, Tl d 10% |
| Cs2KTlF6 | 18.2 ± 0.1 | 18.1 | 758 | Cs s 99% |
| Cs2KTlF6 | 20.9 ± 0.6 | 21.5 | 2310 | F s 97% |
| Cs2KTlF6 | 26.4 ± 0.3 | 26.7 | 556 | K s 100% |

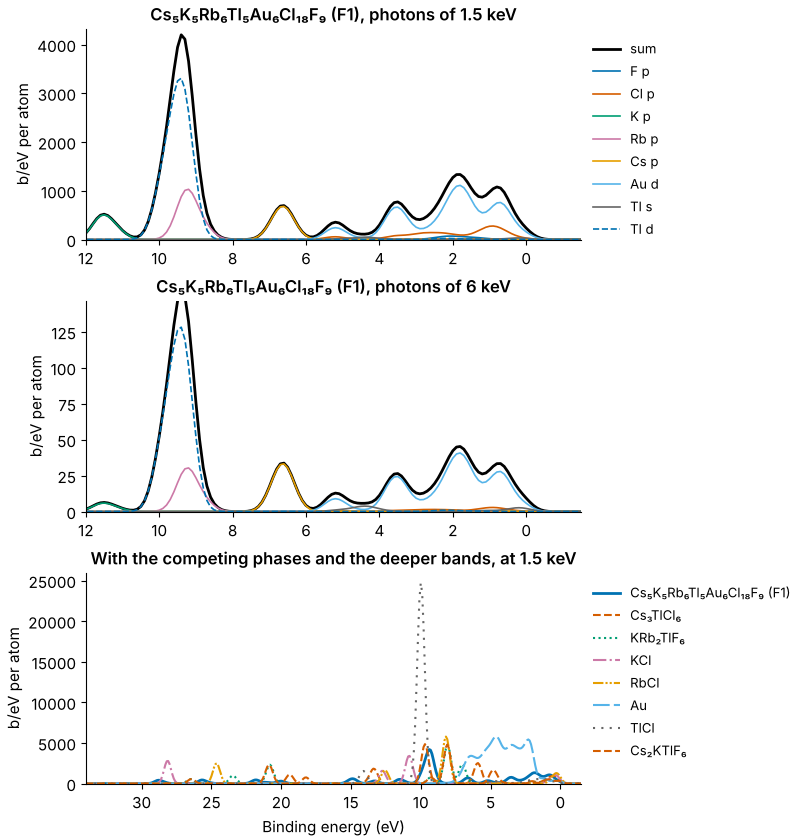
The valence photoemission of Cs5K5Rb6Tl5Au6Cl18F9 (F1) in r²SCAN without spin–orbit coupling, by orbital at two photon energies, and beside its competing phases. Each crystal's energies are counted from its own valence top, or Fermi level if it has no gap, and lines are drawn 0.6 eV wide. The first two panels are scaled to the upper band, so a deeper peak may run off them.

### Wall times

Each is the whole time from the start to the converged result. Like runs can differ several times over from one machine to another.

```
VASP, r²SCAN, valence states, Cs5K5Rb6Tl5Au6Cl18F9 (F1-176), 54 atoms, 500 eV, 3×3×3 k-points: 71.2 min on 16 virtual CPU cores (AMD EPYC)
VASP, LAK, valence states, Cs5K5Rb6Tl5Au6Cl18F9 (F1-176), 54 atoms, 500 eV, 3×3×3 k-points: 67.6 min on 16 virtual CPU cores (AMD EPYC)
VASP, r²SCAN, valence states, Cs3TlCl6, 80 atoms, 500 eV, 4×2×1 k-points: 56.1 min on 16 virtual CPU cores (AMD EPYC)
VASP, LAK, valence states, Cs3TlCl6, 80 atoms, 500 eV, 4×2×1 k-points: 66.3 min on 16 virtual CPU cores (AMD EPYC)
VASP, r²SCAN, valence states, KRb2TlF6, 20 atoms, 500 eV, 4×4×3 k-points: 3.1 min on 16 virtual CPU cores (AMD EPYC)
VASP, LAK, valence states, KRb2TlF6, 20 atoms, 500 eV, 4×4×3 k-points: 6.0 min on 16 virtual CPU cores (AMD EPYC)
VASP, r²SCAN, valence states, KCl, 2 atoms, 500 eV, 8×8×8 k-points: 0.12 min on 16 virtual CPU cores (AMD EPYC)
VASP, LAK, valence states, KCl, 2 atoms, 500 eV, 8×8×8 k-points: 0.20 min on 16 virtual CPU cores (AMD EPYC)
VASP, r²SCAN, valence states, RbCl, 2 atoms, 500 eV, 7×7×7 k-points: 0.50 min on 16 virtual CPU cores (Intel(R) Xeon(R) Processor @ 2.80GHz)
VASP, LAK, valence states, RbCl, 2 atoms, 500 eV, 7×7×7 k-points: 0.40 min on 16 virtual CPU cores (AMD EPYC)
VASP, r²SCAN, valence states, Au, 1 atoms, 500 eV, 16×16×16 k-points: 0.32 min on 16 virtual CPU cores (Intel(R) Xeon(R) Processor @ 2.80GHz)
VASP, LAK, valence states, Au, 1 atoms, 500 eV, 16×16×16 k-points: 0.23 min on 16 virtual CPU cores (AMD EPYC)
VASP, r²SCAN, valence states, TlCl, 2 atoms, 500 eV, 7×7×7 k-points: 1.1 min on 16 virtual CPU cores (AMD EPYC)
VASP, LAK, valence states, TlCl, 2 atoms, 500 eV, 7×7×7 k-points: 0.45 min on 16 virtual CPU cores (AMD EPYC)
VASP, r²SCAN, valence states, Cs2KTlF6, 10 atoms, 500 eV, 5×5×5 k-points: 1.2 min on 16 virtual CPU cores (AMD EPYC)
VASP, LAK, valence states, Cs2KTlF6, 10 atoms, 500 eV, 5×5×5 k-points: 2.7 min on 16 virtual CPU cores (AMD EPYC)
```

## X-ray absorption at the K edges of Cs5K5Rb6Tl5Au6Cl18F9, polymorph F1

At a K edge an X-ray lifts a 1s electron into the empty states that have p character at the same atom. The edge's place follows the atom's charge, and its shape the neighbours' arrangement, so it is a fingerprint of the site that needs no long-range order. An electron-loss spectrum at small angles has the same shape.

The hole pulls those states down, so it is put in. For each absorbing site a supercell is converged in r²SCAN at a cutoff of 450 eV, with the atoms held and one electron taken from that atom's 1s shell. With that density held, many more bands are found on a mesh at least as fine, and VASP sums the dipole transitions into the imaginary permittivity ε₂. It prints that multiplied by the factor CH_AMPLIFICATION, and the cross-section is σ = ωε₂V/c, with V the supercell's volume.

A transition's energy is the cost of making the hole, plus the empty level's own energy, which in a metal is counted from the Fermi level. That holds a constant of the absorber's PAW file, so only differences between crystals have meaning. The absorbing atom can have a fuller PAW file than the others, with its hole or without, so one supercell's energy and count of electrons can differ from one absorbing element to the next. The holes are made on sites that are picked to differ in the ground state's core levels and in neighbours, and each stands for the sites that are most like it in both. Quadrupole transitions, spin–orbit coupling, vibrations, multiplets and the hole's lifetime are left out.

Ordering of polymorph F1: F1-176, P1, 54 atoms, standing for orderings with 93% of the polymorph's weight at 300 K. Taken as metals: Au.

For reference, Cs3TlCl6, KRb2TlF6, KCl, RbCl, Au, TlCl and Cs2KTlF6 are relaxed in the same way and put through the same calculation. They made up the lowest mixture of competing phases at 0 K in the learned potential of the structure search. DFT may favour another mixture, so a sample that split could hold other phases, with other spectra.

### Cs5K5Rb6Tl5Au6Cl18F9, polymorph F1, ordering F1-176

Within 0.02 Å its space group is P1, and its cell of 54 atoms has these vectors in Å, which fix x, y and z: a₁ = (11.5273, -0.0533, 0.1562); a₂ = (0.0188, 12.5632, -0.0003); a₃ = (4.4267, 5.6505, 10.7793). Each atom's number in VASP's tables for this cell (a supercell has its own), its site and its fractional coordinates are:

(This output is printed above, under “Field gradients at the nuclei of Cs5K5Rb6Tl5Au6Cl18F9, polymorph F1”.)

(This table is printed above, under “NMR shieldings of Cs5K5Rb6Tl5Au6Cl18F9, polymorph F1”.)

Its holes are made in a supercell of 54 atoms, in which a hole's images lie at least 11.5 Å away. The electron leaves the cell, whose charge a uniform background cancels.

With this electronic permittivity, from r²SCAN for independent particles, the images' energy is 0.561 eV.

```
  frequency dependent      REAL DIELECTRIC FUNCTION (independent particle, no local field effects) density-density
     E(ev)        X           Y           Z
  ------------------------------------------------
    0.000000    3.197691    3.177619    3.183121
```

Only the diagonal is shown and used.

A hole in F1's 1s shell, on a 2×2×2 mesh. The settings with the hole are below, and then the last cycles without it and with it.

(This output is printed above, under “Core-level photoemission of Cs5K5Rb6Tl5Au6Cl18F9, polymorph F1”.)

The transitions use 1080 bands on a 3×3×3 mesh, and are amplified 20000 times. These are VASP's rows round the strongest, with the energy in eV on its own scale and ε₂ along xx, yy and zz, cut of the off-diagonal columns, which aren't used:

```
    666.932668771086      0.042370913349      0.312067567855      0.184909530943
    666.955418770691      0.047843840855      0.299158857522      0.219260050895
    666.978168770297      0.051721624064      0.313738854556      0.252890689047
    667.000918769902      0.060097888767      0.373708180826      0.317398016526
    667.023668769507      0.075925435072      0.474645243647      0.419037392373
    667.046418769113      0.094418901961      0.579263000272      0.511084477993
    667.069168768718      0.109790895303      0.648967631206      0.535769657240
    667.091918768323      0.115402381947      0.654071144552      0.481138756173
    667.114668767928      0.103376178976      0.574138996684      0.381067171613
    667.137418767534      0.077534299798      0.432243739797      0.281834842688
    667.160168767139      0.055867786486      0.304242444364      0.224225747221
    667.182918766744      0.049211557393      0.247695878636      0.223937807788
    667.205668766350      0.050909096703      0.255228503706      0.261105895268
```

In the strongest row the mean of xx, yy and zz is 0.432, so before any further broadening σ = 667.1 eV × (0.432/20000) × 1552 Å³/(ħc = 1973.3 eV Å) = 1.13 Mb, as 1 Å² is 100 Mb. The table's scale differs from the bands' by a constant, and on theirs that row is at 3.69 eV.

With the PAW file's arbitrary constant, the hole changes the energy by (-1220.204) − (-1042.565) = -177.640 eV, and the lowest empty level is at 2.540 eV. So on the scale with that constant, which isn't the photon's energy, the transitions begin at -175.100 eV. This site stands for F1.

A hole in F3's 1s shell, on a 2×2×2 mesh. The settings with the hole are below, and then the last cycles without it and with it.

(This output is printed above, under “Core-level photoemission of Cs5K5Rb6Tl5Au6Cl18F9, polymorph F1”.)

The transitions use 1080 bands on a 3×3×3 mesh, and are amplified 20000 times. These are VASP's rows round the strongest, with the energy in eV on its own scale and ε₂ along xx, yy and zz, cut of the off-diagonal columns, which aren't used:

```
    665.638891923515      0.000378051429      0.002362326663      0.000027942541
    665.661650457668      0.002590419648      0.016440027925      0.000188903506
    665.684408991822      0.012187208991      0.077792369676      0.000880053207
    665.707167525976      0.039378832577      0.251918289540      0.002802269397
    665.729926060130      0.088861558418      0.565654507316      0.006189671443
    665.752684594284      0.143467271293      0.897919396179      0.009700721089
    665.775443128438      0.170434307514      1.033011768638      0.011102907716
    665.798201662592      0.152045251846      0.881477424211      0.009518733116
    665.820960196746      0.101809258516      0.563001168746      0.006154640111
    665.843718730899      0.050061307368      0.265986178850      0.002949923545
    665.866477265053      0.017537730349      0.090565899323      0.001016751060
    665.889235799207      0.004263510700      0.021622242839      0.000244839321
    665.911994333361      0.000706271175      0.003543377692      0.000040345571
```

In the strongest row the mean of xx, yy and zz is 0.405, so before any further broadening σ = 665.8 eV × (0.405/20000) × 1552 Å³/(ħc = 1973.3 eV Å) = 1.06 Mb, as 1 Å² is 100 Mb. The table's scale differs from the bands' by a constant, and on theirs that row is at 2.39 eV.

With the PAW file's arbitrary constant, the hole changes the energy by (-1220.448) − (-1042.567) = -177.881 eV, and the lowest empty level is at 2.015 eV. So on the scale with that constant, which isn't the photon's energy, the transitions begin at -175.867 eV. This site stands for F3.

A hole in F4's 1s shell, on a 2×2×2 mesh. The settings with the hole are below, and then the last cycles without it and with it.

(This output is printed above, under “Core-level photoemission of Cs5K5Rb6Tl5Au6Cl18F9, polymorph F1”.)

The transitions use 1080 bands on a 3×3×3 mesh, and are amplified 20000 times. These are VASP's rows round the strongest, with the energy in eV on its own scale and ε₂ along xx, yy and zz, cut of the off-diagonal columns, which aren't used:

```
    666.214440047454      0.002368695661      0.039366739830      0.137112375722
    666.237275890988      0.001785571235      0.028746023810      0.113624719364
    666.260111734521      0.002285859212      0.026494937082      0.132513621773
    666.282947578055      0.006252617074      0.057897975759      0.322662656362
    666.305783421589      0.015532710522      0.137492546134      0.771891777164
    666.328619265123      0.026967743864      0.234939230379      1.312885437222
    666.351455108656      0.031873684666      0.276831057096      1.525330020996
    666.374290952190      0.025764204030      0.230877244692      1.208808525195
    666.397126795724      0.014784010005      0.154020413899      0.658952383051
    666.419962639258      0.007210056300      0.113683937455      0.258477535147
    666.442798482791      0.004718972205      0.113696917560      0.091989265497
    666.465634326325      0.004638737564      0.121885038251      0.054732783321
    666.488470169859      0.005204742617      0.128080414990      0.065302136192
```

In the strongest row the mean of xx, yy and zz is 0.611, so before any further broadening σ = 666.4 eV × (0.611/20000) × 1552 Å³/(ħc = 1973.3 eV Å) = 1.6 Mb, as 1 Å² is 100 Mb. The table's scale differs from the bands' by a constant, and on theirs that row is at 2.97 eV.

With the PAW file's arbitrary constant, the hole changes the energy by (-1220.119) − (-1042.565) = -177.554 eV, and the lowest empty level is at 2.584 eV. So on the scale with that constant, which isn't the photon's energy, the transitions begin at -174.971 eV. This site stands for F4.

A hole in F5's 1s shell, on a 2×2×2 mesh. The settings with the hole are below, and then the last cycles without it and with it.

(This output is printed above, under “Core-level photoemission of Cs5K5Rb6Tl5Au6Cl18F9, polymorph F1”.)

The transitions use 1080 bands on a 3×3×3 mesh, and are amplified 20000 times. These are VASP's rows round the strongest, with the energy in eV on its own scale and ε₂ along xx, yy and zz, cut of the off-diagonal columns, which aren't used:

```
    668.796216736520      0.327756554377      0.410421368864      0.234903111391
    668.818987776428      0.340985234742      0.510684298371      0.281671799325
    668.841758816337      0.344172949598      0.535291315632      0.323086390758
    668.864529856246      0.354976759710      0.515904973671      0.385578780018
    668.887300896155      0.398999888039      0.513643294082      0.505711121732
    668.910071936064      0.457491181544      0.533247959275      0.640284418613
    668.932842975973      0.484332718368      0.546652964003      0.686115392771
    668.955614015882      0.468169041962      0.542327301238      0.608762739533
    668.978385055791      0.433602151288      0.523997477654      0.477427506206
    669.001156095699      0.397779208953      0.505018553991      0.367166456009
    669.023927135608      0.359587187012      0.497154942993      0.294299116646
    669.046698175517      0.308075083865      0.490180779542      0.237178764194
    669.069469215426      0.240152502016      0.471546991918      0.179833165777
```

In the strongest row the mean of xx, yy and zz is 0.572, so before any further broadening σ = 668.9 eV × (0.572/20000) × 1552 Å³/(ħc = 1973.3 eV Å) = 1.51 Mb, as 1 Å² is 100 Mb. The table's scale differs from the bands' by a constant, and on theirs that row is at 5.55 eV.

With the PAW file's arbitrary constant, the hole changes the energy by (-1220.695) − (-1042.563) = -178.133 eV, and the lowest empty level is at 2.593 eV. So on the scale with that constant, which isn't the photon's energy, the transitions begin at -175.539 eV. This site stands for F5.

A hole in F6's 1s shell, on a 2×2×2 mesh. The settings with the hole are below, and then the last cycles without it and with it.

(This output is printed above, under “Core-level photoemission of Cs5K5Rb6Tl5Au6Cl18F9, polymorph F1”.)

The transitions use 1080 bands on a 3×3×3 mesh, and are amplified 20000 times. These are VASP's rows round the strongest, with the energy in eV on its own scale and ε₂ along xx, yy and zz, cut of the off-diagonal columns, which aren't used:

```
    665.985104437471      0.003887501869      0.316916338579      0.048507600829
    666.007917288051      0.006481111987      0.482162789176      0.090294472786
    666.030730138632      0.010632495070      0.570861858710      0.144479165407
    666.053542989212      0.020621704342      0.570844328322      0.220953888861
    666.076355839792      0.040839342430      0.545663231887      0.340256177789
    666.099168690373      0.066398580294      0.543414036514      0.480816645408
    666.121981540953      0.080840164054      0.515568937254      0.546250246440
    666.144794391533      0.072071487946      0.399174504967      0.464548485666
    666.167607242114      0.046956330488      0.232016063870      0.289183089634
    666.190420092694      0.022352251878      0.098846062813      0.131273227326
    666.213232943274      0.007731036703      0.030775848880      0.043356561143
    666.236045793855      0.001919189411      0.006981744139      0.010337204970
    666.258858644435      0.000336952051      0.001142150929      0.001758055218
```

In the strongest row the mean of xx, yy and zz is 0.381, so before any further broadening σ = 666.1 eV × (0.381/20000) × 1552 Å³/(ħc = 1973.3 eV Å) = 0.998 Mb, as 1 Å² is 100 Mb. The table's scale differs from the bands' by a constant, and on theirs that row is at 2.74 eV.

With the PAW file's arbitrary constant, the hole changes the energy by (-1220.205) − (-1042.568) = -177.637 eV, and the lowest empty level is at 2.095 eV. So on the scale with that constant, which isn't the photon's energy, the transitions begin at -175.542 eV. This site stands for F6.

A hole in F7's 1s shell, on a 2×2×2 mesh. The settings with the hole are below, and then the last cycles without it and with it.

(This output is printed above, under “Core-level photoemission of Cs5K5Rb6Tl5Au6Cl18F9, polymorph F1”.)

The transitions use 1080 bands on a 3×3×3 mesh, and are amplified 20000 times. These are VASP's rows round the strongest, with the energy in eV on its own scale and ε₂ along xx, yy and zz, cut of the off-diagonal columns, which aren't used:

```
    666.197941801226      0.427924984125      0.070347767824      0.129270871663
    666.220712058657      0.480482308985      0.091555217287      0.147349728980
    666.243482316088      0.442154520126      0.111867841699      0.139725775097
    666.266252573519      0.338211231902      0.157298902129      0.113602220770
    666.289022830950      0.246410622566      0.262454512061      0.092451147812
    666.311793088381      0.197193794216      0.429975895198      0.082418532759
    666.334563345811      0.168677349638      0.583116405430      0.072938053532
    666.357333603242      0.136860499628      0.605981215372      0.058430099793
    666.380103860673      0.107141513044      0.489748619812      0.048682704591
    666.402874118104      0.104733868460      0.367029449962      0.058727882079
    666.425644375535      0.133763456755      0.331971809159      0.086573982353
    666.448414632966      0.161434197158      0.329704391548      0.106433695946
    666.471184890397      0.155850657640      0.278337108349      0.096591364883
```

In the strongest row the mean of xx, yy and zz is 0.275, so before any further broadening σ = 666.3 eV × (0.275/20000) × 1552 Å³/(ħc = 1973.3 eV Å) = 0.721 Mb, as 1 Å² is 100 Mb. The table's scale differs from the bands' by a constant, and on theirs that row is at 2.95 eV.

With the PAW file's arbitrary constant, the hole changes the energy by (-1220.271) − (-1042.563) = -177.708 eV, and the lowest empty level is at 2.436 eV. So on the scale with that constant, which isn't the photon's energy, the transitions begin at -175.272 eV. This site stands for F7.

A hole in F8's 1s shell, on a 2×2×2 mesh. The settings with the hole are below, and then the last cycles without it and with it.

(This output is printed above, under “Core-level photoemission of Cs5K5Rb6Tl5Au6Cl18F9, polymorph F1”.)

The transitions use 1080 bands on a 3×3×3 mesh, and are amplified 20000 times. These are VASP's rows round the strongest, with the energy in eV on its own scale and ε₂ along xx, yy and zz, cut of the off-diagonal columns, which aren't used:

```
    668.456487673088      0.220049350969      0.130740150388      0.023537134511
    668.479266562303      0.334402834134      0.168185555277      0.030802646716
    668.502045451518      0.444397404323      0.201352072723      0.038850380685
    668.524824340733      0.522835353926      0.220869983697      0.047558046162
    668.547603229948      0.575087005778      0.233688054716      0.056924840210
    668.570382119163      0.618850813490      0.246521705629      0.064012885948
    668.593161008379      0.653125870273      0.253745255963      0.065427771941
    668.615939897594      0.644534506110      0.243068891486      0.060886177076
    668.638718786809      0.565631191632      0.212019604952      0.053443268938
    668.661497676024      0.458874904168      0.179489625904      0.049765102497
    668.684276565239      0.395265575062      0.169305539947      0.055108049322
    668.707055454454      0.370206366202      0.181045559179      0.064254498044
    668.729834343669      0.329192558364      0.194427090349      0.066732449787
```

In the strongest row the mean of xx, yy and zz is 0.324, so before any further broadening σ = 668.6 eV × (0.324/20000) × 1552 Å³/(ħc = 1973.3 eV Å) = 0.852 Mb, as 1 Å² is 100 Mb. The table's scale differs from the bands' by a constant, and on theirs that row is at 5.21 eV.

With the PAW file's arbitrary constant, the hole changes the energy by (-1220.505) − (-1042.563) = -177.942 eV, and the lowest empty level is at 2.604 eV. So on the scale with that constant, which isn't the photon's energy, the transitions begin at -175.338 eV. This site stands for F8.

A hole in F9's 1s shell, on a 2×2×2 mesh. The settings with the hole are below, and then the last cycles without it and with it.

(This output is printed above, under “Core-level photoemission of Cs5K5Rb6Tl5Au6Cl18F9, polymorph F1”.)

The transitions use 1080 bands on a 3×3×3 mesh, and are amplified 20000 times. These are VASP's rows round the strongest, with the energy in eV on its own scale and ε₂ along xx, yy and zz, cut of the off-diagonal columns, which aren't used:

```
    666.181452493787      0.127674001502      0.069888064233      0.048782844629
    666.204239831463      0.096399948539      0.135522039976      0.092101577946
    666.227027169140      0.105918515398      0.245660260356      0.146061112856
    666.249814506816      0.102416876469      0.417106590631      0.189732377392
    666.272601844493      0.078369276267      0.665064432359      0.212891162222
    666.295389182169      0.051455961158      0.914987052559      0.214347799426
    666.318176519845      0.033880991806      0.986059116455      0.185776407666
    666.340963857522      0.023347027877      0.794526401608      0.128628487925
    666.363751195198      0.014865087313      0.476479748967      0.068413561319
    666.386538532875      0.007864761817      0.215995253201      0.028085537858
    666.409325870551      0.003301295753      0.075258798695      0.009127358426
    666.432113208227      0.001106953512      0.020387433986      0.002534290512
    666.454900545904      0.000658341761      0.005779667333      0.001717209164
```

In the strongest row the mean of xx, yy and zz is 0.402, so before any further broadening σ = 666.3 eV × (0.402/20000) × 1552 Å³/(ħc = 1973.3 eV Å) = 1.05 Mb, as 1 Å² is 100 Mb. The table's scale differs from the bands' by a constant, and on theirs that row is at 2.94 eV.

With the PAW file's arbitrary constant, the hole changes the energy by (-1220.366) − (-1042.569) = -177.797 eV, and the lowest empty level is at 2.528 eV. So on the scale with that constant, which isn't the photon's energy, the transitions begin at -175.269 eV. This site stands for F2, F9.

A hole in Cl1's 1s shell, on a 2×2×2 mesh. The settings with the hole are below, and then the last cycles without it and with it.

```
ENCUT = 450
LREAL = Auto
NBANDS = 205
ISMEAR = 0
SIGMA = 0.03
METAGGA = R2SCAN
ICORELEVEL = 2
CLNT = 2
CLN = 1
CLL = 0
CLZ = 1
NELECT = 392.0

       N       E                     dE             d eps       ncg     rms          rms(c)
DAV:   7    -0.104259698876E+04    0.14301E-03   -0.15074E-03  3525   0.124E-01    0.565E-02
DAV:   8    -0.104259696850E+04    0.20262E-04   -0.22147E-04  3105   0.453E-02
   1 F= -.10425970E+04 E0= -.10425970E+04  d E =-.273074E-14
the core state eigenenergies are
  10-  1s  -2776.5423  2s   -254.5825  2p   -193.4713

       N       E                     dE             d eps       ncg     rms          rms(c)
DAV:  14    -0.101661827869E+04   -0.72863E-04   -0.35887E-04  3360   0.519E-02    0.427E-02
DAV:  15    -0.101661826902E+04    0.96623E-05   -0.85822E-05  2415   0.268E-02
   1 F= -.10166183E+04 E0= -.10166183E+04  d E =-.251569E-13
```

The transitions use 1080 bands on a 3×3×3 mesh, and are amplified 300000 times. These are VASP's rows round the strongest, with the energy in eV on its own scale and ε₂ along xx, yy and zz, cut of the off-diagonal columns, which aren't used:

```
   2757.140492466582      0.140789528819      0.157918237186      0.345986859161
   2757.163506305940      0.179937729099      0.166617634202      0.311987271144
   2757.186520145298      0.231689264170      0.183721194880      0.292631755979
   2757.209533984657      0.297353181312      0.223213093946      0.269055219888
   2757.232547824015      0.367466191619      0.296287385999      0.245854083381
   2757.255561663374      0.404391016631      0.381925937510      0.230605328959
   2757.278575502732      0.386275482544      0.447053118722      0.213553929952
   2757.301589342091      0.341032521730      0.474540853927      0.191574693598
   2757.324603181449      0.299114447743      0.456847510835      0.176433062794
   2757.347617020807      0.264905542358      0.405585944334      0.171112760995
   2757.370630860166      0.235555664501      0.354256626758      0.164737838695
   2757.393644699524      0.206766444350      0.320648407366      0.150879626266
   2757.416658538883      0.174090883946      0.291804393622      0.131614977083
```

In the strongest row the mean of xx, yy and zz is 0.349, so before any further broadening σ = 2757.3 eV × (0.349/300000) × 1552 Å³/(ħc = 1973.3 eV Å) = 0.252 Mb, as 1 Å² is 100 Mb. The table's scale differs from the bands' by a constant, and on theirs that row is at 6.06 eV.

With the PAW file's arbitrary constant, the hole changes the energy by (-1016.618) − (-1042.597) = 25.979 eV, and the lowest empty level is at 2.457 eV. So on the scale with that constant, which isn't the photon's energy, the transitions begin at 28.435 eV. This site stands for Cl1, Cl3, Cl11.

A hole in Cl2's 1s shell, on a 2×2×2 mesh. The settings with the hole are below, and then the last cycles without it and with it.

```
ENCUT = 450
LREAL = Auto
NBANDS = 205
ISMEAR = 0
SIGMA = 0.03
METAGGA = R2SCAN
ICORELEVEL = 2
CLNT = 2
CLN = 1
CLL = 0
CLZ = 1
NELECT = 392.0

       N       E                     dE             d eps       ncg     rms          rms(c)
DAV:   7    -0.104258825929E+04    0.13686E-03   -0.14621E-03  3480   0.122E-01    0.559E-02
DAV:   8    -0.104258823808E+04    0.21209E-04   -0.22001E-04  3105   0.458E-02
   1 F= -.10425882E+04 E0= -.10425882E+04  d E =-.111071E-14
the core state eigenenergies are
  10-  1s  -2778.2919  2s   -256.2687  2p   -195.1631

       N       E                     dE             d eps       ncg     rms          rms(c)
DAV:  13    -0.101518124129E+04   -0.11299E-03   -0.80366E-04  4170   0.974E-02    0.374E-02
DAV:  14    -0.101518127862E+04   -0.37331E-04   -0.43225E-04  3750   0.547E-02
   1 F= -.10151813E+04 E0= -.10151813E+04  d E =-.143217E-12
```

The transitions use 1080 bands on a 3×3×3 mesh, and are amplified 300000 times. These are VASP's rows round the strongest, with the energy in eV on its own scale and ε₂ along xx, yy and zz, cut of the off-diagonal columns, which aren't used:

```
   2752.601476120225      0.001154480274      0.000038487516      0.001475233018
   2752.624495266903      0.012304729612      0.000410141481      0.015727287622
   2752.647514413581      0.086613788011      0.002887183100      0.110738620905
   2752.670533560260      0.402595967120      0.013423978715      0.514912896072
   2752.693552706938      1.235510696032      0.041217404078      1.580825177344
   2752.716571853616      2.502870775349      0.083558208463      3.203817574821
   2752.739591000294      3.346269401181      0.111819327844      4.285477606569
   2752.762610146972      2.952072860059      0.098757420052      3.782587125088
   2752.785629293650      1.718099832873      0.057550678147      2.202651178271
   2752.808648440329      0.659530378374      0.022123772999      0.846012354988
   2752.831667587007      0.166953025779      0.005609104810      0.214282630233
   2752.854686733685      0.027863276389      0.000937665833      0.035783178124
   2752.877705880363      0.003065139517      0.000103326999      0.003938686818
```

In the strongest row the mean of xx, yy and zz is 2.58, so before any further broadening σ = 2752.7 eV × (2.58/300000) × 1552 Å³/(ħc = 1973.3 eV Å) = 1.86 Mb, as 1 Å² is 100 Mb. The table's scale differs from the bands' by a constant, and on theirs that row is at 1.52 eV.

With the PAW file's arbitrary constant, the hole changes the energy by (-1015.181) − (-1042.588) = 27.407 eV, and the lowest empty level is at 1.516 eV. So on the scale with that constant, which isn't the photon's energy, the transitions begin at 28.923 eV. This site stands for Cl2, Cl6, Cl14, Cl18.

A hole in Cl5's 1s shell, on a 2×2×2 mesh. The settings with the hole are below, and then the last cycles without it and with it.

```
ENCUT = 450
LREAL = Auto
NBANDS = 205
ISMEAR = 0
SIGMA = 0.03
METAGGA = R2SCAN
ICORELEVEL = 2
CLNT = 2
CLN = 1
CLL = 0
CLZ = 1
NELECT = 392.0

       N       E                     dE             d eps       ncg     rms          rms(c)
DAV:   7    -0.104258685585E+04    0.13880E-03   -0.14685E-03  3525   0.122E-01    0.564E-02
DAV:   8    -0.104258683483E+04    0.21013E-04   -0.22081E-04  3105   0.455E-02
   1 F= -.10425868E+04 E0= -.10425868E+04  d E =-.262337E-14
the core state eigenenergies are
  10-  1s  -2778.4292  2s   -256.4244  2p   -195.3171

       N       E                     dE             d eps       ncg     rms          rms(c)
DAV:  12    -0.101497928358E+04    0.21779E-03   -0.17506E-03  3600   0.113E-01    0.100E-01
DAV:  13    -0.101497929078E+04   -0.71964E-05   -0.46424E-04  3975   0.546E-02
   1 F= -.10149793E+04 E0= -.10149793E+04  d E =-.188073E-11
```

The transitions use 1080 bands on a 3×3×3 mesh, and are amplified 300000 times. These are VASP's rows round the strongest, with the energy in eV on its own scale and ε₂ along xx, yy and zz, cut of the off-diagonal columns, which aren't used:

```
   2752.286345607985      0.001265638585      0.000036601942      0.001887372341
   2752.309374946714      0.012564847003      0.000364382786      0.018733449364
   2752.332404285444      0.082841882038      0.002412562002      0.123475705856
   2752.355433624174      0.364269126604      0.010675242612      0.542707639199
   2752.378462962904      1.074520781938      0.031777010702      1.599895203516
   2752.401492301633      2.142457558327      0.064157153616      3.187320002303
   2752.424521640363      2.912868990607      0.088647627824      4.328809960414
   2752.447550979093      2.723598780065      0.084491626433      4.042390505822
   2752.470580317823      1.761999414612      0.055800572688      2.611588138235
   2752.493609656553      0.789862747226      0.025520240941      1.169149528734
   2752.516638995282      0.244429783209      0.008037725244      0.361378320411
   2752.539668334012      0.051815521336      0.001728225039      0.076534670371
   2752.562697672742      0.007453967572      0.000251282700      0.011002234346
```

In the strongest row the mean of xx, yy and zz is 2.44, so before any further broadening σ = 2752.4 eV × (2.44/300000) × 1552 Å³/(ħc = 1973.3 eV Å) = 1.76 Mb, as 1 Å² is 100 Mb. The table's scale differs from the bands' by a constant, and on theirs that row is at 1.21 eV.

With the PAW file's arbitrary constant, the hole changes the energy by (-1014.979) − (-1042.587) = 27.608 eV, and the lowest empty level is at 1.198 eV. So on the scale with that constant, which isn't the photon's energy, the transitions begin at 28.806 eV. This site stands for Cl5, Cl10, Cl15, Cl16.

A hole in Cl8's 1s shell, on a 2×2×2 mesh. The settings with the hole are below, and then the last cycles without it and with it.

```
ENCUT = 450
LREAL = Auto
NBANDS = 205
ISMEAR = 0
SIGMA = 0.03
METAGGA = R2SCAN
ICORELEVEL = 2
CLNT = 2
CLN = 1
CLL = 0
CLZ = 1
NELECT = 392.0

       N       E                     dE             d eps       ncg     rms          rms(c)
DAV:   7    -0.104259676356E+04    0.14076E-03   -0.15040E-03  3495   0.123E-01    0.565E-02
DAV:   8    -0.104259674334E+04    0.20214E-04   -0.22011E-04  3105   0.455E-02
   1 F= -.10425967E+04 E0= -.10425967E+04  d E =-.292954E-14
the core state eigenenergies are
  10-  1s  -2776.5900  2s   -254.6279  2p   -193.5169

       N       E                     dE             d eps       ncg     rms          rms(c)
DAV:  13    -0.101665847207E+04    0.14104E-04   -0.93622E-04  3360   0.822E-02    0.604E-02
DAV:  14    -0.101665847211E+04   -0.38875E-07   -0.12613E-04  2940   0.366E-02
   1 F= -.10166585E+04 E0= -.10166585E+04  d E =-.480010E-23
```

The transitions use 1080 bands on a 3×3×3 mesh, and are amplified 300000 times. These are VASP's rows round the strongest, with the energy in eV on its own scale and ε₂ along xx, yy and zz, cut of the off-diagonal columns, which aren't used:

```
   2754.197682278949      0.017648357889      0.013359027534      0.028025187166
   2754.220728785625      0.031086491749      0.024202839886      0.040047482756
   2754.243775292301      0.059473453047      0.045321008526      0.052487835583
   2754.266821798977      0.120930869264      0.083641441775      0.064504036678
   2754.289868305652      0.232182384125      0.142866425167      0.072420847046
   2754.312914812328      0.370377157083      0.209407170705      0.074587783051
   2754.335961319004      0.448997571453      0.243278907400      0.071006126005
   2754.359007825680      0.397290531395      0.215011787931      0.060942049632
   2754.382054332356      0.256223004025      0.146742789332      0.046454536211
   2754.405100839032      0.126049209410      0.084091409859      0.033666188357
   2754.428147345707      0.056604384884      0.047981955777      0.028652877303
   2754.451193852383      0.035922518990      0.031941548729      0.031899202212
   2754.474240359059      0.036439838413      0.023364713976      0.035866963953
```

In the strongest row the mean of xx, yy and zz is 0.254, so before any further broadening σ = 2754.3 eV × (0.254/300000) × 1552 Å³/(ħc = 1973.3 eV Å) = 0.184 Mb, as 1 Å² is 100 Mb. The table's scale differs from the bands' by a constant, and on theirs that row is at 3.12 eV.

With the PAW file's arbitrary constant, the hole changes the energy by (-1016.658) − (-1042.597) = 25.938 eV, and the lowest empty level is at 2.572 eV. So on the scale with that constant, which isn't the photon's energy, the transitions begin at 28.510 eV. This site stands for Cl8.

A hole in Cl9's 1s shell, on a 2×2×2 mesh. The settings with the hole are below, and then the last cycles without it and with it.

```
ENCUT = 450
LREAL = Auto
NBANDS = 205
ISMEAR = 0
SIGMA = 0.03
METAGGA = R2SCAN
ICORELEVEL = 2
CLNT = 2
CLN = 1
CLL = 0
CLZ = 1
NELECT = 392.0

       N       E                     dE             d eps       ncg     rms          rms(c)
DAV:   7    -0.104258819172E+04    0.14719E-03   -0.15393E-03  3360   0.125E-01    0.565E-02
DAV:   8    -0.104258817448E+04    0.17244E-04   -0.22868E-04  3105   0.463E-02
   1 F= -.10425882E+04 E0= -.10425882E+04  d E =-.165763E-14
the core state eigenenergies are
  10-  1s  -2778.2417  2s   -256.2371  2p   -195.1298

       N       E                     dE             d eps       ncg     rms          rms(c)
DAV:  12    -0.101509695423E+04   -0.44966E-04   -0.72316E-04  3615   0.763E-02    0.900E-02
DAV:  13    -0.101509696940E+04   -0.15176E-04   -0.44915E-04  3690   0.670E-02
   1 F= -.10150970E+04 E0= -.10150970E+04  d E =-.818483E-13
```

The transitions use 1080 bands on a 3×3×3 mesh, and are amplified 300000 times. These are VASP's rows round the strongest, with the energy in eV on its own scale and ε₂ along xx, yy and zz, cut of the off-diagonal columns, which aren't used:

```
   2752.421337795357      0.000059138962      0.000146298315      0.002969779993
   2752.444364949654      0.000603383934      0.001493696210      0.030313851517
   2752.467392103952      0.004085294788      0.010120203289      0.205357395999
   2752.490419258250      0.018386599019      0.045577324086      0.924854752140
   2752.513446412548      0.055101026211      0.136666473711      2.773720631481
   2752.536473566846      0.110120424974      0.273267265101      5.548096346061
   2752.559500721144      0.146949370172      0.364802940288      7.410566556994
   2752.582527875441      0.131041254608      0.325399538175      6.614882740147
   2752.605555029739      0.078107752329      0.193984426586      3.946817999087
   2752.628582184037      0.031107478913      0.077259076650      1.573438032289
   2752.651609338335      0.008269962417      0.020537843696      0.418696100191
   2752.674636492633      0.001465485261      0.003638841695      0.074259932672
   2752.697663646930      0.000172791190      0.000428951052      0.008762577445
```

In the strongest row the mean of xx, yy and zz is 2.64, so before any further broadening σ = 2752.6 eV × (2.64/300000) × 1552 Å³/(ħc = 1973.3 eV Å) = 1.91 Mb, as 1 Å² is 100 Mb. The table's scale differs from the bands' by a constant, and on theirs that row is at 1.34 eV.

With the PAW file's arbitrary constant, the hole changes the energy by (-1015.097) − (-1042.588) = 27.491 eV, and the lowest empty level is at 1.335 eV. So on the scale with that constant, which isn't the photon's energy, the transitions begin at 28.826 eV. This site stands for Cl9.

A hole in Cl12's 1s shell, on a 2×2×2 mesh. The settings with the hole are below, and then the last cycles without it and with it.

```
ENCUT = 450
LREAL = Auto
NBANDS = 205
ISMEAR = 0
SIGMA = 0.03
METAGGA = R2SCAN
ICORELEVEL = 2
CLNT = 2
CLN = 1
CLL = 0
CLZ = 1
NELECT = 392.0

       N       E                     dE             d eps       ncg     rms          rms(c)
DAV:   7    -0.104258760488E+04    0.13799E-03   -0.14857E-03  3480   0.123E-01    0.565E-02
DAV:   8    -0.104258758358E+04    0.21294E-04   -0.22356E-04  3105   0.460E-02
   1 F= -.10425876E+04 E0= -.10425876E+04  d E =-.773017E-14
the core state eigenenergies are
  10-  1s  -2778.1983  2s   -256.1774  2p   -195.0716

       N       E                     dE             d eps       ncg     rms          rms(c)
DAV:  13    -0.101527017444E+04    0.89138E-05   -0.77438E-04  3705   0.944E-02    0.608E-02
DAV:  14    -0.101527014486E+04    0.29577E-04   -0.20015E-04  3255   0.453E-02
   1 F= -.10152701E+04 E0= -.10152701E+04  d E =-.226744E-17
```

The transitions use 1080 bands on a 3×3×3 mesh, and are amplified 300000 times. These are VASP's rows round the strongest, with the energy in eV on its own scale and ε₂ along xx, yy and zz, cut of the off-diagonal columns, which aren't used:

```
   2752.571943247684      0.002800159160      0.000121266605      0.004872480881
   2752.594944616822      0.025484392443      0.001106553562      0.044326765966
   2752.617945985958      0.153119695156      0.006665904864      0.266226559159
   2752.640947355095      0.607131900839      0.026498512568      1.055208885040
   2752.663948724232      1.587984639790      0.069481227489      2.758958499714
   2752.686950093369      2.738611341631      0.120115833440      4.756447486524
   2752.709951462506      3.112756164840      0.136843700372      5.404579716813
   2752.732952831643      2.330802498812      0.102695873202      4.045746640533
   2752.755954200780      1.149306344594      0.050746628999      1.994424962717
   2752.778955569917      0.373054377140      0.016505272147      0.647224880004
   2752.801956939054      0.079682644129      0.003532228631      0.138216656692
   2752.824958308191      0.011196275255      0.000497220783      0.019417618825
   2752.847959677328      0.001034613473      0.000046025851      0.001794064636
```

In the strongest row the mean of xx, yy and zz is 2.88, so before any further broadening σ = 2752.7 eV × (2.88/300000) × 1552 Å³/(ħc = 1973.3 eV Å) = 2.08 Mb, as 1 Å² is 100 Mb. The table's scale differs from the bands' by a constant, and on theirs that row is at 1.49 eV.

With the PAW file's arbitrary constant, the hole changes the energy by (-1015.270) − (-1042.588) = 27.317 eV, and the lowest empty level is at 1.478 eV. So on the scale with that constant, which isn't the photon's energy, the transitions begin at 28.795 eV. This site stands for Cl4, Cl7, Cl12.

A hole in Cl13's 1s shell, on a 2×2×2 mesh. The settings with the hole are below, and then the last cycles without it and with it.

```
ENCUT = 450
LREAL = Auto
NBANDS = 205
ISMEAR = 0
SIGMA = 0.03
METAGGA = R2SCAN
ICORELEVEL = 2
CLNT = 2
CLN = 1
CLL = 0
CLZ = 1
NELECT = 392.0

       N       E                     dE             d eps       ncg     rms          rms(c)
DAV:   7    -0.104259635609E+04    0.13776E-03   -0.14857E-03  3480   0.122E-01    0.566E-02
DAV:   8    -0.104259633427E+04    0.21815E-04   -0.21858E-04  3090   0.461E-02
   1 F= -.10425963E+04 E0= -.10425963E+04  d E =-.536577E-14
the core state eigenenergies are
  10-  1s  -2776.9180  2s   -254.9488  2p   -193.8386

       N       E                     dE             d eps       ncg     rms          rms(c)
DAV:  14    -0.101648262088E+04   -0.71589E-04   -0.33963E-04  3435   0.599E-02    0.556E-02
DAV:  15    -0.101648262655E+04   -0.56643E-05   -0.20328E-04  2550   0.358E-02
   1 F= -.10164826E+04 E0= -.10164826E+04  d E =-.103576E-12
```

The transitions use 1080 bands on a 3×3×3 mesh, and are amplified 300000 times. These are VASP's rows round the strongest, with the energy in eV on its own scale and ε₂ along xx, yy and zz, cut of the off-diagonal columns, which aren't used:

```
   2759.413249573471      0.137597916031      0.095664014761      0.275524966555
   2759.436304155890      0.137715010515      0.104206263070      0.324041557528
   2759.459358738310      0.146445373488      0.112381322500      0.338959146100
   2759.482413320729      0.160601458346      0.114995970670      0.334931768898
   2759.505467903148      0.171540397949      0.106615152405      0.340053278385
   2759.528522485568      0.171666502777      0.089669453232      0.366159618942
   2759.551577067987      0.161097612813      0.074063066994      0.394165410171
   2759.574631650406      0.146793722864      0.068446318941      0.398434711113
   2759.597686232826      0.136053430561      0.072379841284      0.376267578161
   2759.620740815245      0.130257575688      0.076494649705      0.335251575791
   2759.643795397665      0.125237359585      0.073346356450      0.280807086263
   2759.666849980084      0.117627104368      0.066896361132      0.227037563852
   2759.689904562503      0.110194012484      0.065599707566      0.194996314185
```

In the strongest row the mean of xx, yy and zz is 0.21, so before any further broadening σ = 2759.6 eV × (0.21/300000) × 1552 Å³/(ħc = 1973.3 eV Å) = 0.152 Mb, as 1 Å² is 100 Mb. The table's scale differs from the bands' by a constant, and on theirs that row is at 8.33 eV.

With the PAW file's arbitrary constant, the hole changes the energy by (-1016.483) − (-1042.596) = 26.114 eV, and the lowest empty level is at 2.533 eV. So on the scale with that constant, which isn't the photon's energy, the transitions begin at 28.647 eV. This site stands for Cl13.

A hole in Cl17's 1s shell, on a 2×2×2 mesh. The settings with the hole are below, and then the last cycles without it and with it.

```
ENCUT = 450
LREAL = Auto
NBANDS = 205
ISMEAR = 0
SIGMA = 0.03
METAGGA = R2SCAN
ICORELEVEL = 2
CLNT = 2
CLN = 1
CLL = 0
CLZ = 1
NELECT = 392.0

       N       E                     dE             d eps       ncg     rms          rms(c)
DAV:   7    -0.104259686549E+04    0.14884E-03   -0.15385E-03  3360   0.124E-01    0.566E-02
DAV:   8    -0.104259684783E+04    0.17656E-04   -0.22834E-04  3105   0.464E-02
   1 F= -.10425968E+04 E0= -.10425968E+04  d E =-.770118E-14
the core state eigenenergies are
  10-  1s  -2776.8048  2s   -254.8430  2p   -193.7319

       N       E                     dE             d eps       ncg     rms          rms(c)
DAV:  13    -0.101636655343E+04   -0.13318E-03   -0.80288E-04  3690   0.731E-02    0.676E-02
DAV:  14    -0.101636651537E+04    0.38061E-04   -0.28385E-04  3240   0.550E-02
   1 F= -.10163665E+04 E0= -.10163665E+04  d E =-.298205E-14
```

The transitions use 1080 bands on a 3×3×3 mesh, and are amplified 300000 times. These are VASP's rows round the strongest, with the energy in eV on its own scale and ε₂ along xx, yy and zz, cut of the off-diagonal columns, which aren't used:

```
   2756.979615320768      0.098866056366      0.223983536296      0.221991037735
   2757.002642384966      0.093529879197      0.202752951867      0.226926212709
   2757.025669449165      0.081107703316      0.182183511881      0.235642993691
   2757.048696513365      0.080969349435      0.194067668219      0.299757007652
   2757.071723577563      0.096417968313      0.234363292461      0.421500552376
   2757.094750641762      0.113591530003      0.259600594382      0.533385626339
   2757.117777705962      0.125202752516      0.245399957193      0.564939534232
   2757.140804770160      0.133571554844      0.210256658146      0.504592744410
   2757.163831834359      0.135705213303      0.173906643540      0.401370792017
   2757.186858898558      0.131840435686      0.142066166668      0.323031371503
   2757.209885962757      0.134806254648      0.124888945355      0.298938430698
   2757.232913026956      0.146192100911      0.124918279344      0.296806586774
   2757.255940091155      0.147334568219      0.121867023502      0.264575887015
```

In the strongest row the mean of xx, yy and zz is 0.312, so before any further broadening σ = 2757.1 eV × (0.312/300000) × 1552 Å³/(ħc = 1973.3 eV Å) = 0.225 Mb, as 1 Å² is 100 Mb. The table's scale differs from the bands' by a constant, and on theirs that row is at 5.90 eV.

With the PAW file's arbitrary constant, the hole changes the energy by (-1016.367) − (-1042.597) = 26.230 eV, and the lowest empty level is at 2.503 eV. So on the scale with that constant, which isn't the photon's energy, the transitions begin at 28.733 eV. This site stands for Cl17.

A hole in K1's 1s shell, on a 2×2×2 mesh. The settings with the hole are below, and then the last cycles without it and with it.

```
ENCUT = 450
LREAL = Auto
NBANDS = 206
ISMEAR = 0
SIGMA = 0.03
NELECT = 394.0
METAGGA = R2SCAN
ICORELEVEL = 2
CLNT = 3
CLN = 1
CLL = 0
CLZ = 1

       N       E                     dE             d eps       ncg     rms          rms(c)
DAV:   9    -0.104514023953E+04    0.56961E-04   -0.28584E-04  3120   0.546E-02    0.236E-02
DAV:  10    -0.104514020703E+04    0.32497E-04   -0.10685E-04  2445   0.437E-02
   1 F= -.10451402E+04 E0= -.10451402E+04  d E =-.614422E-20
the core state eigenenergies are
  28-  1s  -3553.6927  2s   -358.2121  2p   -285.1645

       N       E                     dE             d eps       ncg     rms          rms(c)
DAV:  16    -0.106188777597E+04    0.45544E-04   -0.64431E-04  3840   0.765E-02    0.436E-02
DAV:  17    -0.106188775397E+04    0.22002E-04   -0.67964E-05  2175   0.322E-02
   1 F= -.10618878E+04 E0= -.10618878E+04  d E =-.173885E-19
```

The transitions use 1080 bands on a 3×3×3 mesh, and are amplified 500000 times. These are VASP's rows round the strongest, with the energy in eV on its own scale and ε₂ along xx, yy and zz, cut of the off-diagonal columns, which aren't used:

```
   3530.472072659781      0.139820587045      0.207901019892      0.084206341327
   3530.496739606513      0.173735849973      0.217743734515      0.093236035076
   3530.521406553244      0.177915416558      0.222752621383      0.098183412993
   3530.546073499976      0.168574771279      0.227780134374      0.094154052975
   3530.570740446708      0.167288559242      0.252898589966      0.092306514379
   3530.595407393439      0.169173486227      0.290960255746      0.105765975479
   3530.620074340171      0.159922270020      0.305659297496      0.133586192621
   3530.644741286903      0.136722442637      0.281051109848      0.163941035620
   3530.669408233635      0.112264637191      0.240346167693      0.184726135605
   3530.694075180366      0.102725114572      0.219465844157      0.188798869406
   3530.718742127098      0.109838751767      0.232431291281      0.179984702394
   3530.743409073830      0.114746747507      0.249118885574      0.166143032979
   3530.768076020562      0.104367171753      0.229809601111      0.154865038102
```

In the strongest row the mean of xx, yy and zz is 0.2, so before any further broadening σ = 3530.6 eV × (0.2/500000) × 1552 Å³/(ħc = 1973.3 eV Å) = 0.111 Mb, as 1 Å² is 100 Mb. The table's scale differs from the bands' by a constant, and on theirs that row is at 6.41 eV.

With the PAW file's arbitrary constant, the hole changes the energy by (-1061.888) − (-1045.140) = -16.748 eV, and the lowest empty level is at 2.452 eV. So on the scale with that constant, which isn't the photon's energy, the transitions begin at -14.296 eV. This site stands for K1.

A hole in K2's 1s shell, on a 2×2×2 mesh. The settings with the hole are below, and then the last cycles without it and with it.

```
ENCUT = 450
LREAL = Auto
NBANDS = 206
ISMEAR = 0
SIGMA = 0.03
NELECT = 394.0
METAGGA = R2SCAN
ICORELEVEL = 2
CLNT = 3
CLN = 1
CLL = 0
CLZ = 1

       N       E                     dE             d eps       ncg     rms          rms(c)
DAV:   9    -0.104513268663E+04    0.77285E-04   -0.38374E-04  3240   0.631E-02    0.272E-02
DAV:  10    -0.104513264654E+04    0.40085E-04   -0.10335E-04  2115   0.454E-02
   1 F= -.10451326E+04 E0= -.10451326E+04  d E =-.636449E-28
the core state eigenenergies are
  28-  1s  -3553.4505  2s   -357.9720  2p   -284.9242

       N       E                     dE             d eps       ncg     rms          rms(c)
DAV:  13    -0.106213253597E+04    0.19978E-03   -0.37754E-03  3435   0.168E-01    0.371E-01
DAV:  14    -0.106213255363E+04   -0.17659E-04   -0.37021E-04  3450   0.611E-02
   1 F= -.10621326E+04 E0= -.10621326E+04  d E =-.667826E-22
```

The transitions use 1080 bands on a 3×3×3 mesh, and are amplified 500000 times. These are VASP's rows round the strongest, with the energy in eV on its own scale and ε₂ along xx, yy and zz, cut of the off-diagonal columns, which aren't used:

```
   3531.530344651795      0.326743719095      0.207781118838      0.147047790690
   3531.554994531500      0.300636726117      0.219139428126      0.155516213700
   3531.579644411206      0.272268623901      0.216043271748      0.158291838993
   3531.604294290911      0.271101290927      0.221166927192      0.172550495149
   3531.628944170616      0.308684817922      0.239784762492      0.197719943845
   3531.653594050321      0.375094684204      0.253793972593      0.215358834110
   3531.678243930026      0.418407091075      0.252734023073      0.214347484662
   3531.702893809731      0.389022345029      0.233915200018      0.195191747656
   3531.727543689437      0.307824874021      0.199525302571      0.165036810711
   3531.752193569142      0.235933167531      0.167481355578      0.144564850719
   3531.776843448847      0.202831134615      0.153726017525      0.149912268884
   3531.801493328553      0.192400010994      0.150413911073      0.166374776663
   3531.826143208258      0.186822257378      0.145048324136      0.169625333945
```

In the strongest row the mean of xx, yy and zz is 0.295, so before any further broadening σ = 3531.7 eV × (0.295/500000) × 1552 Å³/(ħc = 1973.3 eV Å) = 0.164 Mb, as 1 Å² is 100 Mb. The table's scale differs from the bands' by a constant, and on theirs that row is at 7.47 eV.

With the PAW file's arbitrary constant, the hole changes the energy by (-1062.133) − (-1045.133) = -17.000 eV, and the lowest empty level is at 2.663 eV. So on the scale with that constant, which isn't the photon's energy, the transitions begin at -14.336 eV. This site stands for K2.

A hole in K3's 1s shell, on a 2×2×2 mesh. The settings with the hole are below, and then the last cycles without it and with it.

```
ENCUT = 450
LREAL = Auto
NBANDS = 206
ISMEAR = 0
SIGMA = 0.03
NELECT = 394.0
METAGGA = R2SCAN
ICORELEVEL = 2
CLNT = 3
CLN = 1
CLL = 0
CLZ = 1

       N       E                     dE             d eps       ncg     rms          rms(c)
DAV:   9    -0.104514057470E+04    0.77971E-04   -0.31813E-04  3225   0.599E-02    0.259E-02
DAV:  10    -0.104514054311E+04    0.31588E-04   -0.19635E-04  3390   0.507E-02
   1 F= -.10451405E+04 E0= -.10451405E+04  d E =-.182272E-20
the core state eigenenergies are
  28-  1s  -3553.6854  2s   -358.2043  2p   -285.1567

       N       E                     dE             d eps       ncg     rms          rms(c)
DAV:  14    -0.106194898637E+04   -0.10806E-04   -0.95384E-04  4335   0.115E-01    0.101E-01
DAV:  15    -0.106194897739E+04    0.89847E-05   -0.44733E-04  3930   0.606E-02
   1 F= -.10619490E+04 E0= -.10619490E+04  d E =-.131982E-29
```

The transitions use 1080 bands on a 3×3×3 mesh, and are amplified 500000 times. These are VASP's rows round the strongest, with the energy in eV on its own scale and ε₂ along xx, yy and zz, cut of the off-diagonal columns, which aren't used:

```
   3529.649147088795      0.120261794764      0.149994980783      0.083636609871
   3529.673804922933      0.151755574853      0.146816340703      0.067979478305
   3529.698462757072      0.215262786305      0.150109873231      0.073182466760
   3529.723120591211      0.285579445692      0.145926735607      0.103036422216
   3529.747778425350      0.342649697890      0.136507834311      0.129923076769
   3529.772436259488      0.383861997680      0.132713721483      0.132534622491
   3529.797094093627      0.402968457870      0.134922528578      0.120533632622
   3529.821751927766      0.374164855291      0.127536522052      0.107075791508
   3529.846409761904      0.290984500667      0.099586726822      0.088137875052
   3529.871067596043      0.192791332172      0.063223339095      0.062048747053
   3529.895725430182      0.124502573922      0.038210481187      0.040386654108
   3529.920383264321      0.105230263180      0.030991828430      0.034474188920
   3529.945041098459      0.129496142209      0.036170556679      0.044840642795
```

In the strongest row the mean of xx, yy and zz is 0.219, so before any further broadening σ = 3529.8 eV × (0.219/500000) × 1552 Å³/(ħc = 1973.3 eV Å) = 0.122 Mb, as 1 Å² is 100 Mb. The table's scale differs from the bands' by a constant, and on theirs that row is at 5.59 eV.

With the PAW file's arbitrary constant, the hole changes the energy by (-1061.949) − (-1045.141) = -16.808 eV, and the lowest empty level is at 2.531 eV. So on the scale with that constant, which isn't the photon's energy, the transitions begin at -14.278 eV. This site stands for K3.

A hole in K4's 1s shell, on a 2×2×2 mesh. The settings with the hole are below, and then the last cycles without it and with it.

```
ENCUT = 450
LREAL = Auto
NBANDS = 206
ISMEAR = 0
SIGMA = 0.03
NELECT = 394.0
METAGGA = R2SCAN
ICORELEVEL = 2
CLNT = 3
CLN = 1
CLL = 0
CLZ = 1

       N       E                     dE             d eps       ncg     rms          rms(c)
DAV:   9    -0.104513909495E+04    0.75911E-04   -0.34508E-04  3150   0.609E-02    0.252E-02
DAV:  10    -0.104513906402E+04    0.30933E-04   -0.16149E-04  3180   0.478E-02
   1 F= -.10451391E+04 E0= -.10451391E+04  d E =-.188387E-23
the core state eigenenergies are
  28-  1s  -3553.5648  2s   -358.0825  2p   -285.0351

       N       E                     dE             d eps       ncg     rms          rms(c)
DAV:  15    -0.106195357453E+04    0.97535E-04   -0.96412E-04  3870   0.116E-01    0.901E-02
DAV:  16    -0.106195358219E+04   -0.76614E-05   -0.22549E-04  3060   0.407E-02
   1 F= -.10619536E+04 E0= -.10619536E+04  d E =-.188335E-22
```

The transitions use 1080 bands on a 3×3×3 mesh, and are amplified 500000 times. These are VASP's rows round the strongest, with the energy in eV on its own scale and ε₂ along xx, yy and zz, cut of the off-diagonal columns, which aren't used:

```
   3529.904548989024      0.107893361753      0.070406556813      0.040606769143
   3529.929215923089      0.123989478737      0.067137110994      0.042719718029
   3529.953882857154      0.153813707508      0.073847527355      0.045686460548
   3529.978549791219      0.214758402573      0.102205563698      0.051840189957
   3530.003216725284      0.329614820553      0.149812666409      0.068046798914
   3530.027883659349      0.475036076934      0.199669260802      0.091594849029
   3530.052550593414      0.564659649643      0.227719125213      0.105607311186
   3530.077217527479      0.544649165328      0.222528309040      0.103232904620
   3530.101884461544      0.467271329353      0.199039705328      0.098849220047
   3530.126551395609      0.417320157507      0.181689147011      0.102850845444
   3530.151218329674      0.416840325860      0.176062393172      0.106023355840
   3530.175885263739      0.426483593017      0.171587158362      0.100108222580
   3530.200552197804      0.402887321896      0.161775231993      0.089770418132
```

In the strongest row the mean of xx, yy and zz is 0.299, so before any further broadening σ = 3530.1 eV × (0.299/500000) × 1552 Å³/(ħc = 1973.3 eV Å) = 0.166 Mb, as 1 Å² is 100 Mb. The table's scale differs from the bands' by a constant, and on theirs that row is at 5.84 eV.

With the PAW file's arbitrary constant, the hole changes the energy by (-1061.954) − (-1045.139) = -16.815 eV, and the lowest empty level is at 2.576 eV. So on the scale with that constant, which isn't the photon's energy, the transitions begin at -14.239 eV. This site stands for K4.

A hole in K5's 1s shell, on a 2×2×2 mesh. The settings with the hole are below, and then the last cycles without it and with it.

```
ENCUT = 450
LREAL = Auto
NBANDS = 206
ISMEAR = 0
SIGMA = 0.03
NELECT = 394.0
METAGGA = R2SCAN
ICORELEVEL = 2
CLNT = 3
CLN = 1
CLL = 0
CLZ = 1

       N       E                     dE             d eps       ncg     rms          rms(c)
DAV:   9    -0.104517318802E+04    0.92222E-04   -0.44247E-04  3240   0.693E-02    0.272E-02
DAV:  10    -0.104517316185E+04    0.26176E-04   -0.23296E-04  3525   0.526E-02
   1 F= -.10451732E+04 E0= -.10451732E+04  d E =-.905291E-15
the core state eigenenergies are
  28-  1s  -3553.0815  2s   -357.6144  2p   -284.5655

       N       E                     dE             d eps       ncg     rms          rms(c)
DAV:  16    -0.106250060277E+04    0.92058E-04   -0.74132E-04  3990   0.780E-02    0.512E-02
DAV:  17    -0.106250059663E+04    0.61315E-05   -0.80749E-05  2505   0.281E-02
   1 F= -.10625006E+04 E0= -.10625006E+04  d E =-.239190E-14
```

The transitions use 1080 bands on a 3×3×3 mesh, and are amplified 500000 times. These are VASP's rows round the strongest, with the energy in eV on its own scale and ε₂ along xx, yy and zz, cut of the off-diagonal columns, which aren't used:

```
   3531.217712882605      0.241664323463      0.086411284475      0.115726146742
   3531.242351469981      0.238068601400      0.082182628263      0.110472234607
   3531.266990057358      0.227971669466      0.082240565402      0.123311918576
   3531.291628644734      0.227919105630      0.098714987874      0.148871357980
   3531.316267232111      0.254847108064      0.132906693702      0.175237937426
   3531.340905819487      0.290165178042      0.165756099547      0.187039194418
   3531.365544406864      0.306744891453      0.177712164260      0.176005056899
   3531.390182994241      0.301612532528      0.172078051576      0.155153758643
   3531.414821581617      0.285900671335      0.166240102460      0.143870657773
   3531.439460168994      0.267609406859      0.176913007113      0.138248254513
   3531.464098756370      0.246889619951      0.210426916671      0.126390102681
   3531.488737343747      0.223151749672      0.250973071639      0.117181325853
   3531.513375931123      0.202119162838      0.271297508460      0.123774188678
```

In the strongest row the mean of xx, yy and zz is 0.22, so before any further broadening σ = 3531.4 eV × (0.22/500000) × 1552 Å³/(ħc = 1973.3 eV Å) = 0.122 Mb, as 1 Å² is 100 Mb. The table's scale differs from the bands' by a constant, and on theirs that row is at 7.15 eV.

With the PAW file's arbitrary constant, the hole changes the energy by (-1062.501) − (-1045.173) = -17.327 eV, and the lowest empty level is at 2.568 eV. So on the scale with that constant, which isn't the photon's energy, the transitions begin at -14.760 eV. This site stands for K5.

A hole in Rb1's 1s shell, on a 2×2×2 mesh. The settings with the hole are below, and then the last cycles without it and with it.

```
ENCUT = 450
LREAL = Auto
NBANDS = 206
ISMEAR = 0
SIGMA = 0.03
NELECT = 394.0
METAGGA = R2SCAN
ICORELEVEL = 2
CLNT = 4
CLN = 1
CLL = 0
CLZ = 1

       N       E                     dE             d eps       ncg     rms          rms(c)
DAV:  10    -0.104489437572E+04    0.94932E-04   -0.58884E-04  3795   0.840E-02    0.248E-01
DAV:  11    -0.104489437097E+04    0.47434E-05   -0.47931E-04  3240   0.568E-02
   1 F= -.10448944E+04 E0= -.10448944E+04  d E =-.581171E-25
the core state eigenenergies are
  33-  1s -15108.3224  2s  -2030.3955  2p  -1804.0840  3s   -304.2714  3p   -230.4065
       3d   -107.8273

       N       E                     dE             d eps       ncg     rms          rms(c)
DAV:  27    -0.774043412462E+03    0.25941E-03   -0.16873E-03  4485   0.126E-01    0.618E-01
DAV:  28    -0.774043463599E+03   -0.51137E-04   -0.53386E-04  3840   0.468E-02
   1 F= -.77404346E+03 E0= -.77404346E+03  d E =-.135789E-22
```

The transitions use 1080 bands on a 3×3×3 mesh, and are amplified 9e+06 times. These are VASP's rows round the strongest, with the energy in eV on its own scale and ε₂ along xx, yy and zz, cut of the off-diagonal columns, which aren't used:

```
  15042.875743673716      0.173926682056      0.259557417397      0.160978665090
  15042.900480736283      0.198847260146      0.294533654344      0.145321634241
  15042.925217798851      0.238781584697      0.332315009003      0.126249778455
  15042.949954861419      0.278800904522      0.334126163059      0.107678404698
  15042.974691923986      0.311463042172      0.311843719386      0.103004289830
  15042.999428986555      0.331137775098      0.303386419470      0.117200765518
  15043.024166049123      0.335392570980      0.302363892315      0.132072801588
  15043.048903111690      0.330878608005      0.291225450070      0.133349833361
  15043.073640174258      0.320098781697      0.283061444400      0.129786867987
  15043.098377236825      0.307093103104      0.289692592202      0.132433497963
  15043.123114299393      0.307832716909      0.293920986342      0.138391336016
  15043.147851361962      0.328801587231      0.284567407511      0.139921807360
  15043.172588424530      0.345196185814      0.276896315708      0.134375702187
```

In the strongest row the mean of xx, yy and zz is 0.257, so before any further broadening σ = 15043.0 eV × (0.257/9e+06) × 1552 Å³/(ħc = 1973.3 eV Å) = 0.0337 Mb, as 1 Å² is 100 Mb. The table's scale differs from the bands' by a constant, and on theirs that row is at 9.74 eV.

With the PAW file's arbitrary constant, the hole changes the energy by (-774.043) − (-1044.894) = 270.851 eV, and the lowest empty level is at 2.537 eV. So on the scale with that constant, which isn't the photon's energy, the transitions begin at 273.387 eV. This site stands for Rb1.

A hole in Rb2's 1s shell, on a 2×2×2 mesh. The settings with the hole are below, and then the last cycles without it and with it.

```
ENCUT = 450
LREAL = Auto
NBANDS = 206
ISMEAR = 0
SIGMA = 0.03
NELECT = 394.0
METAGGA = R2SCAN
ICORELEVEL = 2
CLNT = 4
CLN = 1
CLL = 0
CLZ = 1

       N       E                     dE             d eps       ncg     rms          rms(c)
DAV:   9    -0.104490921535E+04    0.70745E-04   -0.27015E-04  3345   0.482E-02    0.176E-01
DAV:  10    -0.104490919823E+04    0.17126E-04   -0.11829E-04  2460   0.267E-02
   1 F= -.10449092E+04 E0= -.10449092E+04  d E =-.257671E-24
the core state eigenenergies are
  33-  1s -15108.3155  2s  -2030.3897  2p  -1804.0779  3s   -304.2691  3p   -230.4042
       3d   -107.8251

       N       E                     dE             d eps       ncg     rms          rms(c)
DAV:  15    -0.774078378767E+03    0.37226E-03   -0.69515E-04  4140   0.925E-02    0.105E-01
DAV:  16    -0.774078331548E+03    0.47219E-04   -0.29694E-04  3510   0.382E-02
   1 F= -.77407833E+03 E0= -.77407833E+03  d E =-.825944E-12
```

The transitions use 1080 bands on a 3×3×3 mesh, and are amplified 9e+06 times. These are VASP's rows round the strongest, with the energy in eV on its own scale and ε₂ along xx, yy and zz, cut of the off-diagonal columns, which aren't used:

```
  15042.707583358564      0.188418869753      0.133671952386      0.235223410495
  15042.732320907398      0.171069607804      0.134035870566      0.241067552170
  15042.757058456233      0.158881211421      0.133127666723      0.232892083372
  15042.781796005069      0.160122110098      0.136581649319      0.226542660155
  15042.806533553903      0.181865540636      0.152642007932      0.239641373891
  15042.831271102737      0.218326007427      0.182053606011      0.266707000357
  15042.856008651572      0.245188998287      0.209718347161      0.285131277922
  15042.880746200406      0.240957809903      0.213841361991      0.269261060177
  15042.905483749240      0.212303303982      0.192823699858      0.223207964699
  15042.930221298075      0.188960394875      0.173872137757      0.190455392452
  15042.954958846911      0.186073424335      0.175167327610      0.196564378720
  15042.979696395745      0.189269823740      0.182693005760      0.224179936610
  15043.004433944579      0.185180449862      0.180517789582      0.246860349724
```

In the strongest row the mean of xx, yy and zz is 0.247, so before any further broadening σ = 15042.9 eV × (0.247/9e+06) × 1552 Å³/(ħc = 1973.3 eV Å) = 0.0324 Mb, as 1 Å² is 100 Mb. The table's scale differs from the bands' by a constant, and on theirs that row is at 9.57 eV.

With the PAW file's arbitrary constant, the hole changes the energy by (-774.078) − (-1044.909) = 270.831 eV, and the lowest empty level is at 2.458 eV. So on the scale with that constant, which isn't the photon's energy, the transitions begin at 273.289 eV. This site stands for Rb2.

A hole in Rb3's 1s shell, on a 2×2×2 mesh. The settings with the hole are below, and then the last cycles without it and with it.

```
ENCUT = 450
LREAL = Auto
NBANDS = 206
ISMEAR = 0
SIGMA = 0.03
NELECT = 394.0
METAGGA = R2SCAN
ICORELEVEL = 2
CLNT = 4
CLN = 1
CLL = 0
CLZ = 1

       N       E                     dE             d eps       ncg     rms          rms(c)
DAV:   8    -0.104491328482E+04    0.38186E-03   -0.16904E-03  4140   0.121E-01    0.172E-01
DAV:   9    -0.104491324282E+04    0.42004E-04   -0.33142E-04  3300   0.412E-02
   1 F= -.10449132E+04 E0= -.10449132E+04  d E =-.294557E-14
the core state eigenenergies are
  33-  1s -15108.1973  2s  -2030.2710  2p  -1803.9594  3s   -304.1486  3p   -230.2837
       3d   -107.7046

       N       E                     dE             d eps       ncg     rms          rms(c)
DAV:  16    -0.774093745641E+03    0.81584E-04   -0.34914E-04  3810   0.470E-02    0.521E-01
DAV:  17    -0.774093700255E+03    0.45386E-04   -0.68543E-05  2280   0.324E-02
   1 F= -.77409370E+03 E0= -.77409370E+03  d E =-.537142E-14
```

The transitions use 1080 bands on a 3×3×3 mesh, and are amplified 9e+06 times. These are VASP's rows round the strongest, with the energy in eV on its own scale and ε₂ along xx, yy and zz, cut of the off-diagonal columns, which aren't used:

```
  15039.798560640320      0.070472038327      0.221923069032      0.049367226420
  15039.823300379847      0.062743452111      0.249604700885      0.050463960823
  15039.848040119374      0.061648302294      0.308706683355      0.055181591655
  15039.872779858903      0.062448461762      0.361938858845      0.057714947804
  15039.897519598429      0.061548666330      0.407505365758      0.054647617172
  15039.922259337956      0.063878927104      0.483394402898      0.053039288344
  15039.946999077483      0.068799671981      0.550150907469      0.056036049419
  15039.971738817010      0.070494994534      0.530073046156      0.057780915230
  15039.996478556539      0.073986154802      0.472864261297      0.061270939708
  15040.021218296066      0.084643935658      0.471557840356      0.075171722359
  15040.045958035593      0.093709051508      0.489619385084      0.091354972696
  15040.070697775120      0.095488822509      0.450083169453      0.093415513461
  15040.095437514648      0.098204032684      0.365682234990      0.082234796347
```

In the strongest row the mean of xx, yy and zz is 0.225, so before any further broadening σ = 15039.9 eV × (0.225/9e+06) × 1552 Å³/(ħc = 1973.3 eV Å) = 0.0296 Mb, as 1 Å² is 100 Mb. The table's scale differs from the bands' by a constant, and on theirs that row is at 6.66 eV.

With the PAW file's arbitrary constant, the hole changes the energy by (-774.094) − (-1044.913) = 270.820 eV, and the lowest empty level is at 2.444 eV. So on the scale with that constant, which isn't the photon's energy, the transitions begin at 273.264 eV. This site stands for Rb3.

A hole in Rb4's 1s shell, on a 2×2×2 mesh. The settings with the hole are below, and then the last cycles without it and with it.

```
ENCUT = 450
LREAL = Auto
NBANDS = 206
ISMEAR = 0
SIGMA = 0.03
NELECT = 394.0
METAGGA = R2SCAN
ICORELEVEL = 2
CLNT = 4
CLN = 1
CLL = 0
CLZ = 1

       N       E                     dE             d eps       ncg     rms          rms(c)
DAV:   9    -0.104488375934E+04    0.81529E-05   -0.54669E-04  3405   0.672E-02    0.352E-01
DAV:  10    -0.104488374685E+04    0.12485E-04   -0.17977E-04  2940   0.481E-02
   1 F= -.10448837E+04 E0= -.10448837E+04  d E =-.548523E-21
the core state eigenenergies are
  33-  1s -15108.4783  2s  -2030.5475  2p  -1804.2366  3s   -304.4147  3p   -230.5496
       3d   -107.9703

       N       E                     dE             d eps       ncg     rms          rms(c)
DAV:  29    -0.773765727423E+03   -0.33239E-03   -0.26694E-03  3600   0.112E-01    0.896E-01
DAV:  30    -0.773765717449E+03    0.99740E-05   -0.20227E-04  3030   0.393E-02
   1 F= -.77376572E+03 E0= -.77376572E+03  d E =-.609200E-14
```

The transitions use 1080 bands on a 3×3×3 mesh, and are amplified 9e+06 times. These are VASP's rows round the strongest, with the energy in eV on its own scale and ε₂ along xx, yy and zz, cut of the off-diagonal columns, which aren't used:

```
  15038.577238609472      0.143327894090      0.082487986817      0.065343274916
  15038.601982257851      0.143404250890      0.072421542944      0.056431220685
  15038.626725906228      0.195514645054      0.062251489212      0.048612903423
  15038.651469554607      0.337626003046      0.072108936453      0.057210925197
  15038.676213202983      0.554071533860      0.107065263976      0.075162575144
  15038.700956851360      0.757830048963      0.150193265229      0.082834748602
  15038.725700499739      0.819893674834      0.178759366352      0.076223413278
  15038.750444148116      0.684543338480      0.191959778047      0.070739347294
  15038.775187796493      0.473719431249      0.216031553120      0.078914137412
  15038.799931444872      0.341021354283      0.250051090363      0.093028103732
  15038.824675093249      0.288145046670      0.249679032335      0.096617792343
  15038.849418741627      0.253036014925      0.203627137069      0.088074884307
  15038.874162390004      0.222555712628      0.156697185195      0.079588205060
```

In the strongest row the mean of xx, yy and zz is 0.358, so before any further broadening σ = 15038.7 eV × (0.358/9e+06) × 1552 Å³/(ħc = 1973.3 eV Å) = 0.0471 Mb, as 1 Å² is 100 Mb. The table's scale differs from the bands' by a constant, and on theirs that row is at 5.44 eV.

With the PAW file's arbitrary constant, the hole changes the energy by (-773.766) − (-1044.884) = 271.118 eV, and the lowest empty level is at 2.588 eV. So on the scale with that constant, which isn't the photon's energy, the transitions begin at 273.706 eV. This site stands for Rb4.

A hole in Rb5's 1s shell, on a 2×2×2 mesh. The settings with the hole are below, and then the last cycles without it and with it.

```
ENCUT = 450
LREAL = Auto
NBANDS = 206
ISMEAR = 0
SIGMA = 0.03
NELECT = 394.0
METAGGA = R2SCAN
ICORELEVEL = 2
CLNT = 4
CLN = 1
CLL = 0
CLZ = 1

       N       E                     dE             d eps       ncg     rms          rms(c)
DAV:  10    -0.104492339080E+04    0.11888E-03   -0.22205E-04  3180   0.536E-02    0.957E-02
DAV:  11    -0.104492335657E+04    0.34234E-04   -0.37130E-04  3525   0.514E-02
   1 F= -.10449234E+04 E0= -.10449234E+04  d E =-.104379E-18
the core state eigenenergies are
  33-  1s -15107.8073  2s  -2029.8825  2p  -1803.5706  3s   -303.7635  3p   -229.8986
       3d   -107.3195

       N       E                     dE             d eps       ncg     rms          rms(c)
DAV:  16    -0.774464372763E+03    0.10457E-03   -0.43461E-04  3900   0.549E-02    0.710E-01
DAV:  17    -0.774464364083E+03    0.86800E-05   -0.10097E-04  2505   0.245E-02
   1 F= -.77446436E+03 E0= -.77446436E+03  d E =-.571631E-28
```

The transitions use 1080 bands on a 3×3×3 mesh, and are amplified 9e+06 times. These are VASP's rows round the strongest, with the energy in eV on its own scale and ε₂ along xx, yy and zz, cut of the off-diagonal columns, which aren't used:

```
  15040.101293138519      0.257900849354      0.135043125224      0.114884831649
  15040.126026895989      0.283068361593      0.113837838241      0.105759185688
  15040.150760653460      0.308975225514      0.109721071260      0.105366484650
  15040.175494410931      0.334950538592      0.110556165867      0.113412763588
  15040.200228168400      0.350176592804      0.114070353841      0.127530115881
  15040.224961925871      0.346937177534      0.122023840326      0.142376071421
  15040.249695683342      0.342126382034      0.123884905342      0.157640051648
  15040.274429440811      0.327942370241      0.113657407099      0.178310626933
  15040.299163198282      0.286371800377      0.105586661266      0.193996084753
  15040.323896955753      0.250863326606      0.112568598051      0.180790681233
  15040.348630713223      0.266567643783      0.124017486561      0.139326867060
  15040.373364470694      0.321395478762      0.121576058758      0.104419826013
  15040.398098228163      0.367492921915      0.106931640430      0.101345198934
```

In the strongest row the mean of xx, yy and zz is 0.208, so before any further broadening σ = 15040.2 eV × (0.208/9e+06) × 1552 Å³/(ħc = 1973.3 eV Å) = 0.0273 Mb, as 1 Å² is 100 Mb. The table's scale differs from the bands' by a constant, and on theirs that row is at 6.96 eV.

With the PAW file's arbitrary constant, the hole changes the energy by (-774.464) − (-1044.923) = 270.459 eV, and the lowest empty level is at 2.487 eV. So on the scale with that constant, which isn't the photon's energy, the transitions begin at 272.946 eV. This site stands for Rb5.

A hole in Rb6's 1s shell, on a 2×2×2 mesh. The settings with the hole are below, and then the last cycles without it and with it.

```
ENCUT = 450
LREAL = Auto
NBANDS = 206
ISMEAR = 0
SIGMA = 0.03
NELECT = 394.0
METAGGA = R2SCAN
ICORELEVEL = 2
CLNT = 4
CLN = 1
CLL = 0
CLZ = 1

       N       E                     dE             d eps       ncg     rms          rms(c)
DAV:   8    -0.104489328131E+04    0.41760E-03   -0.14268E-03  3810   0.117E-01    0.291E-01
DAV:   9    -0.104489322991E+04    0.51394E-04   -0.48132E-04  3225   0.513E-02
   1 F= -.10448932E+04 E0= -.10448932E+04  d E =-.135274E-19
the core state eigenenergies are
  33-  1s -15108.5181  2s  -2030.5861  2p  -1804.2753  3s   -304.4518  3p   -230.5867
       3d   -108.0073

       N       E                     dE             d eps       ncg     rms          rms(c)
DAV:  26    -0.773713052402E+03    0.22070E-05   -0.24164E-03  3765   0.127E-01    0.725E-01
DAV:  27    -0.773713068656E+03   -0.16254E-04   -0.22907E-04  3120   0.330E-02
   1 F= -.77371307E+03 E0= -.77371307E+03  d E =-.209232E-16
```

The transitions use 1080 bands on a 3×3×3 mesh, and are amplified 9e+06 times. These are VASP's rows round the strongest, with the energy in eV on its own scale and ε₂ along xx, yy and zz, cut of the off-diagonal columns, which aren't used:

```
  15038.994827580953      0.041820832316      0.380806510141      0.401468240056
  15039.019573208032      0.042616563739      0.396438617751      0.399324572169
  15039.044318835111      0.043477920878      0.379780337979      0.342311070871
  15039.069064462192      0.053077386373      0.385040109812      0.321938878889
  15039.093810089271      0.073688952911      0.415019859400      0.368824914273
  15039.118555716350      0.097467256079      0.477149084736      0.459597575788
  15039.143301343429      0.110578036343      0.528523114511      0.534095438135
  15039.168046970508      0.112372840181      0.480079338730      0.539151090258
  15039.192792597589      0.117662494242      0.352295136946      0.483141242143
  15039.217538224668      0.134172888488      0.254023340121      0.414030755525
  15039.242283851747      0.146280047216      0.216120121852      0.352641926282
  15039.267029478826      0.135623983068      0.185707822265      0.279920520973
  15039.291775105905      0.118712960032      0.143989781352      0.213733296248
```

In the strongest row the mean of xx, yy and zz is 0.391, so before any further broadening σ = 15039.1 eV × (0.391/9e+06) × 1552 Å³/(ħc = 1973.3 eV Å) = 0.0514 Mb, as 1 Å² is 100 Mb. The table's scale differs from the bands' by a constant, and on theirs that row is at 5.86 eV.

With the PAW file's arbitrary constant, the hole changes the energy by (-773.713) − (-1044.893) = 271.180 eV, and the lowest empty level is at 2.345 eV. So on the scale with that constant, which isn't the photon's energy, the transitions begin at 273.525 eV. This site stands for Rb6.

A hole in Cs1's 1s shell, on a 2×2×2 mesh. The settings with the hole are below, and then the last cycles without it and with it.

```
ENCUT = 450
LREAL = Auto
NBANDS = 205
ISMEAR = 0
SIGMA = 0.03
METAGGA = R2SCAN
ICORELEVEL = 2
CLNT = 5
CLN = 1
CLL = 0
CLZ = 1
NELECT = 392.0

       N       E                     dE             d eps       ncg     rms          rms(c)
DAV:   7    -0.104428386592E+04    0.13636E-03   -0.15959E-03  3675   0.127E-01    0.633E-02
DAV:   8    -0.104428384086E+04    0.25062E-04   -0.24109E-04  3105   0.491E-02
   1 F= -.10442838E+04 E0= -.10442838E+04  d E =-.832757E-15
the core state eigenenergies are
  39-  1s -35917.6030  2s  -5657.6884  2p  -5081.3246  3s  -1183.5654  3p   -996.9163
       3d   -723.2825  4s   -223.9371  4p   -163.6661  4d    -75.3700

       N       E                     dE             d eps       ncg     rms          rms(c)
DAV:  18    -0.463368114847E+03   -0.36969E-04   -0.17515E-03  3945   0.907E-02    0.401E-01
DAV:  19    -0.463368086689E+03    0.28159E-04   -0.22146E-04  3480   0.357E-02
   1 F= -.46336809E+03 E0= -.46336809E+03  d E =-.403061E-12
```

The transitions use 1080 bands on a 3×3×3 mesh, and are amplified 5e+07 times. These are VASP's rows round the strongest, with the energy in eV on its own scale and ε₂ along xx, yy and zz, cut of the off-diagonal columns, which aren't used:

```
  35797.760699368395      0.084829087157      0.102246846488      0.156784442323
  35797.785483639032      0.092936865458      0.121322839482      0.175220669800
  35797.810267909677      0.116741084446      0.153289352231      0.206592543590
  35797.835052180315      0.138732741960      0.173934534565      0.231303980267
  35797.859836450953      0.153490454081      0.174281351319      0.239259824318
  35797.884620721597      0.167451960162      0.169626881915      0.240286127757
  35797.909404992235      0.176657233963      0.167853380427      0.243249764556
  35797.934189262880      0.181901280929      0.158540993838      0.238321399777
  35797.958973533518      0.191246388741      0.139337802319      0.223224779470
  35797.983757804162      0.196809412267      0.122497896568      0.212410394415
  35798.008542074800      0.189278739114      0.112544869377      0.207331318563
  35798.033326345438      0.174022400954      0.104627659425      0.192703869129
  35798.058110616083      0.159989038037      0.099340772789      0.167023880813
```

In the strongest row the mean of xx, yy and zz is 0.196, so before any further broadening σ = 35797.9 eV × (0.196/5e+07) × 1552 Å³/(ħc = 1973.3 eV Å) = 0.011 Mb, as 1 Å² is 100 Mb. The table's scale differs from the bands' by a constant, and on theirs that row is at 7.30 eV.

With the PAW file's arbitrary constant, the hole changes the energy by (-463.368) − (-1044.284) = 580.916 eV, and the lowest empty level is at 2.532 eV. So on the scale with that constant, which isn't the photon's energy, the transitions begin at 583.448 eV. This site stands for Cs1.

A hole in Cs2's 1s shell, on a 2×2×2 mesh. The settings with the hole are below, and then the last cycles without it and with it.

```
ENCUT = 450
LREAL = Auto
NBANDS = 205
ISMEAR = 0
SIGMA = 0.03
METAGGA = R2SCAN
ICORELEVEL = 2
CLNT = 5
CLN = 1
CLL = 0
CLZ = 1
NELECT = 392.0

       N       E                     dE             d eps       ncg     rms          rms(c)
DAV:   7    -0.104428447713E+04    0.15194E-03   -0.15695E-03  3630   0.124E-01    0.640E-02
DAV:   8    -0.104428443530E+04    0.41834E-04   -0.24700E-04  3120   0.548E-02
   1 F= -.10442844E+04 E0= -.10442844E+04  d E =-.182485E-13
the core state eigenenergies are
  39-  1s -35917.6176  2s  -5657.7006  2p  -5081.3371  3s  -1183.5742  3p   -996.9251
       3d   -723.2916  4s   -223.9403  4p   -163.6687  4d    -75.3711

       N       E                     dE             d eps       ncg     rms          rms(c)
DAV:  20    -0.463311522433E+03    0.79064E-04   -0.65326E-04  4065   0.661E-02    0.496E-02
DAV:  21    -0.463311540606E+03   -0.18174E-04   -0.18386E-04  3285   0.289E-02
   1 F= -.46331154E+03 E0= -.46331154E+03  d E =-.523266E-14
```

The transitions use 1080 bands on a 3×3×3 mesh, and are amplified 5e+07 times. These are VASP's rows round the strongest, with the energy in eV on its own scale and ε₂ along xx, yy and zz, cut of the off-diagonal columns, which aren't used:

```
  35798.886303316554      0.202452141833      0.130468931489      0.105206941375
  35798.911088172143      0.225854563483      0.103228492933      0.085235721305
  35798.935873027731      0.260406702156      0.096132083681      0.082717727045
  35798.960657883319      0.303661172470      0.103646970128      0.101120080784
  35798.985442738907      0.353316827368      0.108162948200      0.126788224175
  35799.010227594496      0.394978520004      0.106745111697      0.143214991400
  35799.035012450076      0.402721240468      0.109195012850      0.149329388605
  35799.059797305665      0.362890866438      0.121606128000      0.149606303188
  35799.084582161253      0.288607748397      0.143883674418      0.142019721559
  35799.109367016841      0.212548954381      0.172740947235      0.132205117410
  35799.134151872429      0.160820577288      0.199583975988      0.132013489054
  35799.158936728018      0.136915044728      0.213316741075      0.139693378215
  35799.183721583606      0.134978836994      0.207593464123      0.146787570828
```

In the strongest row the mean of xx, yy and zz is 0.22, so before any further broadening σ = 35799.0 eV × (0.22/5e+07) × 1552 Å³/(ħc = 1973.3 eV Å) = 0.0124 Mb, as 1 Å² is 100 Mb. The table's scale differs from the bands' by a constant, and on theirs that row is at 8.42 eV.

With the PAW file's arbitrary constant, the hole changes the energy by (-463.312) − (-1044.284) = 580.973 eV, and the lowest empty level is at 2.560 eV. So on the scale with that constant, which isn't the photon's energy, the transitions begin at 583.533 eV. This site stands for Cs2.

A hole in Cs3's 1s shell, on a 2×2×2 mesh. The settings with the hole are below, and then the last cycles without it and with it.

```
ENCUT = 450
LREAL = Auto
NBANDS = 205
ISMEAR = 0
SIGMA = 0.03
METAGGA = R2SCAN
ICORELEVEL = 2
CLNT = 5
CLN = 1
CLL = 0
CLZ = 1
NELECT = 392.0

       N       E                     dE             d eps       ncg     rms          rms(c)
DAV:   7    -0.104428405129E+04    0.14207E-03   -0.13938E-03  3630   0.117E-01    0.617E-02
DAV:   8    -0.104428401409E+04    0.37196E-04   -0.21861E-04  3105   0.504E-02
   1 F= -.10442840E+04 E0= -.10442840E+04  d E =-.272418E-14
the core state eigenenergies are
  39-  1s -35917.6144  2s  -5657.6993  2p  -5081.3356  3s  -1183.5754  3p   -996.9263
       3d   -723.2926  4s   -223.9457  4p   -163.6745  4d    -75.3780

       N       E                     dE             d eps       ncg     rms          rms(c)
DAV:  21    -0.463335306819E+03    0.83053E-04   -0.25990E-04  3390   0.427E-02    0.133E-01
DAV:  22    -0.463335308063E+03   -0.12439E-05   -0.14624E-04  2775   0.310E-02
   1 F= -.46333531E+03 E0= -.46333531E+03  d E =-.230471E-18
```

The transitions use 1080 bands on a 3×3×3 mesh, and are amplified 5e+07 times. These are VASP's rows round the strongest, with the energy in eV on its own scale and ε₂ along xx, yy and zz, cut of the off-diagonal columns, which aren't used:

```
  35797.271411634538      0.140497623120      0.122842189859      0.123458687442
  35797.296196120704      0.143911076632      0.150409298381      0.134911819538
  35797.320980606877      0.168094864583      0.170005748536      0.154780077070
  35797.345765093050      0.192164778956      0.182111015437      0.186714398700
  35797.370549579216      0.197627720558      0.199669504243      0.223592407493
  35797.395334065390      0.187404737140      0.220802525020      0.260201946608
  35797.420118551556      0.177910961887      0.227763287487      0.292429402792
  35797.444903037729      0.167208650390      0.206901670718      0.302861487349
  35797.469687523895      0.148682344061      0.171274858774      0.284870645666
  35797.494472010068      0.132769677733      0.150315646525      0.256307023333
  35797.519256496242      0.129700871524      0.160715911350      0.236599093512
  35797.544040982408      0.136503633789      0.195215993318      0.233444191443
  35797.568825468581      0.143989750973      0.222012877832      0.236379329802
```

In the strongest row the mean of xx, yy and zz is 0.233, so before any further broadening σ = 35797.4 eV × (0.233/5e+07) × 1552 Å³/(ħc = 1973.3 eV Å) = 0.0131 Mb, as 1 Å² is 100 Mb. The table's scale differs from the bands' by a constant, and on theirs that row is at 6.81 eV.

With the PAW file's arbitrary constant, the hole changes the energy by (-463.335) − (-1044.284) = 580.949 eV, and the lowest empty level is at 2.586 eV. So on the scale with that constant, which isn't the photon's energy, the transitions begin at 583.535 eV. This site stands for Cs3.

A hole in Cs4's 1s shell, on a 2×2×2 mesh. The settings with the hole are below, and then the last cycles without it and with it.

```
ENCUT = 450
LREAL = Auto
NBANDS = 205
ISMEAR = 0
SIGMA = 0.03
METAGGA = R2SCAN
ICORELEVEL = 2
CLNT = 5
CLN = 1
CLL = 0
CLZ = 1
NELECT = 392.0

       N       E                     dE             d eps       ncg     rms          rms(c)
DAV:   7    -0.104428427816E+04    0.12533E-03   -0.17483E-03  3600   0.129E-01    0.639E-02
DAV:   8    -0.104428425401E+04    0.24149E-04   -0.24938E-04  3105   0.529E-02
   1 F= -.10442843E+04 E0= -.10442843E+04  d E =-.765671E-14
the core state eigenenergies are
  39-  1s -35917.8911  2s  -5657.9761  2p  -5081.6123  3s  -1183.8527  3p   -997.2036
       3d   -723.5698  4s   -224.2238  4p   -163.9527  4d    -75.6563

       N       E                     dE             d eps       ncg     rms          rms(c)
DAV:  18    -0.463108966738E+03    0.63233E-04   -0.12443E-03  3705   0.895E-02    0.681E-01
DAV:  19    -0.463108925548E+03    0.41190E-04   -0.26512E-04  3435   0.390E-02
   1 F= -.46310893E+03 E0= -.46310893E+03  d E =-.203151E-19
```

The transitions use 1080 bands on a 3×3×3 mesh, and are amplified 5e+07 times. These are VASP's rows round the strongest, with the energy in eV on its own scale and ε₂ along xx, yy and zz, cut of the off-diagonal columns, which aren't used:

```
  35799.344520044964      0.267166697716      0.127192781963      0.165123420970
  35799.369306182649      0.242873223584      0.127036714552      0.170238524293
  35799.394092320334      0.246387161510      0.128005460942      0.171885829635
  35799.418878458011      0.273428632809      0.125609894342      0.170227428269
  35799.443664595696      0.306541822856      0.125005328849      0.181075461041
  35799.468450733380      0.318452587693      0.130511266141      0.211864646965
  35799.493236871065      0.292723873538      0.134145405514      0.242581879578
  35799.518023008743      0.250347124948      0.126174706917      0.249527812727
  35799.542809146427      0.224036397010      0.114328543107      0.240893688577
  35799.567595284112      0.216741639213      0.117104830237      0.232774523055
  35799.592381421789      0.213352224917      0.138346173260      0.217719943379
  35799.617167559474      0.207326489523      0.155256975866      0.187846570449
  35799.641953697159      0.204521091543      0.144251112875      0.157756358536
```

In the strongest row the mean of xx, yy and zz is 0.223, so before any further broadening σ = 35799.5 eV × (0.223/5e+07) × 1552 Å³/(ħc = 1973.3 eV Å) = 0.0126 Mb, as 1 Å² is 100 Mb. The table's scale differs from the bands' by a constant, and on theirs that row is at 8.88 eV.

With the PAW file's arbitrary constant, the hole changes the energy by (-463.109) − (-1044.284) = 581.175 eV, and the lowest empty level is at 2.302 eV. So on the scale with that constant, which isn't the photon's energy, the transitions begin at 583.477 eV. This site stands for Cs4.

A hole in Cs5's 1s shell, on a 2×2×2 mesh. The settings with the hole are below, and then the last cycles without it and with it.

```
ENCUT = 450
LREAL = Auto
NBANDS = 205
ISMEAR = 0
SIGMA = 0.03
METAGGA = R2SCAN
ICORELEVEL = 2
CLNT = 5
CLN = 1
CLL = 0
CLZ = 1
NELECT = 392.0

       N       E                     dE             d eps       ncg     rms          rms(c)
DAV:   7    -0.104428639122E+04    0.17240E-03   -0.10973E-03  3735   0.110E-01    0.582E-02
DAV:   8    -0.104428634195E+04    0.49269E-04   -0.21097E-04  3105   0.486E-02
   1 F= -.10442863E+04 E0= -.10442863E+04  d E =-.543206E-14
the core state eigenenergies are
  39-  1s -35917.4137  2s  -5657.4973  2p  -5081.1337  3s  -1183.3727  3p   -996.7236
       3d   -723.0899  4s   -223.7421  4p   -163.4709  4d    -75.1741

       N       E                     dE             d eps       ncg     rms          rms(c)
DAV:  19    -0.463587588787E+03    0.82931E-04   -0.47405E-04  4170   0.549E-02    0.268E-01
DAV:  20    -0.463587570487E+03    0.18300E-04   -0.80247E-05  2280   0.233E-02
   1 F= -.46358757E+03 E0= -.46358757E+03  d E =-.141814E-11
```

The transitions use 1080 bands on a 3×3×3 mesh, and are amplified 5e+07 times. These are VASP's rows round the strongest, with the energy in eV on its own scale and ε₂ along xx, yy and zz, cut of the off-diagonal columns, which aren't used:

```
  35804.010796762290      0.131768341361      0.150958111812      0.118321909015
  35804.035579012045      0.121895615747      0.157564593832      0.112818651928
  35804.060361261792      0.125482629781      0.185664420636      0.095762322977
  35804.085143511547      0.149649779892      0.223054836347      0.084296195314
  35804.109925761295      0.189110082005      0.258857983316      0.090165010676
  35804.134708011050      0.224602407385      0.286923793473      0.107219495385
  35804.159490260805      0.238030510535      0.292787848989      0.119248033848
  35804.184272510553      0.227041851763      0.261511846664      0.114741963569
  35804.209054760307      0.204607050436      0.211105390331      0.100968479124
  35804.233837010055      0.184424569487      0.177203973202      0.092967158845
  35804.258619259810      0.172433405551      0.167541426471      0.091901918177
  35804.283401509565      0.167241176541      0.165279986138      0.088348712268
  35804.308183759313      0.161563893906      0.158790483434      0.078965144123
```

In the strongest row the mean of xx, yy and zz is 0.217, so before any further broadening σ = 35804.2 eV × (0.217/5e+07) × 1552 Å³/(ħc = 1973.3 eV Å) = 0.0122 Mb, as 1 Å² is 100 Mb. The table's scale differs from the bands' by a constant, and on theirs that row is at 13.55 eV.

With the PAW file's arbitrary constant, the hole changes the energy by (-463.588) − (-1044.286) = 580.699 eV, and the lowest empty level is at 2.445 eV. So on the scale with that constant, which isn't the photon's energy, the transitions begin at 583.144 eV. This site stands for Cs5.

### Cs3TlCl6, a competing phase

Within 0.02 Å its space group is Pbcm, and its cell of 80 atoms has these vectors in Å, which fix x, y and z: a₁ = (8.0700, 0.0000, 0.0000); a₂ = (0.0000, 12.7915, 0.0000); a₃ = (0.0000, 0.0000, 26.2244). Each atom's number in VASP's tables for this cell (a supercell has its own), its site and its fractional coordinates are:

(This output is printed above, under “NMR shieldings of Cs5K5Rb6Tl5Au6Cl18F9, polymorph F1”.)

(This table is printed above, under “NMR shieldings of Cs5K5Rb6Tl5Au6Cl18F9, polymorph F1”.)

Its holes are made in a supercell of 160 atoms, in which a hole's images lie at least 15.1 Å away. The electron leaves the cell, whose charge a uniform background cancels.

With this electronic permittivity, from r²SCAN for independent particles, the images' energy is 0.315 eV.

(This output is printed above, under “Core-level photoemission of Cs5K5Rb6Tl5Au6Cl18F9, polymorph F1”.)

A hole in Cl1's 1s shell, on a 2×2×1 mesh. The settings with the hole are below, and then the last cycles without it and with it.

```
ENCUT = 450
LREAL = Auto
NBANDS = 600
ISMEAR = 0
SIGMA = 0.03
METAGGA = R2SCAN
ICORELEVEL = 2
CLNT = 1
CLN = 1
CLL = 0
CLZ = 1
NELECT = 1152.0

       N       E                     dE             d eps       ncg     rms          rms(c)
DAV:   4    -0.291403893957E+04   -0.30840E-02   -0.16136E-02  6015   0.152E-01    0.205E-01
DAV:   5    -0.291403892442E+04    0.15157E-04   -0.10893E-03  4560   0.425E-02
   1 F= -.29140389E+04 E0= -.29140389E+04  d E =-.180357E-13
the core state eigenenergies are
   1-  1s  -2776.6884  2s   -254.7391  2p   -193.6272

       N       E                     dE             d eps       ncg     rms          rms(c)
DAV:  21    -0.288802318793E+04   -0.37148E-03   -0.78857E-03  4920   0.926E-02    0.133E-01
DAV:  22    -0.288802320148E+04   -0.13553E-04   -0.69783E-04  4155   0.324E-02
   1 F= -.28880232E+04 E0= -.28880232E+04  d E =-.576092E-16
```

The transitions use 3600 bands on a 2×2×1 mesh, and are amplified 300000 times. These are VASP's rows round the strongest, with the energy in eV on its own scale and ε₂ along xx, yy and zz, cut of the off-diagonal columns, which aren't used:

```
   2751.716071688870      0.000239415392      0.000939598709      0.000000000000
   2751.739047729673      0.002042384332      0.008015328624      0.000000000000
   2751.762023770475      0.011426736633      0.044843526580      0.000000000001
   2751.784999811278      0.041927896452      0.164541123437      0.000000000003
   2751.807975852080      0.100896635844      0.395951580412      0.000000000008
   2751.830951892883      0.159235388972      0.624883661714      0.000000000013
   2751.853927933686      0.164811776118      0.646758539878      0.000000000013
   2751.876903974488      0.111871377327      0.439002960574      0.000000000009
   2751.899880015290      0.049799859183      0.195421025773      0.000000000004
   2751.922856056093      0.014538240572      0.057049246697      0.000000000001
   2751.945832096896      0.002783340658      0.010921932707      0.000000000000
   2751.968808137698      0.000349452200      0.001371248492      0.000000000000
   2751.991784178500      0.000028772142      0.000112900537      0.000000000000
```

In the strongest row the mean of xx, yy and zz is 0.271, so before any further broadening σ = 2751.9 eV × (0.271/300000) × 5414 Å³/(ħc = 1973.3 eV Å) = 0.681 Mb, as 1 Å² is 100 Mb. The table's scale differs from the bands' by a constant, and on theirs that row is at 0.64 eV.

With the PAW file's arbitrary constant, the hole changes the energy by (-2888.023) − (-2914.039) = 26.016 eV, and the lowest empty level is at 0.625 eV. So on the scale with that constant, which isn't the photon's energy, the transitions begin at 26.641 eV. This site stands for Cl1, Cl2, Cl3, Cl4, Cl7.

A hole in Cl5's 1s shell, on a 2×2×1 mesh. The settings with the hole are below, and then the last cycles without it and with it.

```
ENCUT = 450
LREAL = Auto
NBANDS = 600
ISMEAR = 0
SIGMA = 0.03
METAGGA = R2SCAN
ICORELEVEL = 2
CLNT = 1
CLN = 1
CLL = 0
CLZ = 1
NELECT = 1152.0

       N       E                     dE             d eps       ncg     rms          rms(c)
DAV:   4    -0.291403880756E+04   -0.30944E-02   -0.16169E-02  5985   0.152E-01    0.206E-01
DAV:   5    -0.291403879185E+04    0.15711E-04   -0.10751E-03  4575   0.422E-02
   1 F= -.29140388E+04 E0= -.29140388E+04  d E =-.424078E-12
the core state eigenenergies are
   1-  1s  -2776.6300  2s   -254.6668  2p   -193.5561

       N       E                     dE             d eps       ncg     rms          rms(c)
DAV:  28    -0.288808078573E+04   -0.13886E-03   -0.18940E-03  4800   0.460E-02    0.247E-01
DAV:  29    -0.288808068694E+04    0.98782E-04   -0.51996E-05  2580   0.138E-02
   1 F= -.28880807E+04 E0= -.28880807E+04  d E =-.493804E-23
```

The transitions use 3600 bands on a 2×2×1 mesh, and are amplified 300000 times. These are VASP's rows round the strongest, with the energy in eV on its own scale and ε₂ along xx, yy and zz, cut of the off-diagonal columns, which aren't used:

```
   2751.768655286874      0.000231491971      0.000073487993      0.000122583214
   2751.791622309207      0.002230979537      0.000708499300      0.001180147279
   2751.814589331541      0.014318762015      0.004549138226      0.007566390103
   2751.837556353874      0.061226873798      0.019460770840      0.032320535229
   2751.860523376207      0.174423008015      0.055466136060      0.091984956149
   2751.883490398540      0.330913973402      0.105282078619      0.174356759290
   2751.906457420874      0.417782043033      0.132987388642      0.219950900635
   2751.929424443207      0.350644268633      0.111674061981      0.184476343616
   2751.952391465540      0.195412581836      0.062267917316      0.102747376524
   2751.975358487873      0.072220773650      0.023025014174      0.037954986755
   2751.998325510206      0.017678839951      0.005639180530      0.009287292398
   2752.021292532540      0.002862953144      0.000913689524      0.001503533979
   2752.044259554872      0.000306390395      0.000097831544      0.000160867111
```

In the strongest row the mean of xx, yy and zz is 0.257, so before any further broadening σ = 2751.9 eV × (0.257/300000) × 5414 Å³/(ħc = 1973.3 eV Å) = 0.647 Mb, as 1 Å² is 100 Mb. The table's scale differs from the bands' by a constant, and on theirs that row is at 0.69 eV.

With the PAW file's arbitrary constant, the hole changes the energy by (-2888.081) − (-2914.039) = 25.958 eV, and the lowest empty level is at 0.680 eV. So on the scale with that constant, which isn't the photon's energy, the transitions begin at 26.639 eV. This site stands for Cl5, Cl6.

A hole in Cs1's 1s shell, on a 2×2×1 mesh. The settings with the hole are below, and then the last cycles without it and with it.

```
ENCUT = 450
LREAL = Auto
NBANDS = 600
ISMEAR = 0
SIGMA = 0.03
METAGGA = R2SCAN
ICORELEVEL = 2
CLNT = 2
CLN = 1
CLL = 0
CLZ = 1
NELECT = 1152.0

       N       E                     dE             d eps       ncg     rms          rms(c)
DAV:   6    -0.291572668534E+04   -0.67581E-04   -0.18112E-03  4215   0.527E-02    0.647E-02
DAV:   7    -0.291572676845E+04   -0.83105E-04   -0.14885E-04  2595   0.245E-02
   1 F= -.29157268E+04 E0= -.29157268E+04  d E =-.354864E-19
the core state eigenenergies are
  97-  1s -35916.9843  2s  -5657.0694  2p  -5080.7057  3s  -1182.9451  3p   -996.2961
       3d   -722.6624  4s   -223.3145  4p   -163.0433  4d    -74.7465

       N       E                     dE             d eps       ncg     rms          rms(c)
DAV:  32    -0.233522741498E+04   -0.70466E-04   -0.16635E-03  4635   0.425E-02    0.148E+00
DAV:  33    -0.233522732357E+04    0.91413E-04   -0.79412E-05  2745   0.196E-02
   1 F= -.23352273E+04 E0= -.23352273E+04  d E =-.387924E-21
```

The transitions use 3600 bands on a 2×2×1 mesh, and are amplified 5e+07 times. These are VASP's rows round the strongest, with the energy in eV on its own scale and ε₂ along xx, yy and zz, cut of the off-diagonal columns, which aren't used:

```
  35800.422663303179      0.067618813112      0.078019607933      0.072757527370
  35800.447449012543      0.055790711079      0.072089759421      0.063406732854
  35800.472234721907      0.046996802239      0.074304145653      0.063777091079
  35800.497020431263      0.047668266702      0.081864418598      0.079208265407
  35800.521806140627      0.057194610612      0.084567190709      0.110427790145
  35800.546591849990      0.066992258413      0.079781261216      0.148071730933
  35800.571377559354      0.068722963852      0.072302458428      0.174194730152
  35800.596163268718      0.065028563649      0.064929800700      0.177801522935
  35800.620948978081      0.062436159164      0.060146954637      0.161564442322
  35800.645734687438      0.062323186042      0.059007969731      0.138149919148
  35800.670520396801      0.063702001617      0.059601307474      0.122597130003
  35800.695306106165      0.065125791480      0.059860116739      0.114809179688
  35800.720091815529      0.066591101738      0.060926114761      0.105013436501
```

In the strongest row the mean of xx, yy and zz is 0.105, so before any further broadening σ = 35800.6 eV × (0.105/5e+07) × 5414 Å³/(ħc = 1973.3 eV Å) = 0.0206 Mb, as 1 Å² is 100 Mb. The table's scale differs from the bands' by a constant, and on theirs that row is at 9.96 eV.

With the PAW file's arbitrary constant, the hole changes the energy by (-2335.227) − (-2915.727) = 580.499 eV, and the lowest empty level is at 1.605 eV. So on the scale with that constant, which isn't the photon's energy, the transitions begin at 582.104 eV. This site stands for Cs1, Cs2.

A hole in Cs3's 1s shell, on a 2×2×1 mesh. The settings with the hole are below, and then the last cycles without it and with it.

```
ENCUT = 450
LREAL = Auto
NBANDS = 600
ISMEAR = 0
SIGMA = 0.03
METAGGA = R2SCAN
ICORELEVEL = 2
CLNT = 2
CLN = 1
CLL = 0
CLZ = 1
NELECT = 1152.0

       N       E                     dE             d eps       ncg     rms          rms(c)
DAV:   6    -0.291572289131E+04   -0.40952E-04   -0.19847E-03  4290   0.549E-02    0.643E-02
DAV:   7    -0.291572295659E+04   -0.65279E-04   -0.16074E-04  2700   0.258E-02
   1 F= -.29157230E+04 E0= -.29157230E+04  d E =-.116524E-16
the core state eigenenergies are
  97-  1s -35917.0537  2s  -5657.1348  2p  -5080.7718  3s  -1183.0024  3p   -996.3533
       3d   -722.7206  4s   -223.3574  4p   -163.0846  4d    -74.7844

       N       E                     dE             d eps       ncg     rms          rms(c)
DAV:   4    -0.233496566380E+04    0.74309E-06   -0.82957E-07  2580   0.291E-03    0.226E-02
DAV:   5    -0.233496566381E+04   -0.77707E-08   -0.18267E-06  2580   0.185E-03
   1 F= -.23349657E+04 E0= -.23349657E+04  d E =-.624463E-20
```

The transitions use 3600 bands on a 2×2×1 mesh, and are amplified 5e+07 times. These are VASP's rows round the strongest, with the energy in eV on its own scale and ε₂ along xx, yy and zz, cut of the off-diagonal columns, which aren't used:

```
  35796.345625742826      0.014115339448      0.046091583607      0.037621145528
  35796.370414110199      0.018933144644      0.047414170563      0.032342457388
  35796.395202477564      0.031194803470      0.050640268519      0.030953152390
  35796.419990844930      0.053258397154      0.054286417190      0.044006580715
  35796.444779212303      0.079704151452      0.060985613644      0.079255926630
  35796.469567579668      0.101298984335      0.075930953729      0.126378170956
  35796.494355947034      0.109673783258      0.099080487424      0.153961922837
  35796.519144314407      0.101196452319      0.121557906232      0.137968048671
  35796.543932681772      0.087462981822      0.131470541678      0.094329284041
  35796.568721049138      0.083902471459      0.120751061069      0.056886760001
  35796.593509416511      0.085507724816      0.090448007865      0.039036001583
  35796.618297783876      0.077506991842      0.054102692756      0.034770524481
  35796.643086151242      0.061258446903      0.028450757341      0.034518423710
```

In the strongest row the mean of xx, yy and zz is 0.121, so before any further broadening σ = 35796.5 eV × (0.121/5e+07) × 5414 Å³/(ħc = 1973.3 eV Å) = 0.0237 Mb, as 1 Å² is 100 Mb. The table's scale differs from the bands' by a constant, and on theirs that row is at 5.88 eV.

With the PAW file's arbitrary constant, the hole changes the energy by (-2334.966) − (-2915.723) = 580.757 eV, and the lowest empty level is at 1.467 eV. So on the scale with that constant, which isn't the photon's energy, the transitions begin at 582.224 eV. This site stands for Cs3.

### KRb2TlF6, a competing phase

Within 0.02 Å its space group is P21/c, and its cell of 20 atoms has these vectors in Å, which fix x, y and z: a₁ = (6.3947, 0.0000, 0.0032); a₂ = (0.0000, 6.5704, 0.0000); a₃ = (0.0133, 0.0000, 9.0924). Each atom's number in VASP's tables for this cell (a supercell has its own), its site and its fractional coordinates are:

(This output is printed above, under “NMR shieldings of Cs5K5Rb6Tl5Au6Cl18F9, polymorph F1”.)

(This table is printed above, under “NMR shieldings of Cs5K5Rb6Tl5Au6Cl18F9, polymorph F1”.)

Its holes are made in a supercell of 40 atoms, in which a hole's images lie at least 9.2 Å away. The electron leaves the cell, whose charge a uniform background cancels.

With this electronic permittivity, from r²SCAN for independent particles, the images' energy is 0.996 eV.

(This output is printed above, under “Core-level photoemission of Cs5K5Rb6Tl5Au6Cl18F9, polymorph F1”.)

A hole in F1's 1s shell, on a 2×2×2 mesh. The settings with the hole are below, and then the last cycles without it and with it.

(This output is printed above, under “Core-level photoemission of Cs5K5Rb6Tl5Au6Cl18F9, polymorph F1”.)

The transitions use 576 bands on a 3×3×3 mesh, and are amplified 20000 times. These are VASP's rows round the strongest, with the energy in eV on its own scale and ε₂ along xx, yy and zz, cut of the off-diagonal columns, which aren't used:

```
    662.280549809412      0.048718632736      0.023249529901      0.002647701235
    662.303617659422      0.187282991041      0.089817401884      0.010080199755
    662.326685509431      0.556784366673      0.268767578115      0.029581166948
    662.349753359440      1.326537681202      0.644484690085      0.069561807384
    662.372821209449      2.563277115645      1.251503878726      0.133076179380
    662.395889059458      4.005015761845      1.962348784573      0.206469463019
    662.418956909467      4.993389071537      2.454439333388      0.255810556542
    662.442024759476      4.823210102705      2.378781719724      0.245425829552
    662.465092609485      3.457011915848      1.710537070878      0.174730583717
    662.488160459494      1.761858842651      0.874151607239      0.088541187450
    662.511228309503      0.618263392849      0.307383587302      0.030934479421
    662.534296159513      0.146324193727      0.072853914023      0.007298400271
    662.557364009522      0.023069881552      0.011497723627      0.001148221816
```

In the strongest row the mean of xx, yy and zz is 2.57, so before any further broadening σ = 662.4 eV × (2.57/20000) × 764 Å³/(ħc = 1973.3 eV Å) = 3.29 Mb, as 1 Å² is 100 Mb. The table's scale differs from the bands' by a constant, and on theirs that row is at -0.96 eV.

With the PAW file's arbitrary constant, the hole changes the energy by (-702.064) − (-526.683) = -175.380 eV, and the lowest empty level is at -1.034 eV. So on the scale with that constant, which isn't the photon's energy, the transitions begin at -176.414 eV. This site stands for F1, F2.

A hole in F3's 1s shell, on a 2×2×2 mesh. The settings with the hole are below, and then the last cycles without it and with it.

(This output is printed above, under “Core-level photoemission of Cs5K5Rb6Tl5Au6Cl18F9, polymorph F1”.)

The transitions use 576 bands on a 3×3×3 mesh, and are amplified 20000 times. These are VASP's rows round the strongest, with the energy in eV on its own scale and ε₂ along xx, yy and zz, cut of the off-diagonal columns, which aren't used:

```
    662.308805871560      0.019251831690      0.003758467804      0.273605314916
    662.331859257603      0.049913444444      0.009760804655      0.710820641695
    662.354912643646      0.105776894134      0.020715422637      1.507843222295
    662.377966029689      0.195819346814      0.038385970045      2.790613175046
    662.401019415732      0.314311785334      0.061651860169      4.476220722784
    662.424072801775      0.420779691424      0.082585598794      5.989720045495
    662.447126187818      0.464551576076      0.091235357001      6.610792422621
    662.470179573861      0.418658670069      0.082265000802      5.956036753668
    662.493232959905      0.293211951505      0.057632893180      4.170490484229
    662.516286345947      0.149170401881      0.029324958772      2.121535533988
    662.539339731991      0.052378035362      0.010297638770      0.744947268275
    662.562393118034      0.012338540176      0.002425906639      0.175500147480
    662.585446504077      0.001923745161      0.000378247638      0.027366132870
```

In the strongest row the mean of xx, yy and zz is 2.39, so before any further broadening σ = 662.4 eV × (2.39/20000) × 764 Å³/(ħc = 1973.3 eV Å) = 3.06 Mb, as 1 Å² is 100 Mb. The table's scale differs from the bands' by a constant, and on theirs that row is at -0.94 eV.

With the PAW file's arbitrary constant, the hole changes the energy by (-702.061) − (-526.686) = -175.375 eV, and the lowest empty level is at -1.030 eV. So on the scale with that constant, which isn't the photon's energy, the transitions begin at -176.405 eV. This site stands for F3.

A hole in K1's 1s shell, on a 2×2×2 mesh. The settings with the hole are below, and then the last cycles without it and with it.

```
ENCUT = 450
LREAL = Auto
NBANDS = 141
ISMEAR = 0
SIGMA = 0.03
NELECT = 266.0
METAGGA = R2SCAN
ICORELEVEL = 2
CLNT = 2
CLN = 1
CLL = 0
CLZ = 1

       N       E                     dE             d eps       ncg     rms          rms(c)
DAV:   8    -0.529303389048E+03   -0.21719E-04   -0.56897E-04  2560   0.104E-01    0.512E-02
DAV:   9    -0.529303384733E+03    0.43151E-05   -0.20551E-04  1961   0.735E-02
   1 F= -.52930338E+03 E0= -.52930338E+03  d E =-.219277E-14
the core state eigenenergies are
  25-  1s  -3554.4522  2s   -358.9953  2p   -285.9453

       N       E                     dE             d eps       ncg     rms          rms(c)
DAV:  17    -0.545361726020E+03    0.21053E-05   -0.54614E-04  2766   0.899E-02    0.963E-02
DAV:  18    -0.545361732101E+03   -0.60805E-05   -0.57053E-05  1390   0.369E-02
   1 F= -.54536173E+03 E0= -.54536173E+03  d E =-.611362E-12
```

The transitions use 576 bands on a 3×3×3 mesh, and are amplified 500000 times. These are VASP's rows round the strongest, with the energy in eV on its own scale and ε₂ along xx, yy and zz, cut of the off-diagonal columns, which aren't used:

```
   3536.578035830416      0.526045724676      0.686706072801      0.378866955188
   3536.602703671611      0.568747672211      0.805489477424      0.371380290550
   3536.627371512807      0.549813866747      0.817276633789      0.409104870199
   3536.652039354002      0.474970077935      0.726214294700      0.443470025502
   3536.676707195198      0.492187345266      0.672377218609      0.523113770659
   3536.701375036393      0.676280392588      0.714470184240      0.651174813558
   3536.726042877588      0.850121938737      0.777182887084      0.707789538376
   3536.750710718783      0.840383155672      0.768937575381      0.642269236309
   3536.775378559979      0.783882359367      0.662361320489      0.540732864507
   3536.800046401174      0.880083593726      0.492512514642      0.476872989027
   3536.824714242370      1.029377197784      0.359122255808      0.467609533785
   3536.849382083565      0.974953563778      0.340093185663      0.470135455697
   3536.874049924760      0.728619323667      0.435577601881      0.433182631392
```

In the strongest row the mean of xx, yy and zz is 0.778, so before any further broadening σ = 3536.7 eV × (0.778/500000) × 764 Å³/(ħc = 1973.3 eV Å) = 0.213 Mb, as 1 Å² is 100 Mb. The table's scale differs from the bands' by a constant, and on theirs that row is at 12.51 eV.

With the PAW file's arbitrary constant, the hole changes the energy by (-545.362) − (-529.303) = -16.058 eV, and the lowest empty level is at 0.178 eV. So on the scale with that constant, which isn't the photon's energy, the transitions begin at -15.880 eV. This site stands for K1.

A hole in Rb1's 1s shell, on a 2×2×2 mesh. The settings with the hole are below, and then the last cycles without it and with it.

```
ENCUT = 450
LREAL = Auto
NBANDS = 141
ISMEAR = 0
SIGMA = 0.03
NELECT = 266.0
METAGGA = R2SCAN
ICORELEVEL = 2
CLNT = 3
CLN = 1
CLL = 0
CLZ = 1

       N       E                     dE             d eps       ncg     rms          rms(c)
DAV:  12    -0.529013535568E+03    0.95915E-04   -0.71292E-05  1483   0.338E-02    0.433E-02
DAV:  13    -0.529013544248E+03   -0.86801E-05   -0.16736E-05  1203   0.137E-02
   1 F= -.52901354E+03 E0= -.52901354E+03  d E =-.117703E-21
the core state eigenenergies are
  29-  1s -15109.4166  2s  -2031.4882  2p  -1805.1769  3s   -305.3590  3p   -231.4939
       3d   -108.9148

       N       E                     dE             d eps       ncg     rms          rms(c)
DAV:  25    -0.256904867404E+03    0.42999E-04   -0.88028E-05  1632   0.306E-02    0.526E-01
DAV:  26    -0.256904871197E+03   -0.37926E-05   -0.85563E-06  1228   0.123E-02
   1 F= -.25690487E+03 E0= -.25690487E+03  d E =-.464387E-22
```

The transitions use 576 bands on a 3×3×3 mesh, and are amplified 9e+06 times. These are VASP's rows round the strongest, with the energy in eV on its own scale and ε₂ along xx, yy and zz, cut of the off-diagonal columns, which aren't used:

```
  15038.550979031501      0.267985391621      0.225591114711      0.124075445185
  15038.575730368368      0.413818643023      0.282889678286      0.150009577753
  15038.600481705233      0.451883816693      0.276323472261      0.184464098903
  15038.625233042099      0.403881960350      0.253267953322      0.365011606134
  15038.649984378966      0.445897780893      0.338469987384      0.892294580164
  15038.674735715833      0.640844586578      0.545489299545      1.671138049279
  15038.699487052700      0.797078098075      0.745987733384      2.138442599842
  15038.724238389565      0.747795949489      0.861665190069      1.894551109144
  15038.748989726431      0.624533818083      0.945742855203      1.256507034936
  15038.773741063298      0.644475574518      1.057480971775      0.769780336405
  15038.798492400165      0.787464144033      1.134452049887      0.599634151299
  15038.823243737032      0.842975871360      1.060354263865      0.572365217549
  15038.847995073897      0.775498312650      0.896580562269      0.509723909076
```

In the strongest row the mean of xx, yy and zz is 1.23, so before any further broadening σ = 15038.7 eV × (1.23/9e+06) × 764 Å³/(ħc = 1973.3 eV Å) = 0.0794 Mb, as 1 Å² is 100 Mb. The table's scale differs from the bands' by a constant, and on theirs that row is at 5.41 eV.

With the PAW file's arbitrary constant, the hole changes the energy by (-256.905) − (-529.014) = 272.109 eV, and the lowest empty level is at 0.223 eV. So on the scale with that constant, which isn't the photon's energy, the transitions begin at 272.332 eV. This site stands for Rb1.

### KCl, a competing phase

Within 0.02 Å its space group is Fm-3m, and its cell of 2 atoms has these vectors in Å, which fix x, y and z: a₁ = (0.0000, 3.1157, 3.1157); a₂ = (3.1157, 0.0000, 3.1157); a₃ = (3.1157, 3.1157, 0.0000). Each atom's number in VASP's tables for this cell (a supercell has its own), its site and its fractional coordinates are:

```
  1 Cl1   0.50000 0.50000 0.50000
  2 K1    0.00000 0.00000 0.00000
```

| Site | Atoms in the cell | Neighbours (within 1.2 times either atom's nearest, as they are or scaled by covalent radii, with no atom but hydrogen between; a cation among anions lists only those) |
| --- | --- | --- |
| Cl1 | 1 | 6 K at 3.12 Å |
| K1 | 1 | 6 Cl at 3.12 Å |

Its holes are made in a supercell of 26 atoms, in which a hole's images lie at least 9.9 Å away. The electron leaves the cell, whose charge a uniform background cancels.

With this electronic permittivity, from r²SCAN for independent particles, the images' energy is 0.908 eV.

(This output is printed above, under “Core-level photoemission of Cs5K5Rb6Tl5Au6Cl18F9, polymorph F1”.)

A hole in Cl1's 1s shell, on a 2×2×2 mesh. The settings with the hole are below, and then the last cycles without it and with it.

```
ENCUT = 450
LREAL = Auto
NBANDS = 99
ISMEAR = 0
SIGMA = 0.03
METAGGA = R2SCAN
ICORELEVEL = 2
CLNT = 1
CLN = 1
CLL = 0
CLZ = 1
NELECT = 182.0

       N       E                     dE             d eps       ncg     rms          rms(c)
DAV:   6    -0.213660901972E+03   -0.10180E-03   -0.10559E-05   520   0.137E-02    0.464E-03
DAV:   7    -0.213660915507E+03   -0.13535E-04   -0.51715E-06   496   0.866E-03
   1 F= -.21366092E+03 E0= -.21366092E+03  d E =-.426191E-21
the core state eigenenergies are
   1-  1s  -2778.4360  2s   -256.4805  2p   -195.3688

       N       E                     dE             d eps       ncg     rms          rms(c)
DAV:  12    -0.185739915238E+03    0.54265E-04   -0.37957E-04   736   0.446E-02    0.342E-02
DAV:  13    -0.185739908436E+03    0.68018E-05   -0.47171E-05   564   0.176E-02
   1 F= -.18573991E+03 E0= -.18573991E+03  d E =-.871055E-17
```

The transitions use 544 bands on a 3×3×3 mesh, and are amplified 300000 times. These are VASP's rows round the strongest, with the energy in eV on its own scale and ε₂ along xx, yy and zz, cut of the off-diagonal columns, which aren't used:

```
   2755.375050932977      1.211781478668      1.211781478668      1.211781478668
   2755.398029340473      1.277455235571      1.277455235571      1.277455235571
   2755.421007747969      1.426401248897      1.426401248897      1.426401248897
   2755.443986155466      1.569061815752      1.569061815752      1.569061815752
   2755.466964562962      1.639333616465      1.639333616465      1.639333616465
   2755.489942970458      1.690327632106      1.690327632106      1.690327632106
   2755.512921377955      1.762101665973      1.762101665973      1.762101665973
   2755.535899785451      1.751413326962      1.751413326962      1.751413326962
   2755.558878192948      1.545025457998      1.545025457998      1.545025457998
   2755.581856600444      1.153900860005      1.153900860005      1.153900860005
   2755.604835007940      0.737047036234      0.737047036234      0.737047036234
   2755.627813415437      0.523888782106      0.523888782106      0.523888782106
   2755.650791822933      0.562663728619      0.562663728619      0.562663728619
```

In the strongest row the mean of xx, yy and zz is 1.76, so before any further broadening σ = 2755.5 eV × (1.76/300000) × 786 Å³/(ħc = 1973.3 eV Å) = 0.645 Mb, as 1 Å² is 100 Mb. The table's scale differs from the bands' by a constant, and on theirs that row is at 4.30 eV.

With the PAW file's arbitrary constant, the hole changes the energy by (-185.740) − (-213.661) = 27.921 eV, and the lowest empty level is at 2.231 eV. So on the scale with that constant, which isn't the photon's energy, the transitions begin at 30.152 eV. This site stands for Cl1.

A hole in K1's 1s shell, on a 2×2×2 mesh. The settings with the hole are below, and then the last cycles without it and with it.

```
ENCUT = 450
LREAL = Auto
NBANDS = 100
ISMEAR = 0
SIGMA = 0.03
NELECT = 184.0
METAGGA = R2SCAN
ICORELEVEL = 2
CLNT = 2
CLN = 1
CLL = 0
CLZ = 1

       N       E                     dE             d eps       ncg     rms          rms(c)
DAV:   9    -0.216176611575E+03   -0.26631E-04   -0.12833E-05   496   0.205E-02    0.109E-02
DAV:  10    -0.216176599408E+03    0.12166E-04   -0.66328E-06   544   0.264E-02
   1 F= -.21617660E+03 E0= -.21617660E+03  d E =-.885354E-22
the core state eigenenergies are
  14-  1s  -3555.3231  2s   -359.8426  2p   -286.7950

       N       E                     dE             d eps       ncg     rms          rms(c)
DAV:  14    -0.231495218826E+03   -0.30311E-04   -0.27844E-04   840   0.770E-02    0.229E-01
DAV:  15    -0.231495211605E+03    0.72218E-05   -0.52557E-05   552   0.311E-02
   1 F= -.23149521E+03 E0= -.23149521E+03  d E =-.220655E-36
```

The transitions use 544 bands on a 3×3×3 mesh, and are amplified 500000 times. These are VASP's rows round the strongest, with the energy in eV on its own scale and ε₂ along xx, yy and zz, cut of the off-diagonal columns, which aren't used:

```
   3528.583447129304      1.150521453490      1.150521453490      1.150521453490
   3528.608094369349      0.987924400032      0.987924400032      0.987924400032
   3528.632741609394      0.612141965022      0.612141965022      0.612141965022
   3528.657388849439      0.387508764581      0.387508764581      0.387508764581
   3528.682036089485      0.526670176284      0.526670176284      0.526670176284
   3528.706683329530      0.976281589701      0.976281589701      0.976281589701
   3528.731330569575      1.367955273099      1.367955273099      1.367955273099
   3528.755977809621      1.273327059046      1.273327059046      1.273327059046
   3528.780625049666      0.805004549315      0.805004549315      0.805004549315
   3528.805272289711      0.443986661720      0.443986661720      0.443986661720
   3528.829919529756      0.361775367092      0.361775367092      0.361775367092
   3528.854566769802      0.420668085303      0.420668085303      0.420668085303
   3528.879214009847      0.492779808856      0.492779808856      0.492779808856
```

In the strongest row the mean of xx, yy and zz is 1.37, so before any further broadening σ = 3528.7 eV × (1.37/500000) × 786 Å³/(ħc = 1973.3 eV Å) = 0.385 Mb, as 1 Å² is 100 Mb. The table's scale differs from the bands' by a constant, and on theirs that row is at 4.52 eV.

With the PAW file's arbitrary constant, the hole changes the energy by (-231.495) − (-216.177) = -15.319 eV, and the lowest empty level is at 2.356 eV. So on the scale with that constant, which isn't the photon's energy, the transitions begin at -12.962 eV. This site stands for K1.

### RbCl, a competing phase

Within 0.02 Å its space group is Fm-3m, and its cell of 2 atoms has these vectors in Å, which fix x, y and z: a₁ = (0.0000, 3.2767, 3.2767); a₂ = (3.2767, 0.0000, 3.2767); a₃ = (3.2767, 3.2767, 0.0000). Each atom's number in VASP's tables for this cell (a supercell has its own), its site and its fractional coordinates are:

```
  1 Cl1   0.50000 0.50000 0.50000
  2 Rb1   0.00000 0.00000 0.00000
```

| Site | Atoms in the cell | Neighbours (within 1.2 times either atom's nearest, as they are or scaled by covalent radii, with no atom but hydrogen between; a cation among anions lists only those) |
| --- | --- | --- |
| Cl1 | 1 | 6 Rb at 3.28 Å |
| Rb1 | 1 | 6 Cl at 3.28 Å |

Its holes are made in a supercell of 26 atoms, in which a hole's images lie at least 10.4 Å away. The electron leaves the cell, whose charge a uniform background cancels.

With this electronic permittivity, from r²SCAN for independent particles, the images' energy is 0.850 eV.

(This output is printed above, under “Core-level photoemission of Cs5K5Rb6Tl5Au6Cl18F9, polymorph F1”.)

A hole in Cl1's 1s shell, on a 2×2×2 mesh. The settings with the hole are below, and then the last cycles without it and with it.

```
ENCUT = 450
LREAL = Auto
NBANDS = 99
ISMEAR = 0
SIGMA = 0.03
METAGGA = R2SCAN
ICORELEVEL = 2
CLNT = 1
CLN = 1
CLL = 0
CLZ = 1
NELECT = 182.0

       N       E                     dE             d eps       ncg     rms          rms(c)
DAV:   6    -0.316320039275E+03   -0.49561E-04   -0.22309E-05   500   0.177E-02    0.410E-03
DAV:   7    -0.316320043018E+03   -0.37429E-05   -0.57452E-06   472   0.796E-03
   1 F= -.31632004E+03 E0= -.31632004E+03  d E =-.397368E-12
the core state eigenenergies are
   1-  1s  -2778.5868  2s   -256.6234  2p   -195.5125

       N       E                     dE             d eps       ncg     rms          rms(c)
DAV:  12    -0.288257892640E+03    0.39935E-04   -0.42385E-04   800   0.497E-02    0.291E-02
DAV:  13    -0.288257889657E+03    0.29833E-05   -0.42824E-05   608   0.214E-02
   1 F= -.28825789E+03 E0= -.28825789E+03  d E =-.437825E-18
```

The transitions use 608 bands on a 3×3×3 mesh, and are amplified 300000 times. These are VASP's rows round the strongest, with the energy in eV on its own scale and ε₂ along xx, yy and zz, cut of the off-diagonal columns, which aren't used:

```
   2754.777698477228      0.756258582622      0.756258582622      0.756258582622
   2754.800728161737      0.879839521607      0.879839521607      0.879839521607
   2754.823757846248      1.042146208845      1.042146208845      1.042146208845
   2754.846787530757      1.199974236075      1.199974236075      1.199974236075
   2754.869817215268      1.320542284099      1.320542284099      1.320542284099
   2754.892846899777      1.370518616390      1.370518616390      1.370518616390
   2754.915876584288      1.392450075191      1.392450075191      1.392450075191
   2754.938906268797      1.388979432917      1.388979432917      1.388979432917
   2754.961935953308      1.232057856647      1.232057856647      1.232057856647
   2754.984965637817      0.873791784952      0.873791784952      0.873791784952
   2755.007995322328      0.485079450827      0.485079450827      0.485079450827
   2755.031025006837      0.287566287121      0.287566287121      0.287566287121
   2755.054054691348      0.345420945314      0.345420945314      0.345420945314
```

In the strongest row the mean of xx, yy and zz is 1.39, so before any further broadening σ = 2754.9 eV × (1.39/300000) × 915 Å³/(ħc = 1973.3 eV Å) = 0.593 Mb, as 1 Å² is 100 Mb. The table's scale differs from the bands' by a constant, and on theirs that row is at 3.70 eV.

With the PAW file's arbitrary constant, the hole changes the energy by (-288.258) − (-316.320) = 28.062 eV, and the lowest empty level is at 1.755 eV. So on the scale with that constant, which isn't the photon's energy, the transitions begin at 29.817 eV. This site stands for Cl1.

A hole in Rb1's 1s shell, on a 2×2×2 mesh. The settings with the hole are below, and then the last cycles without it and with it.

```
ENCUT = 450
LREAL = Auto
NBANDS = 100
ISMEAR = 0
SIGMA = 0.03
NELECT = 184.0
METAGGA = R2SCAN
ICORELEVEL = 2
CLNT = 2
CLN = 1
CLL = 0
CLZ = 1

       N       E                     dE             d eps       ncg     rms          rms(c)
DAV:   7    -0.318611132831E+03   -0.68540E-04   -0.20323E-04   744   0.534E-02    0.484E-02
DAV:   8    -0.318611129046E+03    0.37847E-05   -0.44220E-05   704   0.232E-02
   1 F= -.31861113E+03 E0= -.31861113E+03  d E =-.134793E-21
the core state eigenenergies are
  14-  1s -15109.9257  2s  -2031.9991  2p  -1805.6875  3s   -305.8744  3p   -232.0094
       3d   -109.4303

       N       E                     dE             d eps       ncg     rms          rms(c)
DAV:  16    -0.461523324534E+02   -0.90300E-03   -0.22779E-03  1048   0.120E-01    0.317E-01
DAV:  17    -0.461523318152E+02    0.63827E-06   -0.13680E-04   760   0.325E-02
   1 F= -.46152332E+02 E0= -.46152332E+02  d E =-.518653E-19
```

The transitions use 608 bands on a 3×3×3 mesh, and are amplified 9e+06 times. These are VASP's rows round the strongest, with the energy in eV on its own scale and ε₂ along xx, yy and zz, cut of the off-diagonal columns, which aren't used:

```
  15036.969919368385      0.241534605185      0.241534605185      0.241534605185
  15036.994667503215      0.278243764495      0.278243764495      0.278243764495
  15037.019415638044      0.380647674343      0.380647674343      0.380647674343
  15037.044163772875      0.532588666576      0.532588666576      0.532588666576
  15037.068911907705      0.748591773853      0.748591773853      0.748591773853
  15037.093660042534      1.015701950505      1.015701950505      1.015701950505
  15037.118408177364      1.142632976560      1.142632976560      1.142632976560
  15037.143156312195      0.973250507027      0.973250507027      0.973250507027
  15037.167904447026      0.620378568432      0.620378568432      0.620378568432
  15037.192652581854      0.309050552493      0.309050552493      0.309050552493
  15037.217400716685      0.174122942877      0.174122942877      0.174122942877
  15037.242148851516      0.255897064932      0.255897064932      0.255897064932
  15037.266896986344      0.520055506123      0.520055506123      0.520055506123
```

In the strongest row the mean of xx, yy and zz is 1.14, so before any further broadening σ = 15037.1 eV × (1.14/9e+06) × 915 Å³/(ħc = 1973.3 eV Å) = 0.0885 Mb, as 1 Å² is 100 Mb. The table's scale differs from the bands' by a constant, and on theirs that row is at 3.83 eV.

With the PAW file's arbitrary constant, the hole changes the energy by (-46.152) − (-318.611) = 272.459 eV, and the lowest empty level is at 1.831 eV. So on the scale with that constant, which isn't the photon's energy, the transitions begin at 274.289 eV. This site stands for Rb1.

### Au, a competing phase

Within 0.02 Å its space group is Fm-3m, and its cell of 1 atom has these vectors in Å, which fix x, y and z: a₁ = (0.0000, 2.0514, 2.0514); a₂ = (2.0514, 0.0000, 2.0514); a₃ = (2.0514, 2.0514, 0.0000). Each atom's number in VASP's tables for this cell (a supercell has its own), its site and its fractional coordinates are:

```
  1 Au1   0.50000 0.50000 0.50000
```

| Site | Atoms in the cell | Neighbours (within 1.2 times either atom's nearest, as they are or scaled by covalent radii, with no atom but hydrogen between; a cation among anions lists only those) |
| --- | --- | --- |
| Au1 | 1 | 12 Au at 2.90 Å |

Its holes are made in a supercell of 27 atoms, in which a hole's images lie at least 8.7 Å away. It has no gap, so the electron stays in the cell, at the Fermi level.

The K edge of Au1 gave nothing, since it stopped with an error.

### TlCl, a competing phase

Within 0.02 Å its space group is Pm-3m, and its cell of 2 atoms has these vectors in Å, which fix x, y and z: a₁ = (3.7955, 0.0000, 0.0000); a₂ = (0.0000, 3.7955, 0.0000); a₃ = (0.0000, 0.0000, 3.7955). Each atom's number in VASP's tables for this cell (a supercell has its own), its site and its fractional coordinates are:

```
  1 Cl1   0.50000 0.50000 0.50000
  2 Tl1   0.00000 0.00000 0.00000
```

| Site | Atoms in the cell | Neighbours (within 1.2 times either atom's nearest, as they are or scaled by covalent radii, with no atom but hydrogen between; a cation among anions lists only those) |
| --- | --- | --- |
| Cl1 | 1 | 8 Tl at 3.29 Å; 6 Cl at 3.80 Å |
| Tl1 | 1 | 8 Cl at 3.29 Å |

Its holes are made in a supercell of 32 atoms, in which a hole's images lie at least 10.7 Å away. The electron leaves the cell, whose charge a uniform background cancels.

With this electronic permittivity, from r²SCAN for independent particles, the images' energy is 0.436 eV.

(This output is printed above, under “Core-level photoemission of Cs5K5Rb6Tl5Au6Cl18F9, polymorph F1”.)

A hole in Cl1's 1s shell, on a 2×3×2 mesh. The settings with the hole are below, and then the last cycles without it and with it.

```
ENCUT = 450
LREAL = Auto
NBANDS = 88
ISMEAR = 0
SIGMA = 0.03
METAGGA = R2SCAN
ICORELEVEL = 2
CLNT = 1
CLN = 1
CLL = 0
CLZ = 1
NELECT = 160.0

       N       E                     dE             d eps       ncg     rms          rms(c)
DAV:   5    -0.986177451612E+03    0.20018E-03   -0.81102E-04  1336   0.781E-02    0.288E-02
DAV:   6    -0.986177462596E+03   -0.10984E-04   -0.20228E-04   944   0.373E-02
   1 F= -.98617746E+03 E0= -.98617746E+03  d E =-.198162E-11
the core state eigenenergies are
   1-  1s  -2775.0218  2s   -253.0372  2p   -191.9285

       N       E                     dE             d eps       ncg     rms          rms(c)
DAV:  12    -0.962495349897E+03   -0.11542E-03   -0.20262E-04  1056   0.395E-02    0.641E-02
DAV:  13    -0.962495380799E+03   -0.30902E-04   -0.12555E-04   776   0.327E-02
   1 F= -.96249538E+03 E0= -.96249538E+03  d E =-.374703E-21
```

The transitions use 576 bands on a 3×4×3 mesh, and are amplified 300000 times. These are VASP's rows round the strongest, with the energy in eV on its own scale and ε₂ along xx, yy and zz, cut of the off-diagonal columns, which aren't used:

```
   2763.899795035996      0.399961347965      0.399961347965      0.399961347965
   2763.922430058317      0.450085279507      0.450085279507      0.450085279507
   2763.945065080639      0.575977910623      0.575977910623      0.575977910623
   2763.967700102960      0.747789152277      0.747789152277      0.747789152277
   2763.990335125281      0.905693085158      0.905693085158      0.905693085158
   2764.012970147602      1.018618063693      1.018618063693      1.018618063693
   2764.035605169924      1.072886232928      1.072886232928      1.072886232928
   2764.058240192245      1.044668713344      1.044668713344      1.044668713344
   2764.080875214566      0.908123221406      0.908123221406      0.908123221406
   2764.103510236887      0.674623967684      0.674623967684      0.674623967684
   2764.126145259208      0.416851677854      0.416851677854      0.416851677854
   2764.148780281530      0.232073066809      0.232073066809      0.232073066809
   2764.171415303851      0.169936822292      0.169936822292      0.169936822292
```

In the strongest row the mean of xx, yy and zz is 1.07, so before any further broadening σ = 2764.0 eV × (1.07/300000) × 875 Å³/(ħc = 1973.3 eV Å) = 0.438 Mb, as 1 Å² is 100 Mb. The table's scale differs from the bands' by a constant, and on theirs that row is at 12.82 eV.

With the PAW file's arbitrary constant, the hole changes the energy by (-962.495) − (-986.177) = 23.682 eV, and the lowest empty level is at 3.911 eV. So on the scale with that constant, which isn't the photon's energy, the transitions begin at 27.593 eV. This site stands for Cl1.

### Cs2KTlF6, a competing phase

Within 0.02 Å its space group is P-1, and its cell of 10 atoms has these vectors in Å, which fix x, y and z: a₁ = (6.5604, 0.0057, 0.0022); a₂ = (3.2430, 5.7109, 0.0036); a₃ = (3.2673, 1.8651, 5.3995). Each atom's number in VASP's tables for this cell (a supercell has its own), its site and its fractional coordinates are:

(This output is printed above, under “NMR shieldings of Cs5K5Rb6Tl5Au6Cl18F9, polymorph F1”.)

(This table is printed above, under “NMR shieldings of Cs5K5Rb6Tl5Au6Cl18F9, polymorph F1”.)

Its holes are made in a supercell of 40 atoms, in which a hole's images lie at least 9.3 Å away. The electron leaves the cell, whose charge a uniform background cancels.

With this electronic permittivity, from r²SCAN for independent particles, the images' energy is 0.923 eV.

(This output is printed above, under “Core-level photoemission of Cs5K5Rb6Tl5Au6Cl18F9, polymorph F1”.)

A hole in F1's 1s shell, on a 2×2×2 mesh. The settings with the hole are below, and then the last cycles without it and with it.

(This output is printed above, under “Core-level photoemission of Cs5K5Rb6Tl5Au6Cl18F9, polymorph F1”.)

The transitions use 608 bands on a 3×3×3 mesh, and are amplified 20000 times. These are VASP's rows round the strongest, with the energy in eV on its own scale and ε₂ along xx, yy and zz, cut of the off-diagonal columns, which aren't used:

```
    669.105931435589      2.565666665307      1.457731777303      2.281735366424
    669.128917483899      1.875552188234      1.122596850245      1.662303488017
    669.151903532209      1.150487106289      0.961495617931      1.156000981420
    669.174889580519      0.762297957055      1.233052795219      1.113774978434
    669.197875628829      0.649490206104      2.067445342897      1.578836755427
    669.220861677139      0.723826734156      3.078899176426      2.232930079474
    669.243847725449      0.970671475332      3.530876662419      2.589434232401
    669.266833773759      1.198588590726      3.109918141236      2.397129873367
    669.289819822069      1.124383486394      2.140769770842      1.761252228944
    669.312805870379      0.781727099766      1.160202664325      1.010684747706
    669.335791918689      0.496684836887      0.548171165701      0.492815180668
    669.358777966999      0.417892595348      0.326311310247      0.295607114814
    669.381764015309      0.396800604343      0.263843298663      0.251398369813
```

In the strongest row the mean of xx, yy and zz is 2.36, so before any further broadening σ = 669.2 eV × (2.36/20000) × 809 Å³/(ħc = 1973.3 eV Å) = 3.24 Mb, as 1 Å² is 100 Mb. The table's scale differs from the bands' by a constant, and on theirs that row is at 5.86 eV.

With the PAW file's arbitrary constant, the hole changes the energy by (-793.889) − (-616.764) = -177.125 eV, and the lowest empty level is at 0.766 eV. So on the scale with that constant, which isn't the photon's energy, the transitions begin at -176.359 eV. This site stands for F1, F3.

A hole in F2's 1s shell, on a 2×2×2 mesh. The settings with the hole are below, and then the last cycles without it and with it.

(This output is printed above, under “Core-level photoemission of Cs5K5Rb6Tl5Au6Cl18F9, polymorph F1”.)

The transitions use 608 bands on a 3×3×3 mesh, and are amplified 20000 times. These are VASP's rows round the strongest, with the energy in eV on its own scale and ε₂ along xx, yy and zz, cut of the off-diagonal columns, which aren't used:

```
    669.027533154651      1.317308879842      0.305090592078      0.413000942338
    669.050508853077      1.126775750760      0.325422198313      0.459470722930
    669.073484551504      1.046080041563      0.405558236159      0.569352995799
    669.096460249931      1.418635063986      0.569084467775      0.766484308330
    669.119435948357      2.310002831952      0.920185110213      1.187435658699
    669.142411646784      3.219246741422      1.386335270748      1.740389810067
    669.165387345211      3.550461270628      1.679684765381      2.065454110496
    669.188363043638      3.131364375212      1.610339879509      1.943263179541
    669.211338742064      2.309393871071      1.287599217327      1.511096414615
    669.234314440491      1.775745347203      1.037026147097      1.125634327357
    669.257290138918      1.901075049137      1.080714105201      1.033547852855
    669.280265837345      2.240236315927      1.239016510165      1.114190438674
    669.303241535771      2.124996574443      1.154826230358      1.107041452212
```

In the strongest row the mean of xx, yy and zz is 2.43, so before any further broadening σ = 669.2 eV × (2.43/20000) × 809 Å³/(ħc = 1973.3 eV Å) = 3.33 Mb, as 1 Å² is 100 Mb. The table's scale differs from the bands' by a constant, and on theirs that row is at 5.78 eV.

With the PAW file's arbitrary constant, the hole changes the energy by (-793.898) − (-616.766) = -177.132 eV, and the lowest empty level is at 0.770 eV. So on the scale with that constant, which isn't the photon's energy, the transitions begin at -176.362 eV. This site stands for F2.

A hole in K1's 1s shell, on a 2×2×2 mesh. The settings with the hole are below, and then the last cycles without it and with it.

```
ENCUT = 450
LREAL = Auto
NBANDS = 149
ISMEAR = 0
SIGMA = 0.03
NELECT = 282.0
METAGGA = R2SCAN
ICORELEVEL = 2
CLNT = 2
CLN = 1
CLL = 0
CLZ = 1

       N       E                     dE             d eps       ncg     rms          rms(c)
DAV:   7    -0.619408169308E+03   -0.10753E-03   -0.11811E-04  1637   0.380E-02    0.366E-02
DAV:   8    -0.619408135608E+03    0.33700E-04   -0.12454E-04  1848   0.447E-02
   1 F= -.61940814E+03 E0= -.61940814E+03  d E =-.332955E-12
the core state eigenenergies are
  25-  1s  -3552.6235  2s   -357.1737  2p   -284.1230

       N       E                     dE             d eps       ncg     rms          rms(c)
DAV:  16    -0.637348918111E+03    0.18978E-03   -0.64450E-04  3102   0.969E-02    0.470E-02
DAV:  17    -0.637348896109E+03    0.22001E-04   -0.14065E-04  2080   0.419E-02
   1 F= -.63734890E+03 E0= -.63734890E+03  d E =-.186843E-13
```

The transitions use 608 bands on a 3×3×3 mesh, and are amplified 500000 times. These are VASP's rows round the strongest, with the energy in eV on its own scale and ε₂ along xx, yy and zz, cut of the off-diagonal columns, which aren't used:

```
   3537.820045438941      0.363621183339      0.248429323099      0.385713847277
   3537.844688948347      0.436741534464      0.439757825763      0.485273894203
   3537.869332457753      0.543080346022      0.603567823076      0.614871639234
   3537.893975967158      0.678255014570      0.703448310271      0.744377920681
   3537.918619476564      0.781763908405      0.824516224995      0.866613554065
   3537.943262985970      0.842797518214      0.938828742606      0.985292320508
   3537.967906495376      0.992501586361      0.901861060173      1.023984646113
   3537.992550004782      1.281431314273      0.723893163679      0.892653503777
   3538.017193514188      1.456719117952      0.552495427322      0.673728282185
   3538.041837023593      1.312958382433      0.445229514793      0.530996290137
   3538.066480532999      1.005055489524      0.389513219634      0.486537875016
   3538.091124042405      0.722366025789      0.405020315819      0.454292401022
   3538.115767551811      0.481042467039      0.496825892961      0.421448851678
```

In the strongest row the mean of xx, yy and zz is 0.973, so before any further broadening σ = 3538.0 eV × (0.973/500000) × 809 Å³/(ħc = 1973.3 eV Å) = 0.282 Mb, as 1 Å² is 100 Mb. The table's scale differs from the bands' by a constant, and on theirs that row is at 13.76 eV.

With the PAW file's arbitrary constant, the hole changes the energy by (-637.349) − (-619.408) = -17.941 eV, and the lowest empty level is at 1.972 eV. So on the scale with that constant, which isn't the photon's energy, the transitions begin at -15.969 eV. This site stands for K1.

A hole in Cs1's 1s shell, on a 2×2×2 mesh. The settings with the hole are below, and then the last cycles without it and with it.

```
ENCUT = 450
LREAL = Auto
NBANDS = 148
ISMEAR = 0
SIGMA = 0.03
METAGGA = R2SCAN
ICORELEVEL = 2
CLNT = 3
CLN = 1
CLL = 0
CLZ = 1
NELECT = 280.0

       N       E                     dE             d eps       ncg     rms          rms(c)
DAV:   7    -0.618469225744E+03   -0.24180E-03   -0.23261E-04  2056   0.501E-02    0.340E-02
DAV:   8    -0.618469220332E+03    0.54122E-05   -0.41978E-05  1280   0.238E-02
   1 F= -.61846922E+03 E0= -.61846922E+03  d E =-.135928E-17
the core state eigenenergies are
  29-  1s -35917.4698  2s  -5657.5527  2p  -5081.1894  3s  -1183.4231  3p   -996.7741
       3d   -723.1410  4s   -223.7829  4p   -163.5107  4d    -75.2117

       N       E                     dE             d eps       ncg     rms          rms(c)
DAV:  17    -0.376330752755E+02    0.56103E-04   -0.14787E-04  2072   0.422E-02    0.410E-01
DAV:  18    -0.376330726462E+02    0.26293E-05   -0.18472E-05  1280   0.177E-02
   1 F= -.37633073E+02 E0= -.37633073E+02  d E =-.517648E-12
```

The transitions use 608 bands on a 3×3×3 mesh, and are amplified 5e+07 times. These are VASP's rows round the strongest, with the energy in eV on its own scale and ε₂ along xx, yy and zz, cut of the off-diagonal columns, which aren't used:

```
  35805.920603826838      0.094976758354      0.066848022895      0.126720938072
  35805.945392069239      0.157002927384      0.090607484286      0.134550531902
  35805.970180311648      0.319138332514      0.196606613696      0.230670426515
  35805.994968554049      0.579659995948      0.409597265351      0.463655574775
  35806.019756796457      0.930799154358      0.686091151321      0.734877322858
  35806.044545038858      1.221269272893      0.888239223556      0.883899541886
  35806.069333281266      1.258809148168      0.914647307762      0.895921081312
  35806.094121523667      1.154310240857      0.818015709168      0.876306031016
  35806.118909766075      1.068027592093      0.681994393784      0.838629499973
  35806.143698008476      0.902238792667      0.502738466122      0.741125529763
  35806.168486250885      0.612058212972      0.296397605952      0.629232760581
  35806.193274493286      0.322238472938      0.135357722467      0.501516390040
  35806.218062735687      0.136829258185      0.052224372190      0.317017098897
```

In the strongest row the mean of xx, yy and zz is 1.02, so before any further broadening σ = 35806.1 eV × (1.02/5e+07) × 809 Å³/(ħc = 1973.3 eV Å) = 0.03 Mb, as 1 Å² is 100 Mb. The table's scale differs from the bands' by a constant, and on theirs that row is at 15.46 eV.

With the PAW file's arbitrary constant, the hole changes the energy by (-37.633) − (-618.469) = 580.836 eV, and the lowest empty level is at 1.976 eV. So on the scale with that constant, which isn't the photon's energy, the transitions begin at 582.812 eV. This site stands for Cs1.

### The spectra

Each is the mean over directions and sites, broadened by a Gaussian of 0.7 eV and a Lorentzian of 0.4 eV. Energies are counted from where the reference's curve first reaches half its greatest height. Two crystals' maxima need not be the same features. So the reference's whole curve is moved, in steps of 0.01 eV up to 4 either way, and scaled, until it fits the other best by least squares, leaving out the last 4 eV. The misfit is the root mean square of what is left, as a share of the curve's own, and the shift is given only where that is under 15%. Transitions are kept up to 20 eV above the lowest empty level, or until bands run out, so an edge with weak low states ends soon after its main peak. A charged cell's images would raise a tightly bound final state by their energy and lower a free one by as much, so they aren't corrected for. The error bar is the largest of the difference between two crystals' image energies, the fit's own uncertainty, taken as half the range of shifts whose misfit is within a tenth of the best, and the spectra's step of 0.05 eV. Au's edge in Cs5K5Rb6Tl5Au6Cl18F9 wasn't calculated. Tl's edge in Cs5K5Rb6Tl5Au6Cl18F9 wasn't calculated. In F1-176 these sites' edges stand in for their element's other sites: F1, F3, F4, F5, F6, F7, F8 and F9 (of 9 sites); Cl1, Cl2, Cl5, Cl8, Cl9, Cl12, Cl13 and Cl17 (of 18 sites). Transitions were kept up to at most 20 eV above the lowest empty level, and these curves end within 1 eV of their highest point: Cl's in TlCl. So their main peak may be missing from the maxima, and a zero that one of them sets is only at half the height that it had reached.

#### F

The curves' zero, the half height of KRb2TlF6's, lies at -171.71 eV on the scale with the file's constant. The cross-sections are in Mb per atom.

| Energy (eV) | Cs5K5Rb6Tl5Au6Cl18F9 (F1) | KRb2TlF6 | Cs2KTlF6 |
| --- | --- | --- | --- |
| -7.70 | 0.00124 | 0.00269 | 0.00264 |
| -7.45 | 0.00149 | 0.0032 | 0.00313 |
| -7.20 | 0.00178 | 0.00387 | 0.00377 |
| -6.95 | 0.00215 | 0.00479 | 0.00464 |
| -6.70 | 0.00263 | 0.00608 | 0.00586 |
| -6.45 | 0.00317 | 0.00801 | 0.00765 |
| -6.20 | 0.00381 | 0.0111 | 0.0104 |
| -5.95 | 0.00461 | 0.0166 | 0.0153 |
| -5.70 | 0.00561 | 0.0281 | 0.0254 |
| -5.45 | 0.00695 | 0.0567 | 0.0494 |
| -5.20 | 0.00882 | 0.123 | 0.106 |
| -4.95 | 0.0118 | 0.232 | 0.211 |
| -4.70 | 0.017 | 0.318 | 0.314 |
| -4.45 | 0.0264 | 0.293 | 0.316 |
| -4.20 | 0.0424 | 0.186 | 0.216 |
| -3.95 | 0.0676 | 0.093 | 0.112 |
| -3.70 | 0.106 | 0.048 | 0.056 |
| -3.45 | 0.155 | 0.0322 | 0.0347 |
| -3.20 | 0.2 | 0.0281 | 0.0279 |
| -2.95 | 0.225 | 0.0269 | 0.0257 |
| -2.70 | 0.234 | 0.0246 | 0.0238 |
| -2.45 | 0.233 | 0.0217 | 0.0218 |
| -2.20 | 0.229 | 0.0202 | 0.0212 |
| -1.95 | 0.229 | 0.0209 | 0.0227 |
| -1.70 | 0.236 | 0.0236 | 0.0262 |
| -1.45 | 0.255 | 0.0284 | 0.0321 |
| -1.20 | 0.284 | 0.0361 | 0.0421 |
| -0.95 | 0.313 | 0.0499 | 0.0604 |
| -0.70 | 0.33 | 0.0778 | 0.0991 |
| -0.45 | 0.337 | 0.139 | 0.187 |
| -0.20 | 0.343 | 0.266 | 0.364 |
| +0.05 | 0.349 | 0.477 | 0.621 |
| +0.30 | 0.357 | 0.696 | 0.824 |
| +0.55 | 0.363 | 0.776 | 0.841 |
| +0.80 | 0.364 | 0.696 | 0.73 |
| +1.05 | 0.357 | 0.596 | 0.626 |
| +1.30 | 0.343 | 0.565 | 0.561 |
| +1.55 | 0.333 | 0.567 | 0.51 |
| +1.80 | 0.334 | 0.552 | 0.47 |
| +2.05 | 0.347 | 0.518 | 0.44 |
| +2.30 | 0.367 | 0.477 | 0.407 |
| +2.55 | 0.386 | 0.434 | 0.359 |
| +2.80 | 0.397 | 0.398 | 0.303 |
| +3.05 | 0.397 | 0.38 | 0.26 |
| +3.30 | 0.389 | 0.384 | 0.252 |
| +3.55 | 0.379 | 0.399 | 0.284 |
| +3.80 | 0.369 | 0.407 | 0.33 |
| +4.05 | 0.36 | 0.396 | 0.351 |
| +4.30 | 0.352 | 0.365 | 0.34 |
| +4.55 | 0.344 | 0.333 | 0.32 |
| +4.80 | 0.337 | 0.311 | 0.314 |
| +5.05 | 0.33 | 0.302 | 0.328 |
| +5.30 | 0.324 | 0.304 | 0.357 |
| +5.55 | 0.32 | 0.318 | 0.382 |
| +5.80 | 0.316 | 0.34 | 0.382 |
| +6.05 | 0.31 | 0.348 | 0.345 |
| +6.30 | 0.303 | 0.331 | 0.287 |
| +6.55 | 0.294 | 0.302 | 0.242 |
| +6.80 | 0.284 | 0.284 | 0.226 |
| +7.05 | 0.276 | 0.279 | 0.23 |
| +7.30 | 0.27 | 0.28 | 0.243 |
| +7.55 | 0.267 | 0.274 | 0.254 |
| +7.80 | 0.264 | 0.257 | 0.251 |
| +8.05 | 0.262 | 0.229 | 0.231 |
| +8.30 | 0.26 | 0.2 | 0.206 |
| +8.55 | 0.258 | 0.179 | 0.194 |
| +8.80 | 0.257 | 0.17 | 0.204 |
| +9.05 | 0.259 | 0.171 | 0.223 |
| +9.30 | 0.266 | 0.178 | 0.227 |
| +9.55 | 0.275 | 0.188 | 0.22 |
| +9.80 | 0.284 | 0.197 | 0.235 |
| +10.05 | 0.29 | 0.204 | 0.302 |
| +10.30 | 0.295 | 0.212 | 0.404 |
| +10.55 | 0.297 | 0.218 | 0.473 |
| +10.80 | 0.297 | 0.221 | 0.458 |
| +11.05 | 0.295 | 0.223 | 0.386 |
| +11.30 | 0.293 | 0.224 | 0.324 |
| +11.55 | 0.292 | 0.228 | 0.294 |
| +11.80 | 0.292 | 0.234 | 0.277 |
| +12.05 | 0.291 | 0.24 | 0.252 |
| +12.30 | 0.29 | 0.248 | 0.22 |
| +12.55 | 0.29 | 0.259 | 0.195 |
| +12.80 | 0.292 | 0.266 | 0.184 |
| +13.05 | 0.296 | 0.264 | 0.183 |
| +13.30 | 0.299 | 0.262 | 0.186 |
| +13.55 | 0.3 | 0.268 | 0.195 |
| +13.80 | 0.302 | 0.281 | 0.206 |
| +14.05 | 0.304 | 0.299 | 0.214 |
| +14.30 | 0.305 |  |  |
| +14.55 | 0.305 |  |  |

#### Cl

The curves' zero, the half height of Cs3TlCl6's, lies at 31.13 eV on the scale with the file's constant. The cross-sections are in Mb per atom.

| Energy (eV) | Cs5K5Rb6Tl5Au6Cl18F9 (F1) | Cs3TlCl6 | KCl | RbCl | TlCl |
| --- | --- | --- | --- | --- | --- |
| -7.50 | 0.000299 | 0.000455 | 0 | 0 | 0.000339 |
| -7.25 | 0.000341 | 0.000543 | 0 | 0 | 0.000451 |
| -7.00 | 0.000394 | 0.000661 | 0 | 0 | 0.000546 |
| -6.75 | 0.000464 | 0.000823 | 0 | 0 | 0.000648 |
| -6.50 | 0.000545 | 0.00105 | 0 | 0 | 0.000743 |
| -6.25 | 0.000639 | 0.0014 | 0 | 0 | 0.000856 |
| -6.00 | 0.000765 | 0.00198 | 0 | 0 | 0.00101 |
| -5.75 | 0.000908 | 0.00306 | 0 | 0 | 0.00118 |
| -5.50 | 0.00108 | 0.00543 | 0 | 0 | 0.00137 |
| -5.25 | 0.00129 | 0.0112 | 0 | 0.000393 | 0.0016 |
| -5.00 | 0.00156 | 0.024 | 0.000243 | 0.000571 | 0.00189 |
| -4.75 | 0.00189 | 0.0425 | 0.000478 | 0.00072 | 0.00225 |
| -4.50 | 0.00234 | 0.0531 | 0.000669 | 0.000845 | 0.00273 |
| -4.25 | 0.00296 | 0.0444 | 0.000824 | 0.000978 | 0.00341 |
| -4.00 | 0.00387 | 0.0262 | 0.000972 | 0.00112 | 0.00439 |
| -3.75 | 0.0053 | 0.0133 | 0.00113 | 0.00127 | 0.006 |
| -3.50 | 0.00789 | 0.00762 | 0.00131 | 0.00144 | 0.00892 |
| -3.25 | 0.0135 | 0.0056 | 0.0015 | 0.00165 | 0.0142 |
| -3.00 | 0.027 | 0.00471 | 0.00171 | 0.00191 | 0.0232 |
| -2.75 | 0.055 | 0.00421 | 0.00196 | 0.00225 | 0.0385 |
| -2.50 | 0.0916 | 0.00401 | 0.00227 | 0.00272 | 0.064 |
| -2.25 | 0.109 | 0.00411 | 0.00267 | 0.00337 | 0.0997 |
| -2.00 | 0.0909 | 0.00451 | 0.00322 | 0.00422 | 0.135 |
| -1.75 | 0.0615 | 0.0052 | 0.00396 | 0.00537 | 0.152 |
| -1.50 | 0.0452 | 0.00629 | 0.00497 | 0.00713 | 0.142 |
| -1.25 | 0.0433 | 0.00803 | 0.00646 | 0.00994 | 0.116 |
| -1.00 | 0.0477 | 0.0111 | 0.00875 | 0.0145 | 0.0919 |
| -0.75 | 0.0536 | 0.0173 | 0.0123 | 0.0226 | 0.0759 |
| -0.50 | 0.0599 | 0.03 | 0.0179 | 0.0397 | 0.0698 |
| -0.25 | 0.0661 | 0.0539 | 0.0287 | 0.0727 | 0.0695 |
| +0.00 | 0.0702 | 0.0902 | 0.0519 | 0.122 | 0.0672 |
| +0.25 | 0.0725 | 0.129 | 0.0931 | 0.174 | 0.0611 |
| +0.50 | 0.0753 | 0.156 | 0.148 | 0.211 | 0.0554 |
| +0.75 | 0.0784 | 0.165 | 0.202 | 0.213 | 0.0525 |
| +1.00 | 0.0805 | 0.165 | 0.236 | 0.18 | 0.0522 |
| +1.25 | 0.0829 | 0.165 | 0.23 | 0.135 | 0.0537 |
| +1.50 | 0.0873 | 0.166 | 0.191 | 0.099 | 0.0537 |
| +1.75 | 0.0922 | 0.164 | 0.149 | 0.074 | 0.0479 |
| +2.00 | 0.0971 | 0.16 | 0.119 | 0.0568 | 0.0372 |
| +2.25 | 0.103 | 0.152 | 0.0969 | 0.0475 | 0.0268 |
| +2.50 | 0.109 | 0.14 | 0.0775 | 0.0493 | 0.0202 |
| +2.75 | 0.113 | 0.126 | 0.0614 | 0.0643 | 0.0177 |
| +3.00 | 0.114 | 0.111 | 0.0545 | 0.0925 | 0.0199 |
| +3.25 | 0.11 | 0.0971 | 0.0611 | 0.129 | 0.0279 |
| +3.50 | 0.105 | 0.0856 | 0.0816 | 0.16 | 0.0422 |
| +3.75 | 0.1 | 0.077 | 0.112 | 0.17 | 0.0602 |
| +4.00 | 0.097 | 0.0712 | 0.143 | 0.159 | 0.0752 |
| +4.25 | 0.0956 | 0.0675 | 0.16 | 0.139 | 0.0822 |
| +4.50 | 0.0954 | 0.0648 | 0.159 | 0.118 | 0.0857 |
| +4.75 | 0.0961 | 0.0626 | 0.143 | 0.102 | 0.0965 |
| +5.00 | 0.0961 | 0.0612 | 0.121 | 0.0939 | 0.117 |
| +5.25 | 0.0941 | 0.0617 | 0.103 | 0.0967 | 0.133 |
| +5.50 | 0.0902 | 0.064 | 0.0991 | 0.101 | 0.127 |
| +5.75 | 0.0866 | 0.0673 | 0.108 | 0.0981 | 0.104 |
| +6.00 | 0.0847 | 0.0703 | 0.12 | 0.0893 | 0.0781 |
| +6.25 | 0.0842 | 0.0721 | 0.123 | 0.0803 | 0.0588 |
| +6.50 | 0.0836 | 0.0723 | 0.115 | 0.0736 | 0.0462 |
| +6.75 | 0.0819 | 0.071 | 0.0986 | 0.0698 | 0.0391 |
| +7.00 | 0.0795 | 0.0688 | 0.083 | 0.0685 | 0.0359 |
| +7.25 | 0.0774 | 0.067 | 0.0735 | 0.0669 | 0.0343 |
| +7.50 | 0.0757 | 0.066 | 0.069 | 0.0612 | 0.0327 |
| +7.75 | 0.0742 | 0.0656 | 0.065 | 0.0506 | 0.0307 |
| +8.00 | 0.073 | 0.0653 | 0.0576 | 0.0404 | 0.0284 |
| +8.25 | 0.0725 | 0.0655 | 0.0462 | 0.0366 | 0.0274 |
| +8.50 | 0.0726 | 0.0664 | 0.0346 | 0.0414 | 0.0293 |
| +8.75 | 0.0731 | 0.068 | 0.0273 | 0.0552 | 0.0338 |
| +9.00 | 0.0739 | 0.0701 | 0.0254 | 0.0773 | 0.0402 |
| +9.25 | 0.0747 | 0.0725 | 0.0284 | 0.102 | 0.0481 |
| +9.50 | 0.0756 | 0.075 | 0.0385 | 0.118 | 0.0558 |
| +9.75 | 0.0767 | 0.0775 | 0.058 | 0.123 | 0.0616 |
| +10.00 | 0.0783 | 0.0804 | 0.0833 | 0.119 | 0.0663 |
| +10.25 | 0.0801 | 0.084 | 0.104 | 0.109 | 0.0709 |
| +10.50 | 0.0819 | 0.0883 | 0.114 | 0.0998 | 0.0764 |
| +10.75 | 0.0841 | 0.0931 | 0.115 | 0.0929 | 0.0852 |
| +11.00 | 0.0871 | 0.0975 | 0.111 | 0.0888 | 0.1 |
| +11.25 | 0.0902 | 0.1 | 0.102 | 0.0848 | 0.123 |
| +11.50 | 0.0925 | 0.102 | 0.0922 | 0.0797 | 0.153 |
| +11.75 | 0.0937 | 0.104 | 0.082 | 0.0766 | 0.181 |
| +12.00 | 0.0944 | 0.105 | 0.0738 | 0.0793 | 0.2 |
| +12.25 | 0.0952 | 0.105 | 0.0704 | 0.0868 | 0.2 |
| +12.50 | 0.0966 | 0.106 | 0.0706 | 0.0911 | 0.179 |
| +12.75 | 0.0983 | 0.107 | 0.0728 | 0.0863 | 0.146 |
| +13.00 | 0.1 | 0.108 | 0.0775 | 0.0777 | 0.118 |
| +13.25 | 0.102 | 0.108 | 0.083 | 0.0736 | 0.1 |
| +13.50 | 0.103 | 0.107 | 0.0851 | 0.0751 | 0.09 |
| +13.75 | 0.103 | 0.105 | 0.0843 | 0.0792 | 0.0837 |
| +14.00 | 0.103 | 0.102 | 0.0853 | 0.084 | 0.0858 |
| +14.25 | 0.103 | 0.101 | 0.0902 | 0.0891 | 0.101 |
| +14.50 | 0.102 |  | 0.0965 | 0.0939 | 0.129 |
| +14.75 | 0.101 |  | 0.102 | 0.0971 | 0.164 |
| +15.00 | 0.101 |  | 0.104 | 0.0977 | 0.193 |
| +15.25 | 0.101 |  | 0.102 | 0.0962 | 0.207 |
| +15.50 | 0.1 |  | 0.101 | 0.0926 |  |
| +15.75 | 0.0998 |  | 0.107 | 0.0863 |  |
| +16.00 | 0.0991 |  | 0.116 | 0.0797 |  |
| +16.25 |  |  | 0.123 | 0.0779 |  |
| +16.50 |  |  | 0.123 | 0.0844 |  |
| +16.75 |  |  | 0.115 | 0.0974 |  |
| +17.00 |  |  | 0.0976 | 0.108 |  |
| +17.25 |  |  | 0.0815 | 0.112 |  |
| +17.50 |  |  | 0.0754 | 0.112 |  |
| +17.75 |  |  | 0.0776 |  |  |

#### K

The curves' zero, the half height of KRb2TlF6's, lies at -11.07 eV on the scale with the file's constant. The cross-sections are in Mb per atom.

| Energy (eV) | Cs5K5Rb6Tl5Au6Cl18F9 (F1) | KRb2TlF6 | KCl | Cs2KTlF6 |
| --- | --- | --- | --- | --- |
| -7.90 | 0 | 0 | 0 | 0 |
| -7.65 | 0 | 0 | 0 | 0 |
| -7.40 | 0 | 0 | 0 | 0 |
| -7.15 | 0.0000791 | 0 | 0 | 0 |
| -6.90 | 0.0000991 | 0 | 0 | 0 |
| -6.65 | 0.000124 | 0 | 0 | 0.000163 |
| -6.40 | 0.000153 | 0.000161 | 0 | 0.000242 |
| -6.15 | 0.000193 | 0.000259 | 0 | 0.000356 |
| -5.90 | 0.000246 | 0.000368 | 0 | 0.00054 |
| -5.65 | 0.000314 | 0.000536 | 0.000227 | 0.000805 |
| -5.40 | 0.000389 | 0.000866 | 0.000315 | 0.00131 |
| -5.15 | 0.000481 | 0.00157 | 0.000392 | 0.00244 |
| -4.90 | 0.000594 | 0.00301 | 0.000453 | 0.00463 |
| -4.65 | 0.000736 | 0.00531 | 0.000514 | 0.00746 |
| -4.40 | 0.000924 | 0.00746 | 0.000585 | 0.00911 |
| -4.15 | 0.00118 | 0.00788 | 0.000673 | 0.00827 |
| -3.90 | 0.00157 | 0.00632 | 0.000771 | 0.0058 |
| -3.65 | 0.00222 | 0.00414 | 0.000886 | 0.00353 |
| -3.40 | 0.00335 | 0.00262 | 0.00103 | 0.00231 |
| -3.15 | 0.00525 | 0.00199 | 0.00121 | 0.0019 |
| -2.90 | 0.0082 | 0.00187 | 0.00148 | 0.00189 |
| -2.65 | 0.0121 | 0.00202 | 0.00188 | 0.00212 |
| -2.40 | 0.0162 | 0.00235 | 0.00238 | 0.00258 |
| -2.15 | 0.0192 | 0.00292 | 0.00306 | 0.00338 |
| -1.90 | 0.021 | 0.00389 | 0.00405 | 0.00483 |
| -1.65 | 0.0225 | 0.00552 | 0.00552 | 0.00739 |
| -1.40 | 0.0246 | 0.0081 | 0.00778 | 0.0119 |
| -1.15 | 0.0272 | 0.0126 | 0.0118 | 0.0203 |
| -0.90 | 0.0308 | 0.0216 | 0.0207 | 0.0351 |
| -0.65 | 0.0364 | 0.0374 | 0.0392 | 0.0556 |
| -0.40 | 0.0444 | 0.0555 | 0.0686 | 0.0746 |
| -0.15 | 0.0535 | 0.0682 | 0.1 | 0.0822 |
| +0.10 | 0.0611 | 0.0765 | 0.119 | 0.0744 |
| +0.35 | 0.0662 | 0.0853 | 0.113 | 0.0587 |
| +0.60 | 0.0699 | 0.0895 | 0.09 | 0.0474 |
| +0.85 | 0.0736 | 0.0822 | 0.0643 | 0.0464 |
| +1.10 | 0.0769 | 0.0678 | 0.0465 | 0.0511 |
| +1.35 | 0.0787 | 0.0553 | 0.038 | 0.0517 |
| +1.60 | 0.0785 | 0.0486 | 0.0353 | 0.0449 |
| +1.85 | 0.0768 | 0.047 | 0.0346 | 0.036 |
| +2.10 | 0.0746 | 0.0496 | 0.0366 | 0.0307 |
| +2.35 | 0.0726 | 0.0552 | 0.046 | 0.0301 |
| +2.60 | 0.0711 | 0.0594 | 0.068 | 0.0319 |
| +2.85 | 0.0709 | 0.0577 | 0.103 | 0.0339 |
| +3.10 | 0.0722 | 0.0505 | 0.136 | 0.0365 |
| +3.35 | 0.0744 | 0.0424 | 0.149 | 0.0401 |
| +3.60 | 0.0763 | 0.037 | 0.138 | 0.0438 |
| +3.85 | 0.0765 | 0.0351 | 0.114 | 0.0478 |
| +4.10 | 0.0749 | 0.0364 | 0.0898 | 0.0547 |
| +4.35 | 0.0728 | 0.0395 | 0.071 | 0.0666 |
| +4.60 | 0.0713 | 0.0438 | 0.0617 | 0.0795 |
| +4.85 | 0.0708 | 0.0498 | 0.0625 | 0.0883 |
| +5.10 | 0.071 | 0.0562 | 0.0696 | 0.0934 |
| +5.35 | 0.0717 | 0.0608 | 0.0773 | 0.0972 |
| +5.60 | 0.0725 | 0.0623 | 0.0844 | 0.0999 |
| +5.85 | 0.073 | 0.0624 | 0.0927 | 0.104 |
| +6.10 | 0.0728 | 0.065 | 0.1 | 0.112 |
| +6.35 | 0.072 | 0.073 | 0.1 | 0.125 |
| +6.60 | 0.0711 | 0.0878 | 0.0925 | 0.138 |
| +6.85 | 0.0711 | 0.107 | 0.0799 | 0.143 |
| +7.10 | 0.0723 | 0.127 | 0.0654 | 0.14 |
| +7.35 | 0.074 | 0.14 | 0.0517 | 0.129 |
| +7.60 | 0.0753 | 0.143 | 0.0418 | 0.111 |
| +7.85 | 0.0755 | 0.138 | 0.0381 | 0.0868 |
| +8.10 | 0.0742 | 0.132 | 0.0414 | 0.0658 |
| +8.35 | 0.0715 | 0.128 | 0.0497 | 0.0549 |
| +8.60 | 0.0681 | 0.124 | 0.0573 | 0.0537 |
| +8.85 | 0.065 | 0.116 | 0.059 | 0.0538 |
| +9.10 | 0.0631 | 0.107 | 0.0558 | 0.0494 |
| +9.35 | 0.063 | 0.0991 | 0.0514 | 0.0426 |
| +9.60 | 0.064 | 0.0947 | 0.0482 | 0.0388 |
| +9.85 | 0.065 | 0.0914 | 0.0461 | 0.041 |
| +10.10 | 0.0659 | 0.0874 | 0.0438 | 0.0493 |
| +10.35 | 0.067 | 0.084 | 0.0409 | 0.0612 |
| +10.60 | 0.0683 | 0.0826 | 0.0377 | 0.0716 |
| +10.85 | 0.0686 | 0.0829 | 0.0343 | 0.0767 |
| +11.10 | 0.0678 | 0.0843 | 0.0319 | 0.0779 |
| +11.35 | 0.0667 | 0.0849 | 0.0316 | 0.0773 |
| +11.60 | 0.0655 | 0.0827 | 0.0341 | 0.0749 |
| +11.85 | 0.0645 | 0.0778 | 0.0393 | 0.0741 |
| +12.10 | 0.0636 | 0.0713 | 0.0455 | 0.0793 |
| +12.35 | 0.0632 | 0.0644 | 0.0491 | 0.0885 |
| +12.60 | 0.0633 | 0.0582 | 0.0479 | 0.0983 |
| +12.85 | 0.0635 | 0.0537 | 0.043 | 0.107 |
| +13.10 | 0.0637 | 0.0515 | 0.0377 | 0.112 |
| +13.35 | 0.0636 | 0.0518 | 0.0344 | 0.11 |
| +13.60 | 0.0637 | 0.0539 | 0.034 | 0.0995 |
| +13.85 | 0.0642 | 0.0569 | 0.0366 | 0.0852 |
| +14.10 | 0.0649 |  | 0.0415 |  |
| +14.35 | 0.0656 |  | 0.0473 |  |
| +14.60 | 0.0659 |  | 0.0525 |  |
| +14.85 | 0.0657 |  | 0.0565 |  |
| +15.10 | 0.065 |  | 0.0594 |  |
| +15.35 |  |  | 0.0618 |  |
| +15.60 |  |  | 0.0645 |  |
| +15.85 |  |  | 0.0678 |  |
| +16.10 |  |  | 0.0722 |  |
| +16.35 |  |  | 0.0801 |  |
| +16.60 |  |  | 0.0926 |  |
| +16.85 |  |  | 0.106 |  |

#### Rb

The curves' zero, the half height of KRb2TlF6's, lies at 276.68 eV on the scale with the file's constant. The cross-sections are in Mb per atom.

| Energy (eV) | Cs5K5Rb6Tl5Au6Cl18F9 (F1) | KRb2TlF6 | RbCl |
| --- | --- | --- | --- |
| -7.35 | 0.0000217 | 0 | 0 |
| -7.10 | 0.0000267 | 0 | 0 |
| -6.85 | 0.0000326 | 0 | 0 |
| -6.60 | 0.0000396 | 0 | 0 |
| -6.35 | 0.0000485 | 0.0000283 | 0 |
| -6.10 | 0.00006 | 0.0000337 | 0.0000509 |
| -5.85 | 0.0000748 | 0.0000465 | 0.0000713 |
| -5.60 | 0.0000938 | 0.0000695 | 0.0000891 |
| -5.35 | 0.000117 | 0.0000915 | 0.000104 |
| -5.10 | 0.000146 | 0.000133 | 0.000119 |
| -4.85 | 0.000183 | 0.000202 | 0.000136 |
| -4.60 | 0.000231 | 0.000325 | 0.000155 |
| -4.35 | 0.0003 | 0.000571 | 0.000176 |
| -4.10 | 0.000414 | 0.000968 | 0.000203 |
| -3.85 | 0.00062 | 0.00134 | 0.000236 |
| -3.60 | 0.000993 | 0.00137 | 0.000278 |
| -3.35 | 0.00159 | 0.00107 | 0.000342 |
| -3.10 | 0.00243 | 0.000751 | 0.000428 |
| -2.85 | 0.00342 | 0.000612 | 0.000545 |
| -2.60 | 0.00436 | 0.000627 | 0.00071 |
| -2.35 | 0.00497 | 0.000753 | 0.000951 |
| -2.10 | 0.00527 | 0.00104 | 0.00131 |
| -1.85 | 0.00549 | 0.00164 | 0.00188 |
| -1.60 | 0.00578 | 0.00272 | 0.00302 |
| -1.35 | 0.00616 | 0.00418 | 0.00542 |
| -1.10 | 0.00671 | 0.0056 | 0.00968 |
| -0.85 | 0.00762 | 0.00661 | 0.0156 |
| -0.60 | 0.009 | 0.0073 | 0.0219 |
| -0.35 | 0.0108 | 0.00887 | 0.026 |
| -0.10 | 0.0129 | 0.0125 | 0.0253 |
| +0.15 | 0.015 | 0.0172 | 0.0206 |
| +0.40 | 0.0167 | 0.0213 | 0.0152 |
| +0.65 | 0.0179 | 0.025 | 0.0109 |
| +0.90 | 0.0185 | 0.0276 | 0.00829 |
| +1.15 | 0.0188 | 0.027 | 0.00691 |
| +1.40 | 0.019 | 0.0235 | 0.0066 |
| +1.65 | 0.0192 | 0.0198 | 0.0075 |
| +1.90 | 0.0194 | 0.0172 | 0.0101 |
| +2.15 | 0.0195 | 0.0158 | 0.0148 |
| +2.40 | 0.0197 | 0.0151 | 0.0211 |
| +2.65 | 0.0199 | 0.0145 | 0.0268 |
| +2.90 | 0.0201 | 0.0137 | 0.0297 |
| +3.15 | 0.0204 | 0.0126 | 0.0289 |
| +3.40 | 0.0207 | 0.012 | 0.0253 |
| +3.65 | 0.0211 | 0.012 | 0.0206 |
| +3.90 | 0.0212 | 0.013 | 0.0166 |
| +4.15 | 0.0208 | 0.0146 | 0.0149 |
| +4.40 | 0.02 | 0.0167 | 0.0155 |
| +4.65 | 0.0189 | 0.0184 | 0.0181 |
| +4.90 | 0.018 | 0.0187 | 0.0221 |
| +5.15 | 0.0171 | 0.0181 | 0.0258 |
| +5.40 | 0.0165 | 0.0174 | 0.0274 |
| +5.65 | 0.0161 | 0.0171 | 0.0266 |
| +5.90 | 0.0157 | 0.0175 | 0.0243 |
| +6.15 | 0.0153 | 0.0184 | 0.0213 |
| +6.40 | 0.0148 | 0.0196 | 0.018 |
| +6.65 | 0.0143 | 0.021 | 0.0151 |
| +6.90 | 0.0138 | 0.0225 | 0.0132 |
| +7.15 | 0.0134 | 0.0239 | 0.0125 |
| +7.40 | 0.0131 | 0.025 | 0.0129 |
| +7.65 | 0.0128 | 0.0257 | 0.0136 |
| +7.90 | 0.0127 | 0.026 | 0.0134 |
| +8.15 | 0.0126 | 0.0258 | 0.0124 |
| +8.40 | 0.0125 | 0.025 | 0.0117 |
| +8.65 | 0.0124 | 0.0238 | 0.0114 |
| +8.90 | 0.0123 | 0.0224 | 0.0111 |
| +9.15 | 0.0122 | 0.0211 | 0.0106 |
| +9.40 | 0.0123 | 0.0203 | 0.01 |
| +9.65 | 0.0124 | 0.019 | 0.00952 |
| +9.90 | 0.0126 | 0.0168 | 0.00901 |
| +10.15 | 0.0129 | 0.0143 | 0.00838 |
| +10.40 | 0.0132 | 0.0124 | 0.00777 |
| +10.65 | 0.0136 | 0.0114 | 0.00767 |
| +10.90 | 0.014 | 0.011 | 0.00832 |
| +11.15 | 0.0145 | 0.011 | 0.00957 |
| +11.40 | 0.0148 | 0.0114 | 0.0108 |
| +11.65 | 0.0151 | 0.0118 | 0.0112 |
| +11.90 | 0.0154 | 0.012 | 0.0106 |
| +12.15 | 0.0155 | 0.0119 | 0.0101 |
| +12.40 | 0.0156 | 0.0116 | 0.0101 |
| +12.65 | 0.0156 | 0.0114 | 0.0101 |
| +12.90 | 0.0156 | 0.0114 | 0.00983 |
| +13.15 | 0.0158 | 0.0116 | 0.0098 |
| +13.40 | 0.016 | 0.0121 | 0.0103 |
| +13.65 | 0.0161 | 0.0127 | 0.0112 |
| +13.90 | 0.0162 | 0.0131 | 0.0125 |
| +14.15 | 0.0163 | 0.0132 | 0.0138 |
| +14.40 | 0.0163 | 0.0131 | 0.0149 |
| +14.65 | 0.0164 |  | 0.0157 |
| +14.90 | 0.0164 |  | 0.0164 |
| +15.15 | 0.0164 |  | 0.0171 |
| +15.40 |  |  | 0.0187 |
| +15.65 |  |  | 0.0214 |
| +15.90 |  |  | 0.0236 |
| +16.15 |  |  | 0.024 |
| +16.40 |  |  | 0.0235 |

#### Cs

The curves' zero, the half height of Cs3TlCl6's, lies at 586.22 eV on the scale with the file's constant. The cross-sections are in Mb per atom.

| Energy (eV) | Cs5K5Rb6Tl5Au6Cl18F9 (F1) | Cs3TlCl6 | Cs2KTlF6 |
| --- | --- | --- | --- |
| -7.10 | 0 | 0 | 0 |
| -6.85 | 0.0000092 | 0 | 0 |
| -6.60 | 0.0000114 | 0 | 0 |
| -6.35 | 0.000014 | 0 | 0 |
| -6.10 | 0.0000171 | 0 | 0 |
| -5.85 | 0.0000211 | 0.0000147 | 0 |
| -5.60 | 0.0000258 | 0.0000221 | 0 |
| -5.35 | 0.0000315 | 0.0000323 | 0 |
| -5.10 | 0.0000391 | 0.0000458 | 0.0000134 |
| -4.85 | 0.0000486 | 0.0000696 | 0.000022 |
| -4.60 | 0.0000601 | 0.000118 | 0.0000332 |
| -4.35 | 0.0000752 | 0.000207 | 0.0000486 |
| -4.10 | 0.0000959 | 0.000315 | 0.0000704 |
| -3.85 | 0.000127 | 0.000362 | 0.000108 |
| -3.60 | 0.00018 | 0.000316 | 0.000187 |
| -3.35 | 0.00028 | 0.000237 | 0.00034 |
| -3.10 | 0.000461 | 0.000192 | 0.000536 |
| -2.85 | 0.000741 | 0.000195 | 0.000634 |
| -2.60 | 0.00109 | 0.000247 | 0.000544 |
| -2.35 | 0.00144 | 0.000362 | 0.000379 |
| -2.10 | 0.00176 | 0.000542 | 0.000277 |
| -1.85 | 0.00202 | 0.00074 | 0.000266 |
| -1.60 | 0.00217 | 0.000908 | 0.000334 |
| -1.35 | 0.00223 | 0.00106 | 0.000477 |
| -1.10 | 0.00233 | 0.00123 | 0.000659 |
| -0.85 | 0.00253 | 0.00152 | 0.00078 |
| -0.60 | 0.00282 | 0.00218 | 0.000798 |
| -0.35 | 0.00317 | 0.00346 | 0.000826 |
| -0.10 | 0.00361 | 0.00522 | 0.00102 |
| +0.15 | 0.00411 | 0.00684 | 0.00157 |
| +0.40 | 0.0047 | 0.00772 | 0.00284 |
| +0.65 | 0.00538 | 0.00782 | 0.00513 |
| +0.90 | 0.00599 | 0.00757 | 0.00792 |
| +1.15 | 0.00642 | 0.00729 | 0.0101 |
| +1.40 | 0.00679 | 0.00706 | 0.011 |
| +1.65 | 0.00716 | 0.00696 | 0.0107 |
| +1.90 | 0.00743 | 0.007 | 0.00991 |
| +2.15 | 0.00756 | 0.00711 | 0.00912 |
| +2.40 | 0.00763 | 0.00723 | 0.00856 |
| +2.65 | 0.00771 | 0.00741 | 0.00808 |
| +2.90 | 0.00776 | 0.00778 | 0.00781 |
| +3.15 | 0.00775 | 0.00843 | 0.00788 |
| +3.40 | 0.0077 | 0.00934 | 0.00793 |
| +3.65 | 0.00766 | 0.0104 | 0.00767 |
| +3.90 | 0.00762 | 0.0113 | 0.00752 |
| +4.15 | 0.00761 | 0.0118 | 0.0078 |
| +4.40 | 0.00761 | 0.0115 | 0.00813 |
| +4.65 | 0.00758 | 0.0108 | 0.00815 |
| +4.90 | 0.00751 | 0.00994 | 0.00815 |
| +5.15 | 0.00742 | 0.00904 | 0.00825 |
| +5.40 | 0.00732 | 0.00823 | 0.00811 |
| +5.65 | 0.0072 | 0.00749 | 0.00773 |
| +5.90 | 0.00704 | 0.00676 | 0.00755 |
| +6.15 | 0.00686 | 0.00606 | 0.00767 |
| +6.40 | 0.0067 | 0.00547 | 0.00781 |
| +6.65 | 0.00661 | 0.00502 | 0.00772 |
| +6.90 | 0.00661 | 0.00478 | 0.00733 |
| +7.15 | 0.0067 | 0.00473 | 0.00682 |
| +7.40 | 0.00684 | 0.00479 | 0.00649 |
| +7.65 | 0.00694 | 0.00488 | 0.00648 |
| +7.90 | 0.00694 | 0.00495 | 0.00672 |
| +8.15 | 0.00681 | 0.00493 | 0.00706 |
| +8.40 | 0.0066 | 0.0048 | 0.00754 |
| +8.65 | 0.00637 | 0.00466 | 0.00831 |
| +8.90 | 0.00617 | 0.00455 | 0.00941 |
| +9.15 | 0.00601 | 0.00444 | 0.0103 |
| +9.40 | 0.00588 | 0.00436 | 0.0104 |
| +9.65 | 0.0058 | 0.00434 | 0.0101 |
| +9.90 | 0.00579 | 0.00437 | 0.0102 |
| +10.15 | 0.00586 | 0.0045 | 0.0105 |
| +10.40 | 0.006 | 0.0047 | 0.0104 |
| +10.65 | 0.00618 | 0.00495 | 0.00963 |
| +10.90 | 0.00637 | 0.00523 | 0.00827 |
| +11.15 | 0.00651 | 0.00552 | 0.00677 |
| +11.40 | 0.00656 | 0.00581 | 0.0057 |
| +11.65 | 0.00654 | 0.00604 | 0.00502 |
| +11.90 | 0.00648 | 0.00613 | 0.00449 |
| +12.15 | 0.00643 | 0.00612 | 0.00402 |
| +12.40 | 0.00644 | 0.00613 | 0.00367 |
| +12.65 | 0.00654 | 0.00616 | 0.00352 |
| +12.90 | 0.00669 | 0.00618 | 0.00359 |
| +13.15 | 0.0068 | 0.00618 | 0.00374 |
| +13.40 | 0.00683 | 0.0062 | 0.00379 |
| +13.65 | 0.00682 | 0.00623 | 0.00377 |
| +13.90 | 0.0068 | 0.00625 | 0.00382 |
| +14.15 | 0.00678 | 0.00628 | 0.00407 |
| +14.40 | 0.00677 | 0.00641 | 0.00446 |
| +14.65 | 0.00677 | 0.00659 | 0.00476 |
| +14.90 | 0.00679 |  | 0.0048 |
| +15.15 | 0.00681 |  | 0.00459 |
| +15.40 | 0.00684 |  | 0.00434 |
| +15.65 | 0.00684 |  |  |

| Element | Phase | Reference | Up to five most prominent maxima, in eV (height in Mb) | Misfit to the reference (%) | Shift that aligns them (eV) |
| --- | --- | --- | --- | --- | --- |
| F | Cs5K5Rb6Tl5Au6Cl18F9 (F1) | KRb2TlF6 | +0.7 (0.365), +2.9 (0.399) | 43.9 | shapes differ |
| F | KRb2TlF6 | KRb2TlF6 | -4.6 (0.323), +0.6 (0.776), +3.8 (0.407), +6.0 (0.349) | the reference |  |
| F | Cs2KTlF6 | KRb2TlF6 | -4.5 (0.331), +0.5 (0.858), +4.0 (0.351), +5.7 (0.387), +10.6 (0.477) | 15.4 | shapes differ |
| Cl | Cs5K5Rb6Tl5Au6Cl18F9 (F1) | Cs3TlCl6 | -2.2 (0.109), +2.9 (0.114), +13.9 (0.103) | 46.6 | shapes differ |
| Cl | Cs3TlCl6 | Cs3TlCl6 | -4.5 (0.0531), +0.8 (0.166), +6.4 (0.0725), +13.1 (0.108) | the reference |  |
| Cl | KCl | Cs3TlCl6 | +1.1 (0.239), +4.3 (0.162), +6.2 (0.124), +10.7 (0.115), +16.4 (0.124) | 41.8 | shapes differ |
| Cl | RbCl | Cs3TlCl6 | +0.6 (0.217), +3.7 (0.17), +9.7 (0.123), +12.5 (0.0911), +14.9 (0.0977) | 43.6 | shapes differ |
| Cl | TlCl | Cs3TlCl6 | -1.7 (0.152), +5.3 (0.133), +12.1 (0.203) | 43.6 | shapes differ |
| K | Cs5K5Rb6Tl5Au6Cl18F9 (F1) | KRb2TlF6 | +1.4 (0.0789), +3.7 (0.0766), +7.7 (0.0756), +10.8 (0.0686) | 40.3 | shapes differ |
| K | KRb2TlF6 | KRb2TlF6 | -4.2 (0.00798), +0.6 (0.0895), +2.6 (0.0596), +7.5 (0.143) | the reference |  |
| K | KCl | KRb2TlF6 | +0.2 (0.119), +3.3 (0.149), +6.2 (0.101), +8.8 (0.0592), +12.4 (0.0492) | 52.1 | shapes differ |
| K | Cs2KTlF6 | KRb2TlF6 | -4.3 (0.00915), -0.2 (0.0822), +1.2 (0.0524), +6.8 (0.143), +13.1 (0.112) | 28.3 | shapes differ |
| Rb | Cs5K5Rb6Tl5Au6Cl18F9 (F1) | KRb2TlF6 | +3.8 (0.0212) | 35.7 | shapes differ |
| Rb | KRb2TlF6 | KRb2TlF6 | +1.0 (0.0278), +4.8 (0.0187), +7.9 (0.026) | the reference |  |
| Rb | RbCl | KRb2TlF6 | -0.2 (0.0264), +2.9 (0.0298), +5.4 (0.0274), +7.8 (0.0136), +11.6 (0.0112) | 35.8 | shapes differ |
| Cs | Cs5K5Rb6Tl5Au6Cl18F9 (F1) | Cs3TlCl6 | +2.9 (0.00777), +7.7 (0.00695) | 26.7 | shapes differ |
| Cs | Cs3TlCl6 | Cs3TlCl6 | +0.5 (0.00784), +4.2 (0.0118) | the reference |  |
| Cs | Cs2KTlF6 | Cs3TlCl6 | +1.4 (0.011), +5.2 (0.00825), +9.3 (0.0105), +10.2 (0.0105), +14.8 (0.00482) | 35.1 | shapes differ |

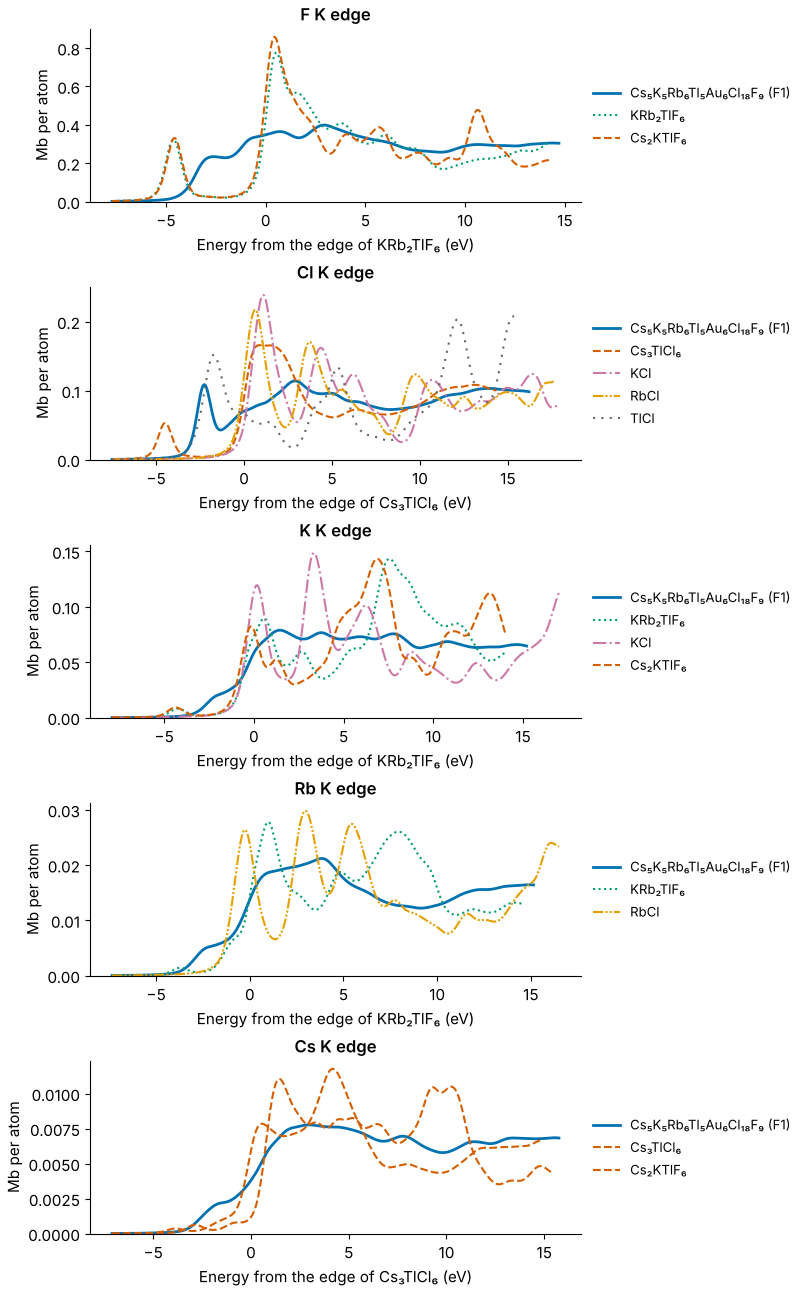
The K edges of a powder of Cs5K5Rb6Tl5Au6Cl18F9 (F1) and of its competing phases, with a whole core hole, in r²SCAN. Lines are broadened by a Gaussian of 0.7 eV and a Lorentzian of 0.4 eV. The hole's lifetime isn't included, and would blur a heavy element's edge much more.

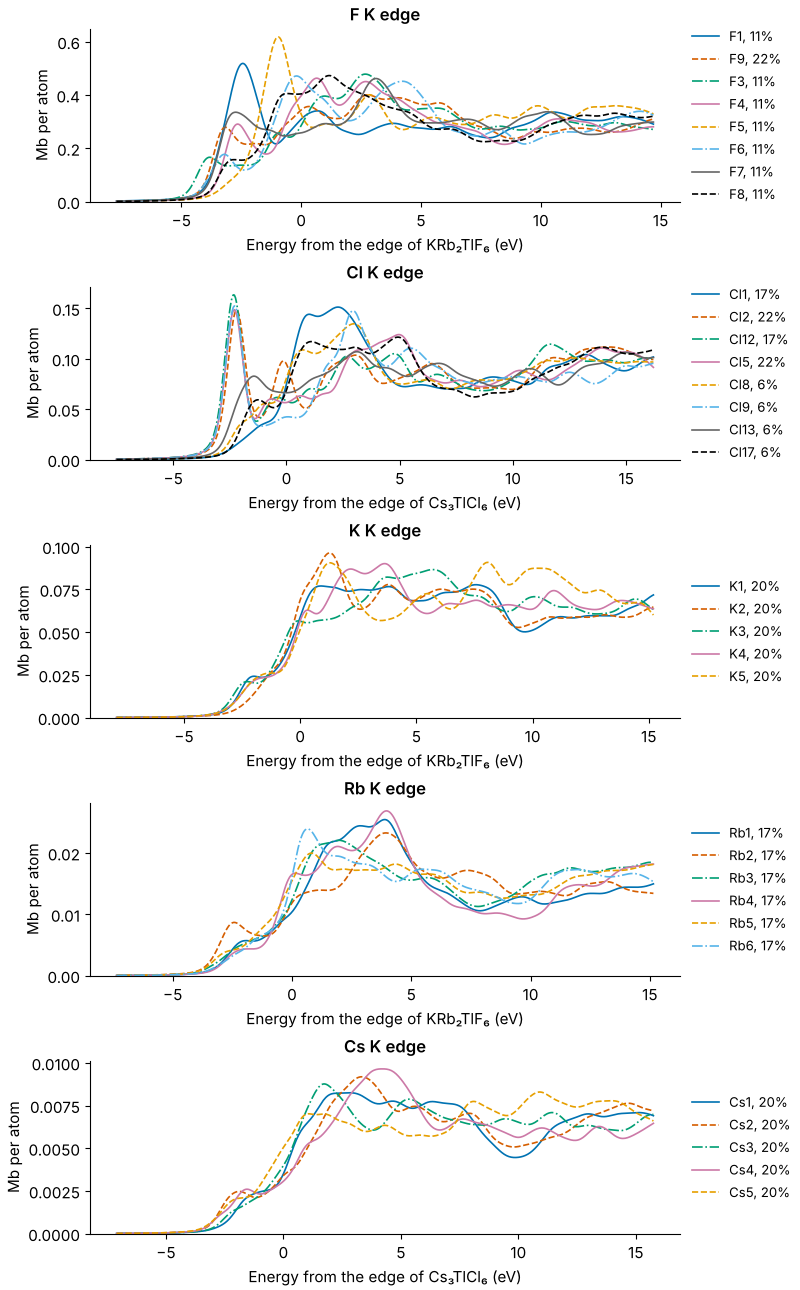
The K edges of single sites of Cs5K5Rb6Tl5Au6Cl18F9 (F1-176), each with the share of the element's atoms that it stands for.

### Wall times

Each is the whole time from the start to the converged result. Like runs can differ several times over from one machine to another.

```
VASP, r²SCAN, ground state, a hole in F1's 1s and its K edge, Cs5K5Rb6Tl5Au6Cl18F9 (F1-176), 54 atoms, 450 eV, 2×2×2 k-points, then 1080 bands on 3×3×3: 15.9 min on 60 virtual CPU cores (AMD EPYC)
VASP, r²SCAN, ground state, a hole in F3's 1s and its K edge, Cs5K5Rb6Tl5Au6Cl18F9 (F1-176), 54 atoms, 450 eV, 2×2×2 k-points, then 1080 bands on 3×3×3: 14.1 min on 60 virtual CPU cores (AMD EPYC)
VASP, r²SCAN, ground state, a hole in F4's 1s and its K edge, Cs5K5Rb6Tl5Au6Cl18F9 (F1-176), 54 atoms, 450 eV, 2×2×2 k-points, then 1080 bands on 3×3×3: 12.5 min on 60 virtual CPU cores (AMD EPYC)
VASP, r²SCAN, ground state, a hole in F5's 1s and its K edge, Cs5K5Rb6Tl5Au6Cl18F9 (F1-176), 54 atoms, 450 eV, 2×2×2 k-points, then 1080 bands on 3×3×3: 19.5 min on 60 virtual CPU cores (AMD EPYC)
VASP, r²SCAN, ground state, a hole in F6's 1s and its K edge, Cs5K5Rb6Tl5Au6Cl18F9 (F1-176), 54 atoms, 450 eV, 2×2×2 k-points, then 1080 bands on 3×3×3: 12.8 min on 60 virtual CPU cores (AMD EPYC)
VASP, r²SCAN, ground state, a hole in F7's 1s and its K edge, Cs5K5Rb6Tl5Au6Cl18F9 (F1-176), 54 atoms, 450 eV, 2×2×2 k-points, then 1080 bands on 3×3×3: 17.4 min on 60 virtual CPU cores (AMD EPYC)
VASP, r²SCAN, ground state, a hole in F8's 1s and its K edge, Cs5K5Rb6Tl5Au6Cl18F9 (F1-176), 54 atoms, 450 eV, 2×2×2 k-points, then 1080 bands on 3×3×3: 16.9 min on 60 virtual CPU cores (AMD EPYC)
VASP, r²SCAN, ground state, a hole in F9's 1s and its K edge, Cs5K5Rb6Tl5Au6Cl18F9 (F1-176), 54 atoms, 450 eV, 2×2×2 k-points, then 1080 bands on 3×3×3: 14.9 min on 60 virtual CPU cores (AMD EPYC)
VASP, r²SCAN, ground state, a hole in Cl1's 1s and its K edge, Cs5K5Rb6Tl5Au6Cl18F9 (F1-176), 54 atoms, 450 eV, 2×2×2 k-points, then 1080 bands on 3×3×3: 13.7 min on 60 virtual CPU cores (AMD EPYC)
VASP, r²SCAN, ground state, a hole in Cl2's 1s and its K edge, Cs5K5Rb6Tl5Au6Cl18F9 (F1-176), 54 atoms, 450 eV, 2×2×2 k-points, then 1080 bands on 3×3×3: 15.0 min on 60 virtual CPU cores (AMD EPYC)
VASP, r²SCAN, ground state, a hole in Cl5's 1s and its K edge, Cs5K5Rb6Tl5Au6Cl18F9 (F1-176), 54 atoms, 450 eV, 2×2×2 k-points, then 1080 bands on 3×3×3: 13.1 min on 60 virtual CPU cores (AMD EPYC)
VASP, r²SCAN, ground state, a hole in Cl8's 1s and its K edge, Cs5K5Rb6Tl5Au6Cl18F9 (F1-176), 54 atoms, 450 eV, 2×2×2 k-points, then 1080 bands on 3×3×3: 24.2 min on 60 virtual CPU cores (AMD EPYC)
VASP, r²SCAN, ground state, a hole in Cl9's 1s and its K edge, Cs5K5Rb6Tl5Au6Cl18F9 (F1-176), 54 atoms, 450 eV, 2×2×2 k-points, then 1080 bands on 3×3×3: 13.2 min on 60 virtual CPU cores (AMD EPYC)
VASP, r²SCAN, ground state, a hole in Cl12's 1s and its K edge, Cs5K5Rb6Tl5Au6Cl18F9 (F1-176), 54 atoms, 450 eV, 2×2×2 k-points, then 1080 bands on 3×3×3: 13.9 min on 60 virtual CPU cores (AMD EPYC)
VASP, r²SCAN, ground state, a hole in Cl13's 1s and its K edge, Cs5K5Rb6Tl5Au6Cl18F9 (F1-176), 54 atoms, 450 eV, 2×2×2 k-points, then 1080 bands on 3×3×3: 21.5 min on 60 virtual CPU cores (AMD EPYC)
VASP, r²SCAN, ground state, a hole in Cl17's 1s and its K edge, Cs5K5Rb6Tl5Au6Cl18F9 (F1-176), 54 atoms, 450 eV, 2×2×2 k-points, then 1080 bands on 3×3×3: 17.7 min on 60 virtual CPU cores (AMD EPYC)
VASP, r²SCAN, ground state, a hole in K1's 1s and its K edge, Cs5K5Rb6Tl5Au6Cl18F9 (F1-176), 54 atoms, 450 eV, 2×2×2 k-points, then 1080 bands on 3×3×3: 14.1 min on 60 virtual CPU cores (AMD EPYC)
VASP, r²SCAN, ground state, a hole in K2's 1s and its K edge, Cs5K5Rb6Tl5Au6Cl18F9 (F1-176), 54 atoms, 450 eV, 2×2×2 k-points, then 1080 bands on 3×3×3: 19.9 min on 60 virtual CPU cores (AMD EPYC)
VASP, r²SCAN, ground state, a hole in K3's 1s and its K edge, Cs5K5Rb6Tl5Au6Cl18F9 (F1-176), 54 atoms, 450 eV, 2×2×2 k-points, then 1080 bands on 3×3×3: 15.8 min on 60 virtual CPU cores (AMD EPYC)
VASP, r²SCAN, ground state, a hole in K4's 1s and its K edge, Cs5K5Rb6Tl5Au6Cl18F9 (F1-176), 54 atoms, 450 eV, 2×2×2 k-points, then 1080 bands on 3×3×3: 16.7 min on 60 virtual CPU cores (AMD EPYC)
VASP, r²SCAN, ground state, a hole in K5's 1s and its K edge, Cs5K5Rb6Tl5Au6Cl18F9 (F1-176), 54 atoms, 450 eV, 2×2×2 k-points, then 1080 bands on 3×3×3: 16.6 min on 60 virtual CPU cores (AMD EPYC)
VASP, r²SCAN, ground state, a hole in Rb1's 1s and its K edge, Cs5K5Rb6Tl5Au6Cl18F9 (F1-176), 54 atoms, 450 eV, 2×2×2 k-points, then 1080 bands on 3×3×3: 41.8 min on 60 virtual CPU cores (AMD EPYC)
VASP, r²SCAN, ground state, a hole in Rb2's 1s and its K edge, Cs5K5Rb6Tl5Au6Cl18F9 (F1-176), 54 atoms, 450 eV, 2×2×2 k-points, then 1080 bands on 3×3×3: 15.5 min on 60 virtual CPU cores (AMD EPYC)
VASP, r²SCAN, ground state, a hole in Rb3's 1s and its K edge, Cs5K5Rb6Tl5Au6Cl18F9 (F1-176), 54 atoms, 450 eV, 2×2×2 k-points, then 1080 bands on 3×3×3: 18.3 min on 60 virtual CPU cores (AMD EPYC)
VASP, r²SCAN, ground state, a hole in Rb4's 1s and its K edge, Cs5K5Rb6Tl5Au6Cl18F9 (F1-176), 54 atoms, 450 eV, 2×2×2 k-points, then 1080 bands on 3×3×3: 18.3 min on 60 virtual CPU cores (AMD EPYC)
VASP, r²SCAN, ground state, a hole in Rb5's 1s and its K edge, Cs5K5Rb6Tl5Au6Cl18F9 (F1-176), 54 atoms, 450 eV, 2×2×2 k-points, then 1080 bands on 3×3×3: 13.6 min on 60 virtual CPU cores (AMD EPYC)
VASP, r²SCAN, ground state, a hole in Rb6's 1s and its K edge, Cs5K5Rb6Tl5Au6Cl18F9 (F1-176), 54 atoms, 450 eV, 2×2×2 k-points, then 1080 bands on 3×3×3: 24.9 min on 60 virtual CPU cores (AMD EPYC)
VASP, r²SCAN, ground state, a hole in Cs1's 1s and its K edge, Cs5K5Rb6Tl5Au6Cl18F9 (F1-176), 54 atoms, 450 eV, 2×2×2 k-points, then 1080 bands on 3×3×3: 19.6 min on 60 virtual CPU cores (AMD EPYC)
VASP, r²SCAN, ground state, a hole in Cs2's 1s and its K edge, Cs5K5Rb6Tl5Au6Cl18F9 (F1-176), 54 atoms, 450 eV, 2×2×2 k-points, then 1080 bands on 3×3×3: 19.9 min on 60 virtual CPU cores (AMD EPYC)
VASP, r²SCAN, ground state, a hole in Cs3's 1s and its K edge, Cs5K5Rb6Tl5Au6Cl18F9 (F1-176), 54 atoms, 450 eV, 2×2×2 k-points, then 1080 bands on 3×3×3: 14.1 min on 60 virtual CPU cores (AMD EPYC)
VASP, r²SCAN, ground state, a hole in Cs4's 1s and its K edge, Cs5K5Rb6Tl5Au6Cl18F9 (F1-176), 54 atoms, 450 eV, 2×2×2 k-points, then 1080 bands on 3×3×3: 39.6 min on 60 virtual CPU cores (AMD EPYC)
VASP, r²SCAN, ground state, a hole in Cs5's 1s and its K edge, Cs5K5Rb6Tl5Au6Cl18F9 (F1-176), 54 atoms, 450 eV, 2×2×2 k-points, then 1080 bands on 3×3×3: 25.1 min on 60 virtual CPU cores (AMD EPYC)
VASP, r²SCAN, ground state, a hole in Cl1's 1s and its K edge, Cs3TlCl6, 160 atoms, 450 eV, 2×2×1 k-points, then 3600 bands on 2×2×1: 114.7 min on 60 virtual CPU cores (Intel(R) Xeon(R) Processor)
VASP, r²SCAN, ground state, a hole in Cl5's 1s and its K edge, Cs3TlCl6, 160 atoms, 450 eV, 2×2×1 k-points, then 3600 bands on 2×2×1: 113.4 min on 60 virtual CPU cores (AMD EPYC)
VASP, r²SCAN, ground state, a hole in Cs1's 1s and its K edge, Cs3TlCl6, 160 atoms, 450 eV, 2×2×1 k-points, then 3600 bands on 2×2×1: 118.9 min on 60 virtual CPU cores (AMD EPYC)
VASP, r²SCAN, ground state, a hole in Cs3's 1s and its K edge, Cs3TlCl6, 160 atoms, 450 eV, 2×2×1 k-points, then 3600 bands on 2×2×1: 195.0 min on 60 virtual CPU cores (AMD EPYC)
VASP, r²SCAN, ground state, a hole in F1's 1s and its K edge, KRb2TlF6, 40 atoms, 450 eV, 2×2×2 k-points, then 576 bands on 3×3×3: 8.2 min on 16 virtual CPU cores (AMD EPYC)
VASP, r²SCAN, ground state, a hole in F3's 1s and its K edge, KRb2TlF6, 40 atoms, 450 eV, 2×2×2 k-points, then 576 bands on 3×3×3: 9.3 min on 16 virtual CPU cores (AMD EPYC)
VASP, r²SCAN, ground state, a hole in K1's 1s and its K edge, KRb2TlF6, 40 atoms, 450 eV, 2×2×2 k-points, then 576 bands on 3×3×3: 7.4 min on 16 virtual CPU cores (AMD EPYC)
VASP, r²SCAN, ground state, a hole in Rb1's 1s and its K edge, KRb2TlF6, 40 atoms, 450 eV, 2×2×2 k-points, then 576 bands on 3×3×3: 16.3 min on 16 virtual CPU cores (AMD EPYC)
VASP, r²SCAN, ground state, a hole in Cl1's 1s and its K edge, KCl, 26 atoms, 450 eV, 2×2×2 k-points, then 544 bands on 3×3×3: 5.2 min on 16 virtual CPU cores (AMD EPYC)
VASP, r²SCAN, ground state, a hole in K1's 1s and its K edge, KCl, 26 atoms, 450 eV, 2×2×2 k-points, then 544 bands on 3×3×3: 6.5 min on 16 virtual CPU cores (AMD EPYC)
VASP, r²SCAN, ground state, a hole in Cl1's 1s and its K edge, RbCl, 26 atoms, 450 eV, 2×2×2 k-points, then 608 bands on 3×3×3: 6.2 min on 16 virtual CPU cores (Intel(R) Xeon(R) Processor @ 2.80GHz)
VASP, r²SCAN, ground state, a hole in Rb1's 1s and its K edge, RbCl, 26 atoms, 450 eV, 2×2×2 k-points, then 608 bands on 3×3×3: 10.6 min on 16 virtual CPU cores (AMD EPYC)
VASP, r²SCAN, ground state, a hole in Au1's 1s and its K edge (the edge failed), Au, 27 atoms, 450 eV, 5×5×5 k-points: 182.2 min on 16 virtual CPU cores (AMD EPYC)
VASP, r²SCAN, ground state, a hole in Cl1's 1s and its K edge, TlCl, 32 atoms, 450 eV, 2×3×2 k-points, then 576 bands on 3×4×3: 9.6 min on 16 virtual CPU cores (AMD EPYC)
VASP, r²SCAN, ground state, a hole in F1's 1s and its K edge, Cs2KTlF6, 40 atoms, 450 eV, 2×2×2 k-points, then 608 bands on 3×3×3: 8.3 min on 16 virtual CPU cores (AMD EPYC)
VASP, r²SCAN, ground state, a hole in F2's 1s and its K edge, Cs2KTlF6, 40 atoms, 450 eV, 2×2×2 k-points, then 608 bands on 3×3×3: 8.5 min on 16 virtual CPU cores (AMD EPYC)
VASP, r²SCAN, ground state, a hole in K1's 1s and its K edge, Cs2KTlF6, 40 atoms, 450 eV, 2×2×2 k-points, then 608 bands on 3×3×3: 9.0 min on 16 virtual CPU cores (AMD EPYC)
VASP, r²SCAN, ground state, a hole in Cs1's 1s and its K edge, Cs2KTlF6, 40 atoms, 450 eV, 2×2×2 k-points, then 608 bands on 3×3×3: 11.1 min on 16 virtual CPU cores (AMD EPYC)
```

Further known sources of error: forms, sites, paths or phases that the search missed.

